# Simulated properties of KRb4Mg9Au4H27, polymorph F1 (part 4 of 4)

The nominal charges in KRb4Mg9Au4H27 are K +1, Rb +1, Mg +2, Au +1 and H -1. A structure search gave the polymorphs and their orderings their names. “The learned potential” is the interatomic potential of that search. PET-MAD and PET-OMat are open learned potentials, and are named wherever they're used. These logs supplement a report on the compound, whose other calculations supply the inputs that aren't derived here.

F1-1, one ordering of polymorph F1, as relaxed in r²SCAN+rVV10 with no U, in fractional coordinates:
P1; a 8.734, b 9.422, c 9.596, α 105.7, β 117.1, γ 92.3
K 0.926 0.115 0.431
Rb 0.464 0.135 0.542
Rb 0.293 0.299 0.179
Rb 0.134 0.483 0.825
Rb 0.775 0.326 0.126
Mg 0.546 0.887 0.017
Mg 0.879 0.882 0.015
Mg 0.214 0.885 0.017
Mg 0.813 0.725 0.229
Mg 0.152 0.733 0.239
Mg 0.486 0.729 0.239
Mg 0.183 0.784 0.617
Mg 0.499 0.720 0.620
Mg 0.841 0.791 0.625
H 0.699 0.738 0.004
H 0.451 0.482 0.545
H 0.745 0.022 0.067
H 0.039 0.738 0.008
H 0.821 0.587 0.647
H 0.061 0.016 0.034
H 0.372 0.742 0.010
H 0.158 0.285 0.408
H 0.398 0.022 0.047
H 0.967 0.599 0.209
H 0.952 0.302 0.931
H 0.995 0.880 0.250
H 0.289 0.595 0.192
H 0.644 0.258 0.359
H 0.334 0.882 0.252
H 0.626 0.590 0.201
H 0.404 0.303 0.941
H 0.665 0.877 0.253
H 0.434 0.838 0.779
H 0.083 0.550 0.537
H 0.292 0.800 0.480
H 0.741 0.816 0.774
H 0.828 0.997 0.614
H 0.590 0.754 0.475
H 0.089 0.804 0.772
H 0.171 0.998 0.628
H 0.932 0.777 0.473
Au 0.728 0.425 0.497
Au 0.247 0.480 0.520
Au 0.289 0.146 0.794
Au 0.900 0.144 0.783
K has 7 H at 2.65–2.95 Å; Rb has 6 to 8 H at 2.70–3.34 Å (uncounted ones from 3.33); Mg has 5 or 6 H at 1.87–2.13 Å; Au has 2 or 3 H at 1.63–1.79 Å.
By those neighbours, no two K share an anion; the Rb polyhedra share corners, edges and faces with one another and form chains; the Mg polyhedra share corners and edges with one another and form sheets; no two Au share an anion. All the bonds between cations and anions together form a three-dimensional network.

A calculation below may use another cell or other axes, or relax the structure again.

## Native point defects in polymorph F1 of KRb₄Mg₉Au₄H₂₇

### The set-up

The host is state F1-1, which belongs to polymorph F1. Its space group is P1, with 45 atoms in its smallest cell. Only one of the polymorph's orderings was used, and it stands for orderings with 59% of the weight at 300 K.

Each defect is put in a supercell of 90 atoms, whose edges are 9.60, 11.48 and 12.59 Å and whose angles are 99.1°, 85.1° and 103.8°. A defect lies 9.60 Å from its nearest image. The supercell's vectors are the rows (1, 0, 1), (0, −1, −1) and (1, 1, 0) in the small cell's. The cell is held at the perfect crystal's size and shape, as suits a dilute defect, and all the atoms move, with no symmetry imposed.

The energies are from VASP in r²SCAN+rVV10, with plane waves to 330 eV and lighter PAW datasets than the crystal's own relaxation had, as is usual for supercells. The supercell has one k-point, (0.230, −0.230, −0.292), chosen so that the waves of the shortest lattice vectors are small there, which is meant to average a defect level's dispersion. A second point, (0.147, 0.395, 0.500), is used to measure the error of that choice. VASP's output for the small cell, with these settings, ended as follows.

```
       N       E                     dE             d eps       ncg     rms          rms(c)
DAV:   1    -0.400844576668E+03   -0.40084E+03   -0.34836E+00  3060   0.581E+00    0.309E+00
DAV:   2    -0.400782336840E+03    0.62240E-01   -0.21831E-01  3450   0.200E+00    0.868E-01
DAV:   3    -0.400779189134E+03    0.31477E-02   -0.43467E-02  3252   0.620E-01    0.404E-01
DAV:   4    -0.400778561830E+03    0.62730E-03   -0.12214E-02  3378   0.432E-01    0.274E-01
DAV:   5    -0.400777949199E+03    0.61263E-03   -0.32750E-03  3513   0.254E-01    0.593E-02
DAV:   6    -0.400777975014E+03   -0.25815E-04   -0.48176E-04  3288   0.619E-02    0.349E-02
DAV:   7    -0.400777983374E+03   -0.83593E-05   -0.63577E-05  3342   0.275E-02
   1 F= -.40077798E+03 E0= -.40077798E+03  d E =-.360057E-22

  free  energy   TOTEN  =      -400.77798337 eV
  energy  without entropy=     -400.77798337  energy(sigma->0) =     -400.77798337
```

The perfect supercell's runs took 3 min of wall time on 16 CPU cores. VASP's last iterations for it, and its energy in eV, were these.

```
       N       E                     dE             d eps       ncg     rms          rms(c)
...
DAV:   2    -0.801517356336E+03    0.12785E+00   -0.60034E-01   296   0.313E+00    0.130E+00
DAV:   3    -0.801509286924E+03    0.80694E-02   -0.18167E-01   288   0.128E+00    0.633E-01
DAV:   4    -0.801507044163E+03    0.22428E-02   -0.47223E-02   288   0.808E-01    0.426E-01
DAV:   5    -0.801505666414E+03    0.13777E-02   -0.10458E-02   296   0.366E-01    0.116E-01
DAV:   6    -0.801505690255E+03   -0.23842E-04   -0.23248E-03   272   0.151E-01    0.633E-02
DAV:   7    -0.801505706961E+03   -0.16706E-04   -0.20302E-04   160   0.434E-02
   1 F= -.80150571E+03 E0= -.80150571E+03  d E =-.368032E-24

  free  energy   TOTEN  =      -801.50570696 eV
  energy  without entropy=     -801.50570696  energy(sigma->0) =     -801.50570696
```

With the second sampling of k, which measures the error of the first, it gave this.

```
   1 F= -.80136658E+03 E0= -.80136658E+03  d E =-.836817E-18
```

Its levels round the gap, in eV, were these.

```
 k-point     1 :       0.2300   -0.2300   -0.2920
  band No.  band energies     occupation
    119      -1.8151      2.00000
    120      -1.5567      2.00000
    121      -1.4947      2.00000
    122      -1.4729      2.00000
    123      -0.6538      2.00000
    124      -0.6135      2.00000
    125       2.0624      0.00000
    126       2.2078      0.00000
    127       2.2120      0.00000
    128       2.3271      0.00000
    129       2.7226      0.00000
    130       2.8862      0.00000
```

It printed this electrostatic potential at each atom, as an electron's energy in eV. Its atoms are H 1 to 54, Mg 55 to 72, K 73 to 74, Rb 75 to 82 and Au 83 to 90.

```
       1 -36.7174       2 -38.2209       3 -36.5538       4 -36.8239       5 -38.2561
       6 -36.5655       7 -36.9421       8 -36.7786       9 -36.4925      10 -36.4619
      11 -38.0028      12 -36.8440      13 -36.5873      14 -38.0631      15 -36.8552
      16 -36.3800      17 -37.9056      18 -36.9123      19 -37.1215      20 -38.0860
      21 -37.0582      22 -37.2958      23 -38.4078      24 -37.2864      25 -37.2523
      26 -38.2444      27 -37.1722      28 -36.7174      29 -38.2209      30 -36.5539
      31 -36.8239      32 -38.2561      33 -36.5655      34 -36.9420      35 -36.7786
      36 -36.4925      37 -36.4619      38 -38.0027      39 -36.8440      40 -36.5873
      41 -38.0631      42 -36.8552      43 -36.3800      44 -37.9056      45 -36.9123
      46 -37.1215      47 -38.0860      48 -37.0582      49 -37.2957      50 -38.4077
      51 -37.2864      52 -37.2524      53 -38.2444      54 -37.1721      55 -43.8785
      56 -43.9128      57 -43.8652      58 -43.8165      59 -43.8433      60 -43.9293
      61 -44.4376      62 -44.5980      63 -44.5892      64 -43.8785      65 -43.9127
      66 -43.8652      67 -43.8165      68 -43.8433      69 -43.9292      70 -44.4376
      71 -44.5980      72 -44.5892      73 -16.9566      74 -16.9566      75 -17.8043
      76 -17.3101      77 -17.3545      78 -17.4857      79 -17.8043      80 -17.3100
      81 -17.3546      82 -17.4857      83 -78.3320      84 -78.6654      85 -78.3227
      86 -78.4123      87 -78.3320      88 -78.6654      89 -78.3228      90 -78.4123
```

With these settings the largest force in the small cell was 0.061 eV/Å, so its atoms were relaxed again, which left 0.025 eV/Å on a 3×3×3 mesh. All the work on the small cell took 4 min of wall time on 60 CPU cores. The perfect supercell's energy is −801.5057 eV, or −8.9056 eV per atom, against −400.7780/45 = −8.9062 from the small cell on that mesh. Defects are compared with the perfect supercell, and the second sampling shows how much of that difference cancels.

A defect's formation energy is

E_f = E_defect − E_perfect + E_corr − Σ n_i μ_i + q (E_v + E_F),

where n_i atoms of element i are added from a reservoir at the chemical potential μ_i, q is the defect's charge, E_v is the top of the valence band, E_F is the Fermi level above it, and E_corr removes what the charge owes to the cell's finite size. The sections that follow find each term.

### The band edges and the screening

These are the small cell's levels, in eV, at the k-points that hold the valence band's top and the conduction band's bottom.

```
 k-point     1 :      -0.3333    0.0000    0.3333
  band No.  band energies     occupation
     59      -1.9108      2.00000
     60      -1.6549      2.00000
     61      -1.3841      2.00000
     62      -0.5840      2.00000
     63       2.2467      0.00000
     64       2.4626      0.00000
     65       2.6800      0.00000

 k-point     3 :       0.0000    0.3333    0.0000
  band No.  band energies     occupation
     60      -1.7804      2.00000
     61      -1.4743      2.00000
     62      -0.6584      2.00000
     63       1.9481      0.00000
     64       2.0618      0.00000
     65       3.0813      0.00000
     66       3.3030      0.00000
```

In the small cell the valence band's top is at −0.584 eV and the conduction band's bottom at 1.948 eV, from the cell's mean electrostatic potential. That is a gap of 2.53 eV, against 2.55 eV with the fuller PAW datasets and cutoff of the crystal's own relaxation.

A semilocal gap is too narrow, and it's mostly the edges that are wrong, while a localised level stays nearly put against the mean potential. So the edges were also calculated in HSE06, at the same geometry, and both functionals were given the same 2×2×2 mesh. Together the two took 10 min of wall time on 60 CPU cores.

r²SCAN+rVV10 gave these levels at the two edges.

```
 k-point     6 :       0.5000    0.0000    0.5000
  band No.  band energies     occupation
     59      -1.8369      2.00000
     60      -1.5188      2.00000
     61      -1.3819      2.00000
     62      -0.5712      2.00000
     63       2.3495      0.00000
     64       2.5411      0.00000
     65       2.5785      0.00000

 k-point     3 :       0.0000    0.5000    0.0000
  band No.  band energies     occupation
     60      -1.7587      2.00000
     61      -1.5089      2.00000
     62      -0.6682      2.00000
     63       1.9309      0.00000
     64       2.0059      0.00000
     65       3.1554      0.00000
     66       3.5062      0.00000
```

HSE06 gave these levels at the two edges.

```
 k-point     6 :       0.5000    0.0000    0.5000
  band No.  band energies     occupation
     59      -2.2810      2.00000
     60      -1.9297      2.00000
     61      -1.7601      2.00000
     62      -0.9160      2.00000
     63       2.5632      0.00000
     64       2.7544      0.00000
     65       2.8095      0.00000

 k-point     3 :       0.0000    0.5000    0.0000
  band No.  band energies     occupation
     60      -2.1964      2.00000
     61      -1.8817      2.00000
     62      -1.0226      2.00000
     63       2.1451      0.00000
     64       2.2185      0.00000
     65       3.4067      0.00000
     66       3.7045      0.00000
```

| Edge on that mesh | r²SCAN+rVV10 (eV) | HSE06 (eV) | Shift (eV) |
|---|---|---|---|
| Valence top | −0.571 | −0.916 | −0.345 |
| Conduction bottom | 1.931 | 2.145 | +0.214 |

With those shifts E_v = −0.584 + (−0.345) = −0.929 eV, and the gap is 1.948 + (0.214) − (−0.929) = 3.09 eV. All Fermi levels and transition levels below are measured from this E_v. The defects' own energies stay those of r²SCAN+rVV10. Spin–orbit coupling is left out.

A charged defect is screened by both the electrons and the relaxed ions, so its correction needs the static permittivity.

The tensor is the one that DFT gave for this polymorph's dielectric response, and its principal values are 7.3, 7.8 and 8.9.

| Static permittivity | x | y | z |
|---|---|---|---|
| x | 7.96 | −0.07 | 0.43 |
| y | −0.07 | 7.34 | −0.35 |
| z | 0.43 | −0.35 | 8.64 |

### The chemical potentials

The potentials must add up to the crystal's energy, and mustn't be so high that another phase would grow instead. From the competing phases that the structure search had relaxed in its learned potential, those that bound this region were picked, with the pure elements, and calculated with the supercells' settings. Each takes the form that that potential puts lowest at 0 K, or a nearly equal one, so molecular elements are solids or lone molecules with no thermal energy. A phase whose cell had already been relaxed in DFT, for the crystal's stability, keeps that cell, and only its atoms move.

VASP's last line for each phase is this, with the cell that it's for.

```
Mg8Au24         1 F= -.12545877E+04 E0= -.12545647E+04  d E =-.460857E-01
Mg1Au1          1 F= -.55649623E+02 E0= -.55648214E+02  d E =-.281729E-02
Mg2H4           1 F= -.23337854E+02 E0= -.23337854E+02  d E =-.268785E-23
H3Mg1K1         1 F= -.21808943E+02 E0= -.21808943E+02  d E =-.776536E-22
H18Mg6Rb6       1 F= -.17779186E+03 E0= -.17779186E+03  d E =-.276985E-17
Au1             1 F= -.50386404E+02 E0= -.50385856E+02  d E =-.109578E-02
K1              1 F= -.57113424E+01 E0= -.57087223E+01  d E =-.524014E-02
H4              1 F= -.13595970E+02 E0= -.13595970E+02  d E =-.152886E-25
Rb2Au2H4        1 F= -.14402860E+03 E0= -.14402860E+03  d E =-.379557E-15
H4Mg1Rb2        1 F= -.47294806E+02 E0= -.47294806E+02  d E =-.117250E-13
Rb1             1 F= -.13636544E+02 E0= -.13634711E+02  d E =-.366629E-02
Mg2             1 F= -.80571146E+01 E0= -.80553713E+01  d E =-.348669E-02
```

A phase's energy is its E0 over its atoms, and its formation energy is that less the pure elements' in the same proportions. For the crystal that is −8.9062 − (0.0222 × (−5.7087) + 0.0889 × (−13.6347) + 0.2000 × (−4.0277) + 0.0889 × (−50.3859) + 0.6000 × (−3.3990)) = −0.244 eV per atom.

| Phase | Space group | Energy (eV/atom) | Formation energy (eV/atom) | In the learned potential | Source | Wall time |
|---|---|---|---|---|---|---|
| MgAu₃ | Cmcm | −39.2051 | −0.409 | −0.368 | DFT | 30 min on 60 CPU cores, with the cell's relaxation |
| MgAu | Pm-3m | −27.8241 | −0.617 | −0.540 | DFT | 19 s on 16 CPU cores, with the cell held |
| MgH₂ | P4_2/mnm | −3.8896 | −0.281 | −0.253 | DFT | 1 min on 16 CPU cores, with the cell's relaxation |
| KMgH₃ | Pm-3m | −4.3618 | −0.375 | −0.335 | DFT | 19 s on 16 CPU cores, with the cell held |
| RbMgH₃ | P6_3/mmc | −5.9264 | −0.355 | −0.317 | DFT | 4 min on 60 CPU cores, with the cell held |
| Au | Fm-3m | −50.3859 | 0.000 | 0.000 | DFT | 22 s on 16 CPU cores, with the cell held |
| K | Fm-3m | −5.7087 | 0.000 | 0.000 | DFT | 1 min on 16 CPU cores, with the cell's relaxation |
| H | P6_3/mmc | −3.3990 | 0.000 | 0.000 | DFT | 36 s on 16 CPU cores, with the cell held |
| RbH₂Au | I4/mcm | −18.0036 | −0.299 | −0.191 | DFT | 3 min on 16 CPU cores, with the cell's relaxation |
| Rb₂MgH₄ | I4/mmm | −6.7564 | −0.343 | −0.305 | DFT | 5 min on 16 CPU cores, with the cell's relaxation |
| Rb | I4/mmm | −13.6347 | 0.000 | 0.000 | DFT | 42 s on 16 CPU cores, with the cell held |
| Mg | P6_3/mmc | −4.0277 | 0.000 | 0.000 | DFT | 2 min on 16 CPU cores, with the cell's relaxation |
| KRb₄Mg₉Au₄H₂₇ | P1 | −8.9062 | −0.244 |  | DFT |  |

With these settings the crystal lies 65 meV per atom above a mixture of MgAu, KMgH₃, RbMgH₃ and H, so no chemical potentials make it stable. A choice has to be made, and the one made here is to raise every other phase by those 65 meV per atom. The crystal then just touches that mixture, and the potentials can move only as far as the mixture's own can. This describes a metastable crystal that is kept from splitting, and a potential can exceed its pure element's by that much.

Writing Δμ for a potential less the pure element's, the crystal requires 0.0222 Δμ(K) + 0.0889 Δμ(Rb) + 0.2000 Δμ(Mg) + 0.0889 Δμ(Au) + 0.6000 Δμ(H) = −0.244 eV. The region's corners are these, in eV.

| Δμ(K) | Δμ(Rb) | Δμ(Mg) | Δμ(Au) | Δμ(H) | Phases that it touches |
|---|---|---|---|---|---|
| −0.97 | −0.86 | −0.78 | −0.33 | 0.07 | MgAu, MgH₂, KMgH₃, RbMgH₃, H |
| −0.90 | −0.80 | −0.84 | −0.26 | 0.07 | MgAu, KMgH₃, RbMgH₃, H, RbH₂Au |

Two conditions are followed in full, each the mean of the corners at one extreme. K-rich, where the crystal touches MgAu, KMgH₃, RbMgH₃, H and RbH₂Au, has Δμ = −0.90 eV for K, −0.80 eV for Rb, −0.84 eV for Mg, −0.26 eV for Au and 0.07 eV for H. K-poor, where the crystal touches MgAu, MgH₂, KMgH₃, RbMgH₃ and H, has Δμ = −0.97 eV for K, −0.86 eV for Rb, −0.78 eV for Mg, −0.33 eV for Au and 0.07 eV for H.

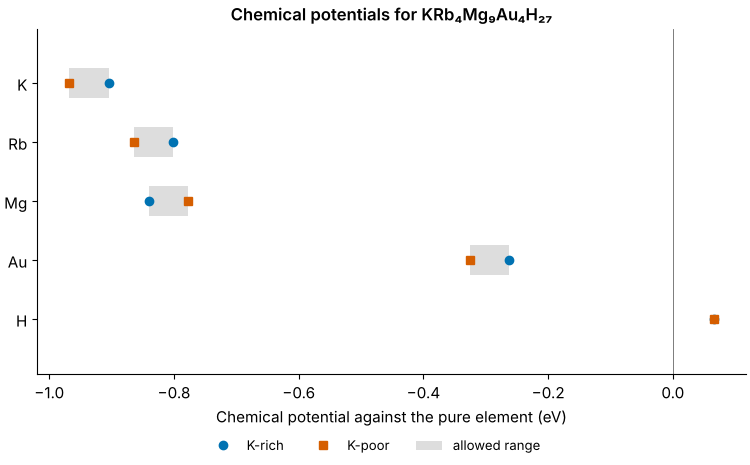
The range over which each element's chemical potential can vary, and its values under the two conditions that are used. The ranges aren't independent, since the potentials must add up to the crystal's own energy.

### Choosing each defect's site

The small cell has 45 distinct sites, and the widest corners of the atoms' Voronoi cells give 8 distinct voids. Its vectors are (8.734, −0.003, −0.002), (−0.369, 9.415, 0.016) and (−4.364, −2.788, 8.079) Å.

| Site | Fractional coordinates | In the small cell | Nearest atom (Å) |
|---|---|---|---|
| K1 | 0.926 0.115 0.431 | 1 |  |
| Rb1 | 0.464 0.135 0.542 | 1 |  |
| Rb2 | 0.293 0.299 0.179 | 1 |  |
| Rb3 | 0.134 0.483 0.825 | 1 |  |
| Rb4 | 0.775 0.326 0.126 | 1 |  |
| Mg1 | 0.546 0.887 0.017 | 1 |  |
| Mg2 | 0.879 0.882 0.015 | 1 |  |
| Mg3 | 0.214 0.885 0.017 | 1 |  |
| Mg4 | 0.813 0.725 0.229 | 1 |  |
| Mg5 | 0.152 0.733 0.239 | 1 |  |
| Mg6 | 0.486 0.729 0.239 | 1 |  |
| Mg7 | 0.183 0.784 0.617 | 1 |  |
| Mg8 | 0.499 0.720 0.620 | 1 |  |
| Mg9 | 0.841 0.791 0.625 | 1 |  |
| Au1 | 0.728 0.425 0.497 | 1 |  |
| Au2 | 0.247 0.480 0.520 | 1 |  |
| Au3 | 0.289 0.146 0.794 | 1 |  |
| Au4 | 0.900 0.144 0.783 | 1 |  |
| H1 | 0.699 0.738 0.004 | 1 |  |
| H2 | 0.451 0.482 0.545 | 1 |  |
| H3 | 0.745 0.022 0.067 | 1 |  |
| H4 | 0.039 0.738 0.008 | 1 |  |
| H5 | 0.821 0.587 0.647 | 1 |  |
| H6 | 0.061 0.016 0.034 | 1 |  |
| H7 | 0.372 0.742 0.010 | 1 |  |
| H8 | 0.158 0.285 0.408 | 1 |  |
| H9 | 0.398 0.022 0.047 | 1 |  |
| H10 | 0.967 0.599 0.209 | 1 |  |
| H11 | 0.952 0.302 0.931 | 1 |  |
| H12 | 0.995 0.880 0.250 | 1 |  |
| H13 | 0.289 0.595 0.192 | 1 |  |
| H14 | 0.644 0.258 0.359 | 1 |  |
| H15 | 0.334 0.882 0.252 | 1 |  |
| H16 | 0.626 0.590 0.201 | 1 |  |
| H17 | 0.404 0.303 0.941 | 1 |  |
| H18 | 0.665 0.877 0.253 | 1 |  |
| H19 | 0.434 0.838 0.779 | 1 |  |
| H20 | 0.083 0.550 0.537 | 1 |  |
| H21 | 0.292 0.800 0.480 | 1 |  |
| H22 | 0.741 0.816 0.774 | 1 |  |
| H23 | 0.828 0.997 0.614 | 1 |  |
| H24 | 0.590 0.754 0.475 | 1 |  |
| H25 | 0.089 0.804 0.772 | 1 |  |
| H26 | 0.171 0.998 0.628 | 1 |  |
| H27 | 0.932 0.777 0.473 | 1 |  |
| void 1 | 0.644 0.426 0.847 | 1 | 2.83 |
| void 2 | 0.719 0.475 0.825 | 1 | 2.67 |
| void 3 | 0.434 0.518 0.831 | 1 | 2.58 |
| void 4 | 0.597 0.136 0.838 | 1 | 2.54 |
| void 5 | 0.691 0.371 0.723 | 1 | 2.51 |
| void 6 | 0.631 0.057 0.790 | 1 | 2.5 |
| void 7 | 0.626 0.468 0.942 | 1 | 2.44 |
| void 8 | 0.405 0.346 0.705 | 1 | 2.41 |

Every vacancy, interstitial and antisite was first relaxed, shaken and neutral, in the potential PET-MAD, with the far atoms held, and the lowest site of each kind went on to DFT. Cations and anions were put on one another's sites only where their electronegativities are close. Such a potential knows no charge states, so a charged defect may prefer another site. The table gives the energy that it returned for each, in eV, with a star where the relaxation hadn't ended. The perfect supercell's was −286.782.

| Defect | Sites | Chosen |
|---|---|---|
| K vacancy | K1 −283.660 | K1 |
| K interstitial | void 1 −289.152; void 2 −289.123; void 3 −289.092*; void 4 −287.952; void 5 −289.131; void 6 −287.922; void 7 −289.153; void 8 −289.163 | void 8 |
| K-on-Rb antisite | Rb1 −286.823; Rb2 −287.049; Rb3 −287.049; Rb4 −286.894 | Rb2 |
| K-on-Mg antisite | Mg1 −284.264; Mg2 −284.337; Mg3 −284.466; Mg4 −284.252; Mg5 −284.071; Mg6 −284.059; Mg7 −285.049; Mg8 −285.859; Mg9 −285.251* | Mg8 |
| K-on-Au antisite | Au1 −283.807*; Au2 −284.016*; Au3 −283.305; Au4 −283.144 | Au2 |
| Rb vacancy | Rb1 −283.707; Rb2 −283.653; Rb3 −283.630; Rb4 −283.657 | Rb1 |
| Rb interstitial | void 1 −289.059; void 2 −289.023; void 3 −289.063; void 4 −287.665; void 5 −289.036; void 6 −287.599; void 7 −289.061; void 8 −289.077 | void 8 |
| Rb-on-K antisite | K1 −286.613 | K1 |
| Rb-on-Mg antisite | Mg1 −283.694; Mg2 −283.842*; Mg3 −284.060*; Mg4 −283.958*; Mg5 −283.524; Mg6 −283.504; Mg7 −284.518*; Mg8 −285.501; Mg9 −284.859* | Mg8 |
| Rb-on-Au antisite | Au1 −283.529*; Au2 −283.901*; Au3 −282.883*; Au4 −282.661 | Au2 |
| Mg vacancy | Mg1 −281.434; Mg2 −281.440; Mg3 −281.895; Mg4 −281.594; Mg5 −281.055; Mg6 −281.269; Mg7 −282.165; Mg8 −282.563*; Mg9 −282.278 | Mg8 |
| Mg interstitial | void 1 −288.607*; void 2 −288.683*; void 3 −288.492; void 4 −287.976; void 5 −288.746*; void 6 −288.084*; void 7 −288.478; void 8 −288.491* | void 5 |
| Mg-on-K antisite | K1 −286.451* | K1 |
| Mg-on-Rb antisite | Rb1 −286.047*; Rb2 −286.608*; Rb3 −286.589; Rb4 −285.921* | Rb2 |
| Mg-on-Au antisite | Au1 −285.194; Au2 −285.350; Au3 −284.868; Au4 −284.743 | Au2 |
| Au vacancy | Au1 −281.591; Au2 −281.450*; Au3 −281.222; Au4 −281.255 | Au1 |
| Au interstitial | void 1 −290.489*; void 2 −290.484*; void 3 −290.096; void 4 −289.641; void 5 −289.193; void 6 −289.635; void 7 −290.108*; void 8 −289.327 | void 1 |
| Au-on-K antisite | K1 −287.234 | K1 |
| Au-on-Rb antisite | Rb1 −286.783*; Rb2 −287.145*; Rb3 −287.355*; Rb4 −286.921* | Rb3 |
| Au-on-Mg antisite | Mg1 −286.573; Mg2 −286.530; Mg3 −286.835; Mg4 −286.711; Mg5 −286.662*; Mg6 −286.800*; Mg7 −286.833; Mg8 −287.042*; Mg9 −286.592* | Mg8 |
| Au-on-H antisite | H1 −286.587; H2 −286.740*; H3 −286.226; H4 −285.868; H5 −286.137; H6 −286.520*; H7 −285.887; H8 −286.072; H9 −286.279*; H10 −286.065*; H11 −286.065; H12 −286.061*; H13 −285.609; H14 −286.315; H15 −286.274; H16 −286.209*; H17 −286.288; H18 −285.767; H19 −286.134; H20 −286.545*; H21 −286.256; H22 −286.362*; H23 −285.814; H24 −286.185*; H25 −285.373*; H26 −285.895*; H27 −285.422* | H2 |
| H vacancy | H1 −282.595; H2 −283.278*; H3 −282.327; H4 −282.432; H5 −283.285; H6 −282.639*; H7 −282.474; H8 −283.380; H9 −282.877*; H10 −282.538; H11 −282.926*; H12 −282.402; H13 −282.416; H14 −281.744; H15 −282.420; H16 −282.551; H17 −282.960; H18 −282.363; H19 −282.433; H20 −283.379*; H21 −282.575; H22 −282.691*; H23 −282.227*; H24 −282.430; H25 −282.283; H26 −282.964*; H27 −282.326 | H8 |
| H interstitial | void 1 −288.575*; void 2 −289.438; void 3 −290.132; void 4 −289.375; void 5 −289.447; void 6 −289.371; void 7 −290.009*; void 8 −289.923* | void 3 |
| H-on-Au antisite | Au1 −286.140; Au2 −286.061; Au3 −286.210; Au4 −284.362* | Au3 |

Together these 170 relaxations took 7 min of wall time on 60 CPU cores.

### How a charged supercell is read

A charged supercell has a neutralising background, and its charge meets its own images. The correction is that of Kumagai and Oba: the energy of a point charge's lattice in the permittivity above is taken away, and so is q times the constant by which the potential at the far atoms differs from that point charge's. The scatter about that constant, to which strain, shifted layers and any carrier held far from the defect also add, goes into the error bar. One thing is added to their method. A host atom whose potential misses the far atoms' median by over 1.5 V, and five times their median miss, has usually changed its charge or its bonds. So it and its nearest neighbours aren't counted among the far atoms.

Each defect's orbitals are measured from the perfect supercell's highest filled level, −0.614 eV, after aligning the two cells' mean potentials. Those well inside its gap, which ends at 2.68 eV on this scale, are listed, with the last filled and first empty ones. That highest level isn't E_v, since the supercell's one k-point misses the true band edges. In the same functional those lie at 0.03 and 2.56 eV on this scale. Atoms are numbered as in each supercell.

An orbital spans 1/Σw² atoms, where w are its shares in the atoms' spheres. The perfect supercell's highest filled and lowest empty orbitals span 7.1 and 15.9. A carrier counts as gone to a band if its orbital spans over 40% as many atoms as that band's, and lies no more than 0.35 eV into the gap from it. If the orbital closely resembles the band's own, twice that depth is allowed. An orbital that spans at most 12 atoms, and is centred within 3.2 Å of the defect, always counts as the defect's own. So does one that is mostly on a single ion, or whose band's edge is itself a level of single ions.

### The defects, one by one

Each energy's error bar adds these in quadrature, in this order: its change with the second sampling of k, the charge times the scatter of the far atoms' potentials, and the energy that the optimiser still expected to gain, or that of the last three steps where a large force was left. The sum goes up to the next 0.01 eV, unless it's within 0.003 eV of the one below, and is never under 0.01 eV. In VASP's lines F is the free energy and E0 the energy without smearing, which is the one used, and the count of steps starts again whenever the program did. Each defect's first charges were guessed from its ions' nominal charges or valence electrons, and go up to three steps towards neutral or just past it. The cheaper defects at least got a further charge where the last had a half-filled level or lost a carrier to a band, and some a second start where two charges had relaxed to different structures. A transition level's error bar is found in the same way, from the difference of its two states' changes with k and from their other parts, over the change of charge.

The nominal charges, +1 for K, +1 for Rb, +2 for Mg, +1 for Au and −1 for H, balance the formula and choose the charges and dopants that are tried. They needn't be the ions' real ones.

#### The K vacancy, on site K1

##### Charge +1

VASP printed this energy after each step of the relaxation, in eV, and then these last iterations.

```
   1 F= -.79103481E+03 E0= -.79103481E+03  d E =-.101672E-08  mag=     2.0000
   1 F= -.79204849E+03 E0= -.79204849E+03  d E =-.792048E+03  mag=     2.0000
   2 F= -.79208101E+03 E0= -.79208101E+03  d E =-.792081E+03  mag=     2.0000
   3 F= -.79226193E+03 E0= -.79226193E+03  d E =-.792262E+03  mag=     2.0000
   4 F= -.79227443E+03 E0= -.79227443E+03  d E =-.792274E+03  mag=     2.0000
   5 F= -.79245478E+03 E0= -.79245478E+03  d E =-.792455E+03  mag=     2.0000
   6 F= -.79241416E+03 E0= -.79241416E+03  d E =-.792414E+03  mag=     2.0000
   7 F= -.79249354E+03 E0= -.79249354E+03  d E =-.792494E+03  mag=     2.0000
   8 F= -.79252997E+03 E0= -.79252997E+03  d E =-.792530E+03  mag=     2.0000
   9 F= -.79255246E+03 E0= -.79255246E+03  d E =-.792552E+03  mag=     2.0000
  10 F= -.79255786E+03 E0= -.79255786E+03  d E =-.792558E+03  mag=     2.0000
  11 F= -.79258599E+03 E0= -.79258599E+03  d E =-.792586E+03  mag=     2.0000
  12 F= -.79258355E+03 E0= -.79258355E+03  d E =-.792584E+03  mag=     2.0000
  13 F= -.79259937E+03 E0= -.79259937E+03  d E =-.792599E+03  mag=     2.0000
  14 F= -.79259473E+03 E0= -.79259473E+03  d E =-.792595E+03  mag=     2.0000
  15 F= -.79260775E+03 E0= -.79260775E+03  d E =-.792608E+03  mag=     2.0000
  16 F= -.79259986E+03 E0= -.79259986E+03  d E =-.792600E+03  mag=     2.0000
  17 F= -.79261343E+03 E0= -.79261343E+03  d E =-.792613E+03  mag=     2.0000
  18 F= -.79260779E+03 E0= -.79260779E+03  d E =-.792608E+03  mag=     2.0000
  19 F= -.79261738E+03 E0= -.79261738E+03  d E =-.792617E+03  mag=     2.0000
  20 F= -.79261510E+03 E0= -.79261510E+03  d E =-.792615E+03  mag=     2.0000
  21 F= -.79261973E+03 E0= -.79261973E+03  d E =-.792620E+03  mag=     2.0000
  22 F= -.79261862E+03 E0= -.79261862E+03  d E =-.792619E+03  mag=     2.0000
  23 F= -.79262139E+03 E0= -.79262139E+03  d E =-.792621E+03  mag=     2.0000
   1 F= -.79262082E+03 E0= -.79262082E+03  d E =-.131031E-24  mag=     2.0000

       N       E                     dE             d eps       ncg     rms          rms(c)
DAV:   1    -0.792654139640E+03   -0.79265E+03   -0.31442E+00   560   0.424E+00    0.987E-01
DAV:   2    -0.792623131263E+03    0.31008E-01   -0.13640E-01   552   0.872E-01    0.563E-01
DAV:   3    -0.792620461297E+03    0.26700E-02   -0.33250E-02   560   0.478E-01    0.283E-01
DAV:   4    -0.792620865020E+03   -0.40372E-03   -0.47734E-03   600   0.201E-01    0.126E-01
DAV:   5    -0.792620822670E+03    0.42349E-04   -0.34188E-04   384   0.655E-02
   1 F= -.79262082E+03 E0= -.79262082E+03  d E =-.131031E-24  mag=     2.0000

  free  energy   TOTEN  =      -792.62082267 eV
  energy  without entropy=     -792.62082267  energy(sigma->0) =     -792.62082267
```

It has 2 holes more than the nominal charges would give. It started from the perfect crystal's positions, with the bonds round one or two ions bent to hold the extra charge, slightly shaken. In 25 steps F fell by 1.59 eV, E0 ended at −792.6208 eV, and the largest force ended at 0.096 eV/Å. The cell's moment is 2.00 μB. The relaxation and the second sampling of k took 18 min of wall time on 16 CPU cores.

Its atoms are H 1 to 54, Mg 55 to 72, K 73, Rb 74 to 81 and Au 82 to 89. These are the relaxed atoms nearest to the defect, and any others that moved far or hold much spin, with the moments that VASP found in their spheres.

| Atom | From the defect (Å) | Offset x, y, z (Å) | Moved (Å) | Moment (μB) |
|---|---|---|---|---|
| H50 | 2.47 | −1.34 −1.53 1.41 | 0.32 | 0.00 |
| H26 | 2.49 | 1.50 −1.40 1.40 | 0.40 | 0.00 |
| H45 | 2.72 | −1.46 −1.82 −1.39 | 0.08 | 0.00 |
| H35 | 2.74 | 2.04 1.83 0.07 | 0.32 | 0.13 |
| H39 | 2.75 | 1.53 −1.77 −1.43 | 0.09 | 0.00 |
| H14 | 2.85 | −2.24 1.70 −0.46 | 0.22 | 0.00 |
| H3 | 3.12 | 0.02 0.08 −3.12 | 0.16 | 0.00 |
| Au85 | 3.34 | −1.63 −0.74 2.82 | 0.16 | 0.00 |
| Au88 | 3.37 | 1.67 −0.64 2.86 | 0.18 | 0.01 |
| H54 | 3.41 | 0.07 −3.38 0.41 | 0.14 | 0.00 |
| Mg67 | 3.44 | 0.05 −3.09 −1.51 | 0.14 | 0.00 |
| Rb77 | 3.46 | −0.16 2.60 −2.28 | 0.30 | 0.00 |
| H47 | 3.67 | 0.58 3.57 0.65 | 0.31 | 0.01 |
| Au82 | 3.71 | −2.25 2.88 0.66 | 0.23 | 0.00 |
| Mg61 | 3.99 | 1.53 −3.30 1.64 | 0.38 | 0.00 |
| Au87 | 4.08 | 2.20 3.36 0.74 | 0.19 | 0.22 |
| Rb74 | 4.24 | −4.17 −0.19 0.76 | 0.39 | 0.01 |
| H20 | 6.39 | 0.83 −6.32 0.45 | 0.82 | 0.01 |
| H48 | 6.48 | 2.66 5.90 0.36 | 0.40 | 0.03 |
| H8 | 6.69 | −6.48 1.68 −0.07 | 0.23 | 0.13 |
| Au83 | 6.74 | 2.45 −6.25 0.66 | 0.19 | 0.24 |
| Rb81 | 6.95 | −4.54 0.16 5.27 | 0.37 | 0.00 |
| H53 | 7.31 | −7.03 −1.50 1.35 | 0.51 | 0.00 |

VASP's levels round the last filled one were these, in eV.

```
 spin component 1
 k-point     1 :       0.2300   -0.2300   -0.2920
  band No.  band energies     occupation
    116      -1.7745      1.00000
    117      -1.5894      1.00000
    118      -1.5267      1.00000
    119      -1.4443      1.00000
    120      -1.0458      1.00000
    121      -0.8467      1.00000
    122       1.9582      0.00000
    123       2.0954      0.00000
    124       2.1763      0.00000
    125       2.2043      0.00000
    126       2.6038      0.00000
    127       2.7501      0.00000
 spin component 2
 k-point     1 :       0.2300   -0.2300   -0.2920
  band No.  band energies     occupation
    114      -1.9269      1.00000
    115      -1.8179      1.00000
    116      -1.7618      1.00000
    117      -1.5682      1.00000
    118      -1.5149      1.00000
    119      -1.4256      1.00000
    120       0.2226      0.00000
    121       0.3647      0.00000
    122       1.9987      0.00000
    123       2.1679      0.00000
    124       2.2159      0.00000
    125       2.2735      0.00000
```

The mean potential at the atoms differs from the perfect cell's so that +0.105 eV is added to each, and the perfect cell's highest filled level, −0.614 eV, is taken away. The shares are from VASP's projections on the atoms.

| Spin | Band | Level (eV) | Filling | Atoms spanned | Largest shares |
|---|---|---|---|---|---|
| up | 121 | −0.13 | 1.00 | 4.2 | Au87 45%, H35 16%, H48 7% |
| up | 122 | 2.68 | 0.00 | 15.6 | Au84 13%, Rb74 11%, Au89 10% |
| down | 119 | −0.71 | 1.00 | 21.5 | H37 9%, Au86 9%, H43 9% |
| down | 120 | 0.94 | 0.00 | 5.1 | Au83 39%, Au87 14%, H8 13% |
| down | 121 | 1.08 | 0.00 | 5.4 | Au87 37%, Au83 15%, H35 13% |

An extra carrier sits on Au83, 6.7 Å away, so this state is a polaron at a distance from the defect, and a nearer ion might bind it more strongly.

VASP's potentials at the atoms were these, in eV.

```
       1 -36.7372       2 -38.6991       3 -36.2757       4 -36.7218       5 -38.3282
       6 -36.4789       7 -36.8961       8 -39.0064       9 -36.3877      10 -36.4089
      11 -37.8416      12 -36.8583      13 -36.5446      14 -37.8166      15 -36.8051
      16 -36.3368      17 -38.1396      18 -36.8847      19 -37.3606      20 -38.6478
      21 -37.3385      22 -37.2170      23 -38.4852      24 -37.3250      25 -37.3029
      26 -38.2628      27 -37.1970      28 -36.4970      29 -38.7346      30 -36.5932
      31 -36.8835      32 -38.3997      33 -36.4891      34 -36.7938      35 -38.7993
      36 -36.4797      37 -36.2472      38 -37.9025      39 -36.5669      40 -36.6036
      41 -38.1235      42 -36.8547      43 -36.2770      44 -37.7709      45 -36.6027
      46 -37.4758      47 -38.6106      48 -37.6461      49 -37.4417      50 -38.1698
      51 -37.3703      52 -37.4052      53 -38.6490      54 -37.2329      55 -43.9297
      56 -43.9085      57 -43.8201      58 -43.8218      59 -43.7427      60 -43.8675
      61 -44.6017      62 -44.9477      63 -44.6058      64 -43.7143      65 -43.7220
      66 -43.7904      67 -43.6629      68 -43.8783      69 -43.8178      70 -44.7551
      71 -45.0787      72 -44.5811      73 -17.1565      74 -17.8954      75 -17.3070
      76 -17.3806      77 -17.2366      78 -17.9699      79 -17.4860      80 -17.2632
      81 -17.4847      82 -78.2752      83 -79.6492      84 -78.5754      85 -78.2715
      86 -78.4219      87 -79.7102      88 -78.2812      89 -78.4318
```

H8, 6.7 Å away, lies 2.2 V from the far atoms' median. So the alignment leaves out H8 and Au83.

The point-charge model gives +0.227 eV for the images. Beyond 4.80 Å the 55 remaining far atoms' potentials differ from the model's by +0.173 V, with a scatter of 0.200 V. So E_corr = 0.227 − (+1)(0.173) = +0.054 eV.

E_defect − E_perfect = −792.6208 − (−801.5057) = 8.885 eV.

With the second sampling of k the same atoms gave this.

```
   1 F= -.79248971E+03 E0= -.79248971E+03  d E =-.857038E-13  mag=     2.0000
```

There the difference is −792.4897 − (−801.3666) = 8.877 eV. The error bar is √(0.008² + 0.200² + 0.002²), which is rounded to 0.20 eV.

Against the pure elements, with E_F = 0, E_f = 8.885 + (0.054) + (−5.709) + (+1)(−0.929) = 2.30 ± 0.20 eV. It becomes 2.30 + (−0.90) = 1.40 eV when K-rich and 2.30 + (−0.97) = 1.33 eV when K-poor.

##### Charge 0

VASP printed this energy after each step of the relaxation, in eV, and then these last iterations.

```
   1 F= -.79222804E+03 E0= -.79222525E+03  d E =-.558648E-02  mag=     1.0000
   1 F= -.79174621E+03 E0= -.79174542E+03  d E =-.791746E+03  mag=     1.0000
   2 F= -.79244601E+03 E0= -.79244426E+03  d E =-.792446E+03  mag=     1.0000
   3 F= -.79262132E+03 E0= -.79262111E+03  d E =-.792621E+03  mag=     1.0000
   4 F= -.79270933E+03 E0= -.79270933E+03  d E =-.792709E+03  mag=     1.0000
   5 F= -.79273983E+03 E0= -.79273983E+03  d E =-.792740E+03  mag=     1.0000
   6 F= -.79278250E+03 E0= -.79278250E+03  d E =-.792782E+03  mag=     1.0000
   7 F= -.79278618E+03 E0= -.79278618E+03  d E =-.792786E+03  mag=     1.0000
   8 F= -.79280649E+03 E0= -.79280649E+03  d E =-.792806E+03  mag=     1.0000
   9 F= -.79281088E+03 E0= -.79281088E+03  d E =-.792811E+03  mag=     1.0000
  10 F= -.79282388E+03 E0= -.79282388E+03  d E =-.792824E+03  mag=     1.0000
  11 F= -.79282788E+03 E0= -.79282788E+03  d E =-.792828E+03  mag=     1.0000
  12 F= -.79283458E+03 E0= -.79283458E+03  d E =-.792835E+03  mag=     1.0000
  13 F= -.79283488E+03 E0= -.79283488E+03  d E =-.792835E+03  mag=     1.0000
  14 F= -.79283898E+03 E0= -.79283898E+03  d E =-.792839E+03  mag=     1.0000
  15 F= -.79283873E+03 E0= -.79283873E+03  d E =-.792839E+03  mag=     1.0000
  16 F= -.79284098E+03 E0= -.79284098E+03  d E =-.792841E+03  mag=     1.0000
  17 F= -.79284077E+03 E0= -.79284077E+03  d E =-.792841E+03  mag=     1.0000
  18 F= -.79284170E+03 E0= -.79284170E+03  d E =-.792842E+03  mag=     1.0000
   1 F= -.79284180E+03 E0= -.79284180E+03  d E =-.362036E-23  mag=     1.0000

       N       E                     dE             d eps       ncg     rms          rms(c)
DAV:   1    -0.792855474037E+03   -0.79286E+03   -0.94540E-01   576   0.236E+00    0.571E-01
DAV:   2    -0.792843105549E+03    0.12368E-01   -0.52739E-02   560   0.529E-01    0.312E-01
DAV:   3    -0.792841939544E+03    0.11660E-02   -0.10730E-02   576   0.320E-01    0.169E-01
DAV:   4    -0.792841892452E+03    0.47092E-04   -0.19454E-03   584   0.143E-01    0.818E-02
DAV:   5    -0.792841795475E+03    0.96977E-04   -0.19272E-04   360   0.555E-02
   1 F= -.79284180E+03 E0= -.79284180E+03  d E =-.362036E-23  mag=     1.0000

  free  energy   TOTEN  =      -792.84179547 eV
  energy  without entropy=     -792.84179547  energy(sigma->0) =     -792.84179547
```

It has 1 hole more than the nominal charges would give. It started from PET-MAD's structure, with the bonds round one or two ions bent to hold the extra charge, slightly shaken. In 20 steps F fell by 0.61 eV, E0 ended at −792.8418 eV, and the largest force ended at 0.026 eV/Å. The cell's moment is 1.00 μB. The relaxation and the second sampling of k took 118 min of wall time on 16 CPU cores.

Its atoms are H 1 to 54, Mg 55 to 72, K 73, Rb 74 to 81 and Au 82 to 89. These are the relaxed atoms nearest to the defect, and any others that moved far or hold much spin, with the moments that VASP found in their spheres.

| Atom | From the defect (Å) | Offset x, y, z (Å) | Moved (Å) | Moment (μB) |
|---|---|---|---|---|
| H50 | 2.53 | −1.52 −1.48 1.37 | 0.23 | 0.00 |
| H26 | 2.57 | 1.26 −1.63 1.54 | 0.10 | 0.00 |
| H45 | 2.69 | −1.46 −1.75 −1.43 | 0.05 | 0.00 |
| H35 | 2.71 | 2.03 1.79 0.11 | 0.33 | 0.13 |
| H39 | 2.71 | 1.54 −1.69 −1.46 | 0.08 | 0.00 |
| H14 | 2.89 | −2.30 1.68 −0.51 | 0.20 | 0.00 |
| H3 | 3.12 | 0.05 0.14 −3.12 | 0.18 | 0.00 |
| H54 | 3.36 | 0.00 −3.34 0.37 | 0.04 | 0.00 |
| Au88 | 3.38 | 1.54 −0.76 2.91 | 0.06 | 0.00 |
| Au85 | 3.38 | −1.77 −0.70 2.80 | 0.08 | 0.00 |
| Mg67 | 3.38 | 0.04 −3.01 −1.53 | 0.16 | 0.00 |
| Rb77 | 3.49 | −0.19 2.64 −2.29 | 0.28 | 0.00 |
| Au82 | 3.65 | −2.21 2.84 0.63 | 0.17 | 0.00 |
| H47 | 3.68 | 0.59 3.57 0.68 | 0.30 | 0.01 |
| Au87 | 4.07 | 2.21 3.33 0.75 | 0.18 | 0.22 |
| H48 | 6.51 | 2.67 5.92 0.36 | 0.37 | 0.03 |
| H53 | 7.39 | −7.08 −1.55 1.45 | 0.40 | 0.00 |

VASP's levels round the last filled one were these, in eV.

```
 spin component 1
 k-point     1 :       0.2300   -0.2300   -0.2920
  band No.  band energies     occupation
    116      -1.7502      1.00000
    117      -1.5903      1.00000
    118      -1.5229      1.00000
    119      -1.4391      1.00000
    120      -1.0119      1.00000
    121      -0.5650      1.00000
    122       1.9673      0.00000
    123       2.0695      0.00000
    124       2.1976      0.00000
    125       2.3453      0.00000
    126       2.6096      0.00000
    127       2.8099      0.00000
 spin component 2
 k-point     1 :       0.2300   -0.2300   -0.2920
  band No.  band energies     occupation
    115      -1.8206      1.00000
    116      -1.7427      1.00000
    117      -1.5841      1.00000
    118      -1.5174      1.00000
    119      -1.4283      1.00000
    120      -0.5668      1.00000
    121       0.1680      0.00000
    122       1.9827      0.00000
    123       2.1167      0.00000
    124       2.2085      0.00000
    125       2.3733      0.00000
    126       2.6488      0.00000
```

The mean potential at the atoms differs from the perfect cell's so that +0.089 eV is added to each, and the perfect cell's highest filled level, −0.614 eV, is taken away. The shares are from VASP's projections on the atoms.

| Spin | Band | Level (eV) | Filling | Atoms spanned | Largest shares |
|---|---|---|---|---|---|
| up | 121 | 0.14 | 1.00 | 3.6 | Au83 48%, H8 19%, K73 4% |
| up | 122 | 2.67 | 0.00 | 14.1 | Au84 13%, Au89 13%, Rb78 11% |
| down | 120 | 0.14 | 1.00 | 3.6 | Au83 48%, H8 19%, K73 4% |
| down | 121 | 0.87 | 0.00 | 3.2 | Au87 52%, H35 18%, H48 5% |

E_defect − E_perfect = −792.8418 − (−801.5057) = 8.664 eV.

With the second sampling of k the same atoms gave this.

```
   1 F= -.79270395E+03 E0= -.79270395E+03  d E =-.197672E-15  mag=     1.0000
```

There the difference is −792.7039 − (−801.3666) = 8.663 eV. The error bar is √(0.001² + 0.000²), which is rounded to 0.01 eV.

Against the pure elements, with E_F = 0, E_f = 8.664 + (−5.709) = 2.96 ± 0.01 eV. It becomes 2.96 + (−0.90) = 2.05 eV when K-rich and 2.96 + (−0.97) = 1.99 eV when K-poor.

##### Charge −1

VASP printed this energy after each step of the relaxation, in eV, and then these last iterations.

```
   1 F= -.79287775E+03 E0= -.79287775E+03  d E =-.130853E-12
   1 F= -.79280660E+03 E0= -.79280660E+03  d E =-.792807E+03
   2 F= -.79303459E+03 E0= -.79303459E+03  d E =-.793035E+03
   3 F= -.79310415E+03 E0= -.79310415E+03  d E =-.793104E+03
   4 F= -.79312837E+03 E0= -.79312837E+03  d E =-.793128E+03
   5 F= -.79315709E+03 E0= -.79315709E+03  d E =-.793157E+03
   6 F= -.79315387E+03 E0= -.79315387E+03  d E =-.793154E+03
   7 F= -.79317340E+03 E0= -.79317340E+03  d E =-.793173E+03
   8 F= -.79317424E+03 E0= -.79317424E+03  d E =-.793174E+03
   9 F= -.79318102E+03 E0= -.79318102E+03  d E =-.793181E+03
  10 F= -.79317997E+03 E0= -.79317997E+03  d E =-.793180E+03
  11 F= -.79318603E+03 E0= -.79318603E+03  d E =-.793186E+03
  12 F= -.79318618E+03 E0= -.79318618E+03  d E =-.793186E+03
  13 F= -.79318893E+03 E0= -.79318893E+03  d E =-.793189E+03
  14 F= -.79318902E+03 E0= -.79318902E+03  d E =-.793189E+03
  15 F= -.79319046E+03 E0= -.79319046E+03  d E =-.793190E+03
  16 F= -.79319040E+03 E0= -.79319040E+03  d E =-.793190E+03
  17 F= -.79319138E+03 E0= -.79319138E+03  d E =-.793191E+03
   1 F= -.79319133E+03 E0= -.79319133E+03  d E =-.368553E-15

       N       E                     dE             d eps       ncg     rms          rms(c)
DAV:   1    -0.793204881003E+03   -0.79320E+03   -0.10127E+00   296   0.234E+00    0.577E-01
DAV:   2    -0.793191811149E+03    0.13070E-01   -0.52372E-02   280   0.515E-01    0.311E-01
DAV:   3    -0.793191307745E+03    0.50340E-03   -0.94777E-03   296   0.251E-01    0.161E-01
DAV:   4    -0.793191327928E+03   -0.20183E-04   -0.13887E-03   272   0.123E-01
   1 F= -.79319133E+03 E0= -.79319133E+03  d E =-.368553E-15

  free  energy   TOTEN  =      -793.19132793 eV
  energy  without entropy=     -793.19132793  energy(sigma->0) =     -793.19132793
```

At this charge every ion could keep its nominal one. It started from the perfect crystal's positions, slightly shaken. In 19 steps F fell by 0.31 eV, E0 ended at −793.1913 eV, and the largest force ended at 0.038 eV/Å. Its electrons are even in number, and this run had no unpaired spins. The relaxation and the second sampling of k took 94 min of wall time on 16 CPU cores.

Its atoms are H 1 to 54, Mg 55 to 72, K 73, Rb 74 to 81 and Au 82 to 89. These are the relaxed atoms nearest to the defect, and any others that moved far.

| Atom | From the defect (Å) | Offset x, y, z (Å) | Moved (Å) |
|---|---|---|---|
| H50 | 2.62 | −1.58 −1.54 1.41 | 0.12 |
| H26 | 2.62 | 1.23 −1.65 1.62 | 0.09 |
| H45 | 2.69 | −1.45 −1.73 −1.45 | 0.04 |
| H35 | 2.71 | 2.10 1.71 −0.12 | 0.10 |
| H39 | 2.72 | 1.54 −1.69 −1.48 | 0.08 |
| H14 | 2.88 | −2.40 1.54 −0.40 | 0.28 |
| H3 | 3.15 | 0.05 0.15 −3.15 | 0.19 |
| Rb77 | 3.27 | −0.07 2.57 −2.02 | 0.53 |
| H54 | 3.36 | 0.00 −3.34 0.36 | 0.05 |
| Mg67 | 3.38 | 0.04 −3.00 −1.55 | 0.16 |
| Au85 | 3.39 | −1.76 −0.70 2.81 | 0.05 |
| Au88 | 3.51 | 1.61 −0.84 3.00 | 0.12 |
| Au82 | 3.63 | −2.27 2.74 0.70 | 0.22 |
| Mg64 | 3.75 | −1.42 −1.00 −3.33 | 0.04 |

VASP's levels round the last filled one were these, in eV.

```
 k-point     1 :       0.2300   -0.2300   -0.2920
  band No.  band energies     occupation
    116      -1.8173      2.00000
    117      -1.6300      2.00000
    118      -1.5437      2.00000
    119      -1.4656      2.00000
    120      -0.7081      2.00000
    121      -0.5956      2.00000
    122       2.0137      0.00000
    123       2.1302      0.00000
    124       2.1802      0.00000
    125       2.3451      0.00000
    126       2.6913      0.00000
    127       2.8677      0.00000
```

The mean potential at the atoms differs from the perfect cell's so that +0.072 eV is added to each, and the perfect cell's highest filled level, −0.614 eV, is taken away. The shares are from VASP's projections on the atoms.

| Band | Level (eV) | Filling | Atoms spanned | Largest shares |
|---|---|---|---|---|
| 121 | 0.09 | 1.00 | 3.8 | Au87 46%, H35 21%, Mg71 4% |
| 122 | 2.70 | 0.00 | 15.8 | Au84 11%, Rb74 11%, Au89 11% |

VASP's potentials at the atoms were these, in eV.

```
       1 -36.9213       2 -38.3230       3 -36.4148       4 -36.8514       5 -38.3252
       6 -36.6617       7 -37.0774       8 -36.9020       9 -36.5675      10 -36.6055
      11 -37.9511      12 -37.0199      13 -36.7067      14 -37.8752      15 -36.9943
      16 -36.5272      17 -38.1289      18 -37.0833      19 -37.1594      20 -38.1460
      21 -37.1272      22 -37.3219      23 -38.5071      24 -37.3866      25 -37.3169
      26 -37.9829      27 -37.2925      28 -36.6815      29 -38.3737      30 -36.7243
      31 -36.9610      32 -38.2888      33 -36.6661      34 -36.9637      35 -36.7131
      36 -36.6468      37 -36.4667      38 -38.0443      39 -36.6907      40 -36.7325
      41 -38.2056      42 -36.9861      43 -36.3571      44 -37.7028      45 -36.7532
      46 -37.2925      47 -38.2322      48 -37.2178      49 -37.4587      50 -38.2358
      51 -37.3933      52 -37.4038      53 -38.4509      54 -37.2265      55 -44.0735
      56 -44.0762      57 -43.9832      58 -44.0190      59 -43.9125      60 -44.0960
      61 -44.4725      62 -44.7001      63 -44.7239      64 -43.8621      65 -43.8879
      66 -43.9292      67 -43.8056      68 -44.0228      69 -43.9724      70 -44.5990
      71 -44.6820      72 -44.6398      73 -17.1610      74 -17.8799      75 -17.3969
      76 -17.5588      77 -17.3681      78 -17.8363      79 -17.5157      80 -17.4494
      81 -17.6714      82 -78.3014      83 -78.7228      84 -78.5192      85 -78.3193
      86 -78.4285      87 -78.8040      88 -78.1613      89 -78.4938
```

The point-charge model gives +0.227 eV for the images. Beyond 4.80 Å the 56 far atoms' potentials differ from the model's by +0.043 V, with a scatter of 0.043 V. So E_corr = 0.227 − (−1)(0.043) = +0.270 eV.

E_defect − E_perfect = −793.1913 − (−801.5057) = 8.314 eV.

With the second sampling of k the same atoms gave this.

```
   1 F= -.79305066E+03 E0= -.79305066E+03  d E =-.770367E-21
```

There the difference is −793.0507 − (−801.3666) = 8.316 eV. The error bar is √(0.002² + 0.043² + 0.001²), which is rounded to 0.05 eV.

Against the pure elements, with E_F = 0, E_f = 8.314 + (0.270) + (−5.709) + (−1)(−0.929) = 3.80 ± 0.05 eV. It becomes 3.80 + (−0.90) = 2.90 eV when K-rich and 3.80 + (−0.97) = 2.84 eV when K-poor.

##### Its transition levels

Its lowest states cross where E_F = (2.96 − (2.30))/1 = 0.65 eV, from +1 to 0 and E_F = (3.80 − (2.96))/1 = 0.85 eV, from 0 to −1.

#### The K interstitial, from void 8

##### Charge +1

VASP printed this energy after each step of the relaxation, in eV, and then these last iterations.

```
   1 F= -.80891114E+03 E0= -.80891114E+03  d E =-.197475E-19
   1 F= -.80905577E+03 E0= -.80905577E+03  d E =-.809056E+03
   2 F= -.80913955E+03 E0= -.80913955E+03  d E =-.809140E+03
   3 F= -.80923175E+03 E0= -.80923175E+03  d E =-.809232E+03
   4 F= -.80929891E+03 E0= -.80929891E+03  d E =-.809299E+03
   5 F= -.80930119E+03 E0= -.80930119E+03  d E =-.809301E+03
   6 F= -.80931840E+03 E0= -.80931840E+03  d E =-.809318E+03
   7 F= -.80931549E+03 E0= -.80931549E+03  d E =-.809315E+03
   8 F= -.80932483E+03 E0= -.80932483E+03  d E =-.809325E+03
   9 F= -.80932482E+03 E0= -.80932482E+03  d E =-.809325E+03
  10 F= -.80932887E+03 E0= -.80932887E+03  d E =-.809329E+03
  11 F= -.80933023E+03 E0= -.80933023E+03  d E =-.809330E+03
  12 F= -.80933212E+03 E0= -.80933212E+03  d E =-.809332E+03
  13 F= -.80933233E+03 E0= -.80933233E+03  d E =-.809332E+03
  14 F= -.80933376E+03 E0= -.80933376E+03  d E =-.809334E+03
  15 F= -.80933349E+03 E0= -.80933349E+03  d E =-.809333E+03
  16 F= -.80933462E+03 E0= -.80933462E+03  d E =-.809335E+03
   1 F= -.80933470E+03 E0= -.80933470E+03  d E =-.812221E-22

       N       E                     dE             d eps       ncg     rms          rms(c)
...
DAV:   2    -0.809357756348E+03    0.14332E+00   -0.51641E-01   296   0.157E+00    0.105E+00
DAV:   3    -0.809335283029E+03    0.22473E-01   -0.13146E-01   296   0.121E+00    0.489E-01
DAV:   4    -0.809335685740E+03   -0.40271E-03   -0.23046E-02   312   0.485E-01    0.246E-01
DAV:   5    -0.809334983216E+03    0.70252E-03   -0.28476E-03   312   0.199E-01    0.947E-02
DAV:   6    -0.809334736620E+03    0.24660E-03   -0.67880E-04   256   0.166E-01    0.404E-02
DAV:   7    -0.809334702701E+03    0.33919E-04   -0.44134E-04   216   0.878E-02
   1 F= -.80933470E+03 E0= -.80933470E+03  d E =-.812221E-22

  free  energy   TOTEN  =      -809.33470270 eV
  energy  without entropy=     -809.33470270  energy(sigma->0) =     -809.33470270
```

At this charge every ion could keep its nominal one. It started from PET-MAD's structure, slightly shaken. In 18 steps F fell by 0.42 eV, E0 ended at −809.3347 eV, and the largest force ended at 0.042 eV/Å. Its electrons are even in number, and this run had no unpaired spins. The relaxation and the second sampling of k took 14 min of wall time on 16 CPU cores.

Its atoms are H 1 to 54, Mg 55 to 72, K 73 to 75, Rb 76 to 83 and Au 84 to 91. These are the relaxed atoms nearest to the defect, and any others that moved far.

| Atom | From the defect (Å) | Offset x, y, z (Å) | Moved (Å) |
|---|---|---|---|
| K75 (the defect's) | 0.00 | 0.00 0.00 0.00 |  |
| H28 | 2.54 | −0.66 2.03 1.37 | 0.04 |
| H2 | 2.64 | −0.80 1.13 −2.25 | 0.27 |
| H11 | 2.81 | 1.97 −1.81 0.84 | 0.14 |
| H37 | 2.90 | 0.78 0.14 2.79 | 0.21 |
| H5 | 3.01 | 2.12 1.55 −1.47 | 0.14 |
| H17 | 3.05 | −2.44 −1.67 0.75 | 0.44 |
| H4 | 3.28 | 2.26 1.98 1.31 | 0.07 |
| Au84 | 3.34 | 1.95 0.43 −2.68 | 0.11 |
| H22 | 3.42 | 0.69 3.30 −0.53 | 0.08 |
| Mg67 | 3.53 | −0.65 1.30 3.21 | 0.07 |
| H43 | 3.55 | −2.06 0.08 2.89 | 0.05 |
| Rb83 | 3.57 | −0.39 −2.35 2.66 | 0.38 |
| Mg62 | 3.57 | −0.69 2.95 −1.89 | 0.13 |
| Rb76 | 3.74 | −0.33 −2.71 −2.55 | 0.39 |
| Au85 | 3.74 | −2.63 0.50 −2.61 | 0.50 |
| Au86 | 4.02 | −2.86 −2.81 −0.34 | 0.31 |
| H8 | 4.27 | −2.33 −0.86 −3.48 | 0.40 |
| H20 | 4.31 | −3.53 1.68 −1.83 | 0.76 |

VASP's levels round the last filled one were these, in eV.

```
 k-point     1 :       0.2300   -0.2300   -0.2920
  band No.  band energies     occupation
    122      -1.7468      2.00000
    123      -1.5678      2.00000
    124      -1.4516      2.00000
    125      -1.4199      2.00000
    126      -0.6831      2.00000
    127      -0.4980      2.00000
    128       2.0921      0.00000
    129       2.2046      0.00000
    130       2.2738      0.00000
    131       2.3850      0.00000
    132       2.7316      0.00000
    133       2.9694      0.00000
```

The mean potential at the atoms differs from the perfect cell's so that −0.063 eV is added to each, and the perfect cell's highest filled level, −0.614 eV, is taken away. The shares are from VASP's projections on the atoms.

| Band | Level (eV) | Filling | Atoms spanned | Largest shares |
|---|---|---|---|---|
| 127 | 0.05 | 1.00 | 3.8 | Au89 47%, H35 19%, Mg71 4% |
| 128 | 2.64 | 0.00 | 16 | Rb76 12%, Au87 11%, Au90 9% |

VASP's potentials at the atoms were these, in eV.

```
       1 -36.5612       2 -37.0801       3 -36.5646       4 -36.8199       5 -38.2802
       6 -36.4262       7 -36.8828       8 -37.7812       9 -36.5061      10 -36.3330
      11 -38.1497      12 -36.6762      13 -36.5304      14 -38.0295      15 -36.7698
      16 -36.2553      17 -37.9171      18 -36.7551      19 -37.1836      20 -38.0327
      21 -37.2786      22 -37.1685      23 -38.3152      24 -37.3011      25 -37.2876
      26 -38.4155      27 -37.0554      28 -36.9614      29 -38.1132      30 -36.4291
      31 -36.7129      32 -38.2035      33 -36.5767      34 -36.8073      35 -36.6432
      36 -36.3307      37 -36.5896      38 -37.8431      39 -36.8710      40 -36.5061
      41 -37.9644      42 -36.8838      43 -36.4124      44 -37.9140      45 -36.8874
      46 -36.9688      47 -37.9153      48 -36.9525      49 -37.1898      50 -38.4152
      51 -37.2124      52 -37.1484      53 -38.0269      54 -37.3141      55 -43.7144
      56 -43.7474      57 -43.8000      58 -43.6786      59 -43.8796      60 -43.8126
      61 -44.4423      62 -44.3983      63 -44.5325      64 -43.9013      65 -43.9244
      66 -43.7611      67 -43.8529      68 -43.7158      69 -43.8708      70 -44.3194
      71 -44.5330      72 -44.5592      73 -16.9358      74 -16.8389      75 -17.4316
      76 -17.7121      77 -17.2066      78 -17.1491      79 -17.2448      80 -17.6371
      81 -17.1780      82 -17.3019      83 -17.4734      84 -78.3617      85 -78.2348
      86 -78.2300      87 -78.4570      88 -78.2464      89 -78.5261      90 -78.3433
      91 -78.2676
```

The point-charge model gives +0.227 eV for the images. Beyond 4.80 Å the 59 far atoms' potentials differ from the model's by −0.004 V, with a scatter of 0.075 V. So E_corr = 0.227 − (+1)(−0.004) = +0.231 eV.

E_defect − E_perfect = −809.3347 − (−801.5057) = −7.829 eV.

With the second sampling of k the same atoms gave this.

```
   1 F= -.80919423E+03 E0= -.80919423E+03  d E =-.802333E-15
```

There the difference is −809.1942 − (−801.3666) = −7.828 eV. The error bar is √(0.001² + 0.075² + 0.001²), which is rounded to 0.08 eV.

Against the pure elements, with E_F = 0, E_f = −7.829 + (0.231) − (−5.709) + (+1)(−0.929) = −2.82 ± 0.08 eV. It becomes −2.82 − (−0.90) = −1.91 eV when K-rich and −2.82 − (−0.97) = −1.85 eV when K-poor.

##### Charge 0

VASP printed this energy after each step of the relaxation, in eV, and then these last iterations.

```
   1 F= -.80677158E+03 E0= -.80677158E+03  d E =-.336220E-06  mag=     1.0000
   1 F= -.80700826E+03 E0= -.80700826E+03  d E =-.807008E+03  mag=     1.0000
   2 F= -.80712346E+03 E0= -.80712346E+03  d E =-.807123E+03  mag=     1.0000
   3 F= -.80721037E+03 E0= -.80721037E+03  d E =-.807210E+03  mag=     1.0000
   4 F= -.80727887E+03 E0= -.80727887E+03  d E =-.807279E+03  mag=     1.0000
   5 F= -.80728597E+03 E0= -.80728597E+03  d E =-.807286E+03  mag=     1.0000
   6 F= -.80730586E+03 E0= -.80730586E+03  d E =-.807306E+03  mag=     1.0000
   7 F= -.80730778E+03 E0= -.80730778E+03  d E =-.807308E+03  mag=     1.0000
   8 F= -.80732220E+03 E0= -.80732220E+03  d E =-.807322E+03  mag=     1.0000
   9 F= -.80732439E+03 E0= -.80732439E+03  d E =-.807324E+03  mag=     1.0000
  10 F= -.80733280E+03 E0= -.80733280E+03  d E =-.807333E+03  mag=     1.0000
  11 F= -.80733496E+03 E0= -.80733496E+03  d E =-.807335E+03  mag=     1.0000
  12 F= -.80733971E+03 E0= -.80733971E+03  d E =-.807340E+03  mag=     1.0000
  13 F= -.80734126E+03 E0= -.80734126E+03  d E =-.807341E+03  mag=     1.0000
  14 F= -.80734389E+03 E0= -.80734389E+03  d E =-.807344E+03  mag=     1.0000
  15 F= -.80734453E+03 E0= -.80734453E+03  d E =-.807345E+03  mag=     1.0000
  16 F= -.80734562E+03 E0= -.80734562E+03  d E =-.807346E+03  mag=     1.0000
  17 F= -.80734572E+03 E0= -.80734572E+03  d E =-.807346E+03  mag=     1.0000
  18 F= -.80734648E+03 E0= -.80734648E+03  d E =-.807346E+03  mag=     1.0000
   1 F= -.80734657E+03 E0= -.80734657E+03  d E =-.152450E-12  mag=     1.0000

       N       E                     dE             d eps       ncg     rms          rms(c)
DAV:   1    -0.807355529684E+03   -0.80736E+03   -0.67923E-01   588   0.199E+00    0.482E-01
DAV:   2    -0.807347473488E+03    0.80562E-02   -0.31863E-02   568   0.435E-01    0.264E-01
DAV:   3    -0.807346475074E+03    0.99841E-03   -0.92724E-03   592   0.262E-01    0.129E-01
DAV:   4    -0.807346566539E+03   -0.91464E-04   -0.11351E-03   544   0.107E-01
   1 F= -.80734657E+03 E0= -.80734657E+03  d E =-.152450E-12  mag=     1.0000

  free  energy   TOTEN  =      -807.34656654 eV
  energy  without entropy=     -807.34656654  energy(sigma->0) =     -807.34656654
```

It started from PET-MAD's structure, with the bonds round one or two ions bent to hold the extra charge, slightly shaken. In 20 steps F fell by 0.57 eV, E0 ended at −807.3466 eV, and the largest force ended at 0.035 eV/Å. The cell's moment is 1.00 μB. The relaxation and the second sampling of k took 16 min of wall time on 16 CPU cores.

Its atoms are H 1 to 54, Mg 55 to 72, K 73 to 75, Rb 76 to 83 and Au 84 to 91. These are the relaxed atoms nearest to the defect, and any others that moved far or hold much spin, with the moments that VASP found in their spheres.

| Atom | From the defect (Å) | Offset x, y, z (Å) | Moved (Å) | Moment (μB) |
|---|---|---|---|---|
| K75 (the defect's) | 0.00 | 0.00 0.00 0.00 |  | 0.04 |
| H28 | 2.55 | −0.71 1.99 1.43 | 0.05 | 0.00 |
| H2 | 2.64 | −0.88 1.11 −2.22 | 0.28 | 0.00 |
| H11 | 2.90 | 2.07 −1.85 0.84 | 0.13 | 0.00 |
| H37 | 2.93 | 0.73 0.09 2.83 | 0.22 | 0.00 |
| H5 | 2.93 | 2.06 1.53 −1.42 | 0.12 | 0.00 |
| H4 | 3.24 | 2.21 1.94 1.36 | 0.08 | 0.00 |
| H17 | 3.30 | −2.72 −1.69 0.82 | 0.29 | 0.00 |
| Au84 | 3.35 | 1.94 0.48 −2.70 | 0.07 | 0.01 |
| H22 | 3.36 | 0.64 3.27 −0.48 | 0.09 | 0.00 |
| Rb83 | 3.50 | −0.45 −2.40 2.51 | 0.23 | 0.01 |
| Mg62 | 3.54 | −0.76 2.93 −1.84 | 0.13 | 0.00 |
| Mg67 | 3.57 | −0.71 1.25 3.27 | 0.07 | 0.00 |
| H43 | 3.63 | −2.11 0.02 2.95 | 0.05 | 0.00 |
| Rb76 | 3.73 | −0.50 −2.59 −2.64 | 0.34 | 0.06 |
| Au85 | 3.87 | −2.80 0.55 −2.61 | 0.52 | 0.01 |
| H20 | 4.22 | −3.52 1.68 −1.61 | 0.94 | 0.00 |
| H21 | 5.21 | −2.12 3.76 −2.93 | 0.32 | 0.00 |

VASP's levels round the last filled one were these, in eV.

```
 spin component 1
 k-point     1 :       0.2300   -0.2300   -0.2920
  band No.  band energies     occupation
    123      -1.6258      1.00000
    124      -1.5332      1.00000
    125      -1.5126      1.00000
    126      -0.6993      1.00000
    127      -0.5231      1.00000
    128       1.8847      1.00000
    129       2.1653      0.00000
    130       2.2025      0.00000
    131       2.3346      0.00000
    132       2.6635      0.00000
    133       2.8770      0.00000
    134       2.9889      0.00000
 spin component 2
 k-point     1 :       0.2300   -0.2300   -0.2920
  band No.  band energies     occupation
    122      -1.7783      1.00000
    123      -1.6137      1.00000
    124      -1.5185      1.00000
    125      -1.4797      1.00000
    126      -0.6867      1.00000
    127      -0.5167      1.00000
    128       2.0953      0.00000
    129       2.2441      0.00000
    130       2.2904      0.00000
    131       2.4496      0.00000
    132       2.7313      0.00000
    133       2.9111      0.00000
```

The mean potential at the atoms differs from the perfect cell's so that −0.031 eV is added to each, and the perfect cell's highest filled level, −0.614 eV, is taken away. The shares are from VASP's projections on the atoms.

| Spin | Band | Level (eV) | Filling | Atoms spanned | Largest shares |
|---|---|---|---|---|---|
| up | 128 | 2.47 | 1.00 | 13.9 | Rb76 14%, Au87 12%, Au90 10% |
| up | 129 | 2.75 | 0.00 | 21.8 | Rb82 8%, Au84 7%, Au87 7% |
| down | 127 | 0.07 | 1.00 | 4 | Au89 46%, H35 19%, Mg71 4% |
| down | 128 | 2.68 | 0.00 | 19.6 | Rb76 10%, K75 8%, Au87 8% |

The orbital that holds the electron, or part of it, spans 13.9 atoms and lies near the conduction band's edge, so the electron has gone to the band. From this start the defect doesn't localise that carrier, so this isn't counted as a charge state of its own. The carrier is taken as free, which leaves out any weaker binding.

##### Its transition levels

Only charge +1 counts as a state of its own, so no level is found.

#### The K-on-Rb antisite, on site Rb2

##### Charge 0

VASP printed this energy after each step of the relaxation, in eV, and then these last iterations.

```
   1 F= -.79319587E+03 E0= -.79319587E+03  d E =-.574459E-22
   1 F= -.79342519E+03 E0= -.79342519E+03  d E =-.793425E+03
   2 F= -.79347474E+03 E0= -.79347474E+03  d E =-.793475E+03
   3 F= -.79354505E+03 E0= -.79354505E+03  d E =-.793545E+03
   4 F= -.79356504E+03 E0= -.79356504E+03  d E =-.793565E+03
   5 F= -.79357306E+03 E0= -.79357306E+03  d E =-.793573E+03
   6 F= -.79358380E+03 E0= -.79358380E+03  d E =-.793584E+03
   7 F= -.79358507E+03 E0= -.79358507E+03  d E =-.793585E+03
   8 F= -.79359076E+03 E0= -.79359076E+03  d E =-.793591E+03
   9 F= -.79359067E+03 E0= -.79359067E+03  d E =-.793591E+03
  10 F= -.79359388E+03 E0= -.79359388E+03  d E =-.793594E+03
  11 F= -.79359487E+03 E0= -.79359487E+03  d E =-.793595E+03
  12 F= -.79359665E+03 E0= -.79359665E+03  d E =-.793597E+03
  13 F= -.79359744E+03 E0= -.79359744E+03  d E =-.793597E+03
  14 F= -.79359809E+03 E0= -.79359809E+03  d E =-.793598E+03
  15 F= -.79359856E+03 E0= -.79359856E+03  d E =-.793599E+03
  16 F= -.79359896E+03 E0= -.79359896E+03  d E =-.793599E+03
   1 F= -.79359906E+03 E0= -.79359906E+03  d E =-.202044E-25

       N       E                     dE             d eps       ncg     rms          rms(c)
DAV:   1    -0.793604911832E+03   -0.79360E+03   -0.52244E-01   280   0.173E+00    0.408E-01
DAV:   2    -0.793599183862E+03    0.57280E-02   -0.24777E-02   280   0.361E-01    0.226E-01
DAV:   3    -0.793598993593E+03    0.19027E-03   -0.48190E-03   288   0.200E-01    0.113E-01
DAV:   4    -0.793599061683E+03   -0.68090E-04   -0.53480E-04   208   0.756E-02
   1 F= -.79359906E+03 E0= -.79359906E+03  d E =-.202044E-25

  free  energy   TOTEN  =      -793.59906168 eV
  energy  without entropy=     -793.59906168  energy(sigma->0) =     -793.59906168
```

At this charge every ion could keep its nominal one. It started from PET-MAD's structure, slightly shaken. In 18 steps F fell by 0.40 eV, E0 ended at −793.5991 eV, and the largest force ended at 0.035 eV/Å. Its electrons are even in number, and this run had no unpaired spins. The relaxation and the second sampling of k took 9 min of wall time on 16 CPU cores.

Its atoms are H 1 to 54, Mg 55 to 72, K 73 to 75, Rb 76 to 82 and Au 83 to 90. These are the relaxed atoms nearest to the defect, and any others that moved far.

| Atom | From the defect (Å) | Offset x, y, z (Å) | Moved (Å) |
|---|---|---|---|
| K74 (the defect's) | 0.00 | 0.00 0.00 0.00 | 0.03 |
| H13 | 2.66 | −0.18 2.66 0.08 | 0.09 |
| H44 | 2.67 | 1.85 0.63 −1.82 | 0.18 |
| H8 | 2.70 | −2.08 −0.89 1.48 | 0.42 |
| H11 | 2.71 | −1.81 0.63 −1.91 | 0.12 |
| H14 | 2.74 | 2.13 −0.91 1.45 | 0.17 |
| H6 | 2.82 | −1.28 −2.25 −1.11 | 0.05 |
| H2 | 3.01 | −0.39 0.79 2.88 | 0.19 |
| H9 | 3.01 | 1.64 −2.27 −1.11 | 0.08 |
| Au83 | 3.41 | 2.23 0.28 2.57 | 0.14 |
| Au84 | 3.43 | −2.30 0.37 2.51 | 0.57 |
| Au89 | 3.53 | 1.71 −0.42 −3.07 | 0.01 |
| Au86 | 3.54 | −1.59 −0.41 −3.14 | 0.07 |
| Mg66 | 3.68 | 0.17 −3.45 −1.28 | 0.04 |
| H20 | 4.89 | −3.04 1.46 3.53 | 0.79 |

VASP's levels round the last filled one were these, in eV.

```
 k-point     1 :       0.2300   -0.2300   -0.2920
  band No.  band energies     occupation
    119      -1.8382      2.00000
    120      -1.6846      2.00000
    121      -1.5284      2.00000
    122      -1.4751      2.00000
    123      -0.6504      2.00000
    124      -0.5037      2.00000
    125       1.9770      0.00000
    126       2.1821      0.00000
    127       2.2165      0.00000
    128       2.3304      0.00000
    129       2.7328      0.00000
    130       2.8746      0.00000
```

The mean potential at the atoms differs from the perfect cell's so that +0.012 eV is added to each, and the perfect cell's highest filled level, −0.614 eV, is taken away. The shares are from VASP's projections on the atoms.

| Band | Level (eV) | Filling | Atoms spanned | Largest shares |
|---|---|---|---|---|
| 124 | 0.12 | 1.00 | 3.7 | Au84 49%, H2 14%, Au83 11% |
| 125 | 2.60 | 0.00 | 14.8 | Rb76 11%, Au86 11%, Rb79 11% |

E_defect − E_perfect = −793.5991 − (−801.5057) = 7.907 eV.

With the second sampling of k the same atoms gave this.

```
   1 F= -.79345921E+03 E0= -.79345921E+03  d E =-.416721E-16
```

There the difference is −793.4592 − (−801.3666) = 7.907 eV. The error bar is √(0.001² + 0.000²), which is rounded to 0.01 eV.

Against the pure elements, with E_F = 0, E_f = 7.907 − (−5.709) + (−13.635) = −0.02 ± 0.01 eV. It becomes −0.02 − (−0.90) + (−0.80) = 0.08 eV when K-rich and −0.02 − (−0.97) + (−0.86) = 0.08 eV when K-poor.

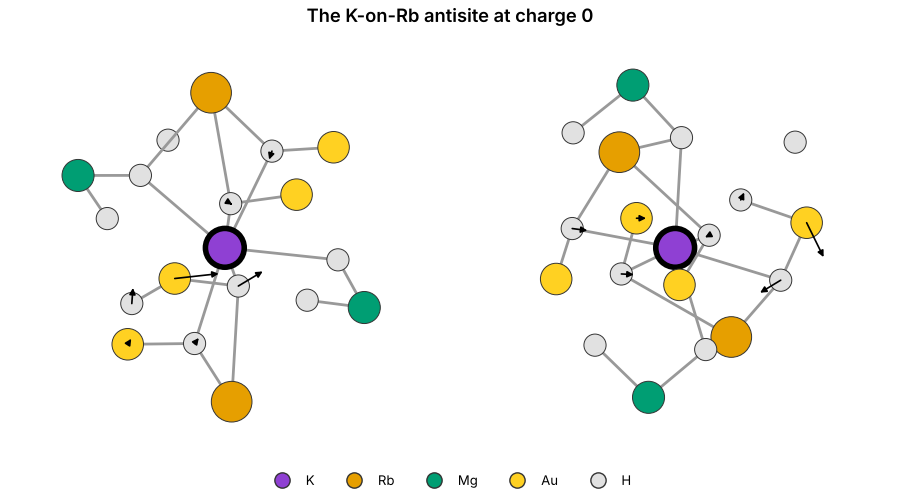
The relaxed atoms within 4.1 Å of the K-on-Rb antisite at charge 0, in two views. The defect's own atom has a thick black ring. An arrow starts at an atom's new place and shows the move that brought it there, 2 times enlarged, where that is over 0.1 Å.

##### Its transition levels

Only charge 0 counts as a state of its own, so no level is found.

#### The K-on-Mg antisite, on site Mg8

##### Charge +1

VASP printed this energy after each step of the relaxation, in eV, and then these last iterations.

```
   1 F= -.79735838E+03 E0= -.79735768E+03  d E =-.138648E-02  mag=     2.0000
   1 F= -.79929857E+03 E0= -.79929843E+03  d E =-.799299E+03  mag=     1.9934
   2 F= -.80055755E+03 E0= -.80055755E+03  d E =-.800558E+03  mag=     2.0000
   3 F= -.80102867E+03 E0= -.80102867E+03  d E =-.801029E+03  mag=     2.0000
   4 F= -.80135517E+03 E0= -.80135517E+03  d E =-.801355E+03  mag=     2.0000
   5 F= -.80146435E+03 E0= -.80146435E+03  d E =-.801464E+03  mag=     2.0000
   6 F= -.80153666E+03 E0= -.80153666E+03  d E =-.801537E+03  mag=     2.0000
   7 F= -.80165158E+03 E0= -.80165158E+03  d E =-.801652E+03  mag=     2.0000
   8 F= -.80173846E+03 E0= -.80173846E+03  d E =-.801738E+03  mag=     2.0000
   9 F= -.80169013E+03 E0= -.80169013E+03  d E =-.801690E+03  mag=     2.0000
  10 F= -.80180310E+03 E0= -.80180310E+03  d E =-.801803E+03  mag=     2.0000
  11 F= -.80180841E+03 E0= -.80180841E+03  d E =-.801808E+03  mag=     2.0000
  12 F= -.80183621E+03 E0= -.80183621E+03  d E =-.801836E+03  mag=     2.0000
  13 F= -.80183177E+03 E0= -.80183177E+03  d E =-.801832E+03  mag=     2.0000
  14 F= -.80185240E+03 E0= -.80185240E+03  d E =-.801852E+03  mag=     2.0000
  15 F= -.80185723E+03 E0= -.80185723E+03  d E =-.801857E+03  mag=     2.0000
  16 F= -.80186599E+03 E0= -.80186599E+03  d E =-.801866E+03  mag=     2.0000
  17 F= -.80186971E+03 E0= -.80186971E+03  d E =-.801870E+03  mag=     2.0000
  18 F= -.80187209E+03 E0= -.80187209E+03  d E =-.801872E+03  mag=     2.0000
  19 F= -.80187459E+03 E0= -.80187459E+03  d E =-.801875E+03  mag=     2.0000
  20 F= -.80187856E+03 E0= -.80187856E+03  d E =-.801879E+03  mag=     2.0000
  21 F= -.80188163E+03 E0= -.80188163E+03  d E =-.801882E+03  mag=     2.0000
  22 F= -.80188056E+03 E0= -.80188056E+03  d E =-.801881E+03  mag=     2.0000
  23 F= -.80188534E+03 E0= -.80188534E+03  d E =-.801885E+03  mag=     2.0000
  24 F= -.80187729E+03 E0= -.80187729E+03  d E =-.801877E+03  mag=     2.0000
  25 F= -.80188492E+03 E0= -.80188492E+03  d E =-.801885E+03  mag=     2.0000
  26 F= -.80187290E+03 E0= -.80187290E+03  d E =-.801873E+03  mag=     2.0000
  27 F= -.80185372E+03 E0= -.80185372E+03  d E =-.801854E+03  mag=     2.0000
  28 F= -.80187057E+03 E0= -.80187057E+03  d E =-.801871E+03  mag=     2.0000
   1 F= -.80187091E+03 E0= -.80187091E+03  d E =-.700105E-15  mag=     2.0000

       N       E                     dE             d eps       ncg     rms          rms(c)
DAV:   1    -0.801870911690E+03   -0.80187E+03   -0.25144E-06   304   0.420E-03    0.129E-03
DAV:   2    -0.801870911737E+03   -0.46923E-07   -0.44173E-07   280   0.173E-03    0.139E-03
DAV:   3    -0.801870911754E+03   -0.17179E-07   -0.91540E-08   280   0.786E-04
   1 F= -.80187091E+03 E0= -.80187091E+03  d E =-.700105E-15  mag=     2.0000

  free  energy   TOTEN  =      -801.87091175 eV
  energy  without entropy=     -801.87091175  energy(sigma->0) =     -801.87091175
```

It has 2 holes more than the nominal charges would give. It started from the perfect crystal's positions, with the bonds round one or two ions bent to hold the extra charge, slightly shaken. In 30 steps F fell by 4.51 eV, E0 ended at −801.8709 eV, and the largest force ended at 0.257 eV/Å. The cell's moment is 2.00 μB. The relaxation and the second sampling of k took 49 min of wall time on 16 CPU cores.

Its atoms are H 1 to 54, Mg 55 to 71, K 72 to 74, Rb 75 to 82 and Au 83 to 90. These are the relaxed atoms nearest to the defect, and any others that moved far or hold much spin, with the moments that VASP found in their spheres.

| Atom | From the defect (Å) | Offset x, y, z (Å) | Moved (Å) | Moment (μB) |
|---|---|---|---|---|
| K72 (the defect's) | 0.00 | 0.00 0.00 0.00 | 1.00 | 0.03 |
| H22 | 2.55 | 1.50 1.75 1.09 | 0.56 | 0.00 |
| H2 | 2.55 | −0.90 −1.99 −1.33 | 1.14 | 0.00 |
| H19 | 2.57 | −1.74 1.60 1.02 | 0.26 | 0.00 |
| H28 | 2.71 | −0.14 0.07 2.71 | 0.09 | 0.00 |
| H5 | 2.73 | 2.70 −0.24 −0.32 | 0.30 | 0.00 |
| H24 | 2.78 | 1.36 1.89 −1.52 | 0.33 | 0.00 |
| H21 | 2.79 | −1.68 1.53 −1.62 | 0.57 | 0.01 |
| Mg62 | 3.29 | 2.77 1.75 −0.29 | 0.23 | 0.00 |
| Au84 | 3.31 | −2.47 −1.52 −1.59 | 0.82 | 0.25 |
| Au83 | 3.39 | 2.71 −1.27 −1.59 | 0.43 | 0.01 |
| Mg61 | 3.50 | −2.99 1.79 −0.34 | 0.30 | 0.00 |
| Mg64 | 3.54 | 1.38 1.41 2.93 | 0.19 | 0.00 |
| Mg63 | 3.60 | −1.61 1.41 2.89 | 0.10 | 0.00 |
| H20 | 4.52 | −4.04 −1.07 −1.72 | 1.05 | 0.00 |
| H14 | 4.52 | 2.65 −2.41 −2.76 | 0.48 | 0.00 |
| H8 | 4.58 | −2.48 −2.42 −2.99 | 0.96 | 0.13 |
| Rb79 | 4.64 | −0.04 4.54 −0.96 | 0.57 | 0.01 |
| Rb75 | 4.65 | 0.39 −4.47 −1.22 | 0.40 | 0.00 |
| H26 | 4.78 | −2.94 3.73 −0.59 | 0.47 | 0.00 |
| H23 | 4.79 | 3.02 3.69 −0.41 | 0.49 | 0.00 |
| H17 | 5.01 | −2.58 −3.77 2.05 | 0.36 | 0.00 |
| H33 | 5.10 | 2.86 2.51 3.40 | 0.46 | 0.00 |
| Rb82 | 5.36 | −0.10 −4.21 3.31 | 0.43 | 0.01 |
| Au88 | 6.82 | 6.61 −1.14 −1.22 | 0.23 | 0.23 |
| H35 | 7.38 | −2.26 6.77 −1.87 | 0.33 | 0.13 |

VASP's levels round the last filled one were these, in eV.

```
 spin component 1
 k-point     1 :       0.2300   -0.2300   -0.2920
  band No.  band energies     occupation
    122      -1.6430      1.00000
    123      -1.6080      1.00000
    124      -1.5555      1.00000
    125      -1.4825      1.00000
    126      -0.9917      1.00000
    127      -0.8091      1.00000
    128       1.8987      0.00000
    129       2.0117      0.00000
    130       2.1783      0.00000
    131       2.2124      0.00000
    132       2.5514      0.00000
    133       2.7185      0.00000
 spin component 2
 k-point     1 :       0.2300   -0.2300   -0.2920
  band No.  band energies     occupation
    120      -1.8289      1.00000
    121      -1.7795      1.00000
    122      -1.6206      1.00000
    123      -1.5902      1.00000
    124      -1.5400      1.00000
    125      -1.4619      1.00000
    126       0.3023      0.00000
    127       0.6373      0.00000
    128       1.9412      0.00000
    129       2.0738      0.00000
    130       2.2109      0.00000
    131       2.2822      0.00000
```

The mean potential at the atoms differs from the perfect cell's so that +0.052 eV is added to each, and the perfect cell's highest filled level, −0.614 eV, is taken away. The shares are from VASP's projections on the atoms.

| Spin | Band | Level (eV) | Filling | Atoms spanned | Largest shares |
|---|---|---|---|---|---|
| up | 127 | −0.14 | 1.00 | 3.7 | Au84 48%, H8 17%, K72 4% |
| up | 128 | 2.56 | 0.00 | 17.6 | Au89 10%, Rb75 9%, Au86 9% |
| down | 125 | −0.80 | 1.00 | 22.4 | Au87 13%, Au83 9%, H37 7% |
| down | 126 | 0.97 | 0.00 | 3.5 | Au88 50%, H35 17%, Au83 3% |
| down | 127 | 1.30 | 0.00 | 3.5 | Au84 50%, H8 17%, K72 5% |

An extra carrier sits on Au88, 6.8 Å away, so this state is a polaron at a distance from the defect, and a nearer ion might bind it more strongly.

VASP's potentials at the atoms were these, in eV.

```
       1 -36.6269       2 -38.2132       3 -36.4914       4 -36.6770       5 -38.4496
       6 -36.5109       7 -36.8101       8 -38.8980       9 -36.4077      10 -36.4230
      11 -38.0629      12 -36.8393      13 -36.4423      14 -38.1200      15 -36.6902
      16 -36.3546      17 -38.1671      18 -36.8253      19 -36.5580      20 -38.2791
      21 -36.5749      22 -36.4529      23 -38.4739      24 -36.3961      25 -37.2955
      26 -38.5770      27 -37.1776      28 -36.6679      29 -38.7596      30 -36.5209
      31 -36.8486      32 -38.3344      33 -36.3418      34 -36.8187      35 -39.0138
      36 -36.3455      37 -36.2121      38 -38.0179      39 -36.7185      40 -36.5723
      41 -38.0666      42 -36.8905      43 -36.3770      44 -38.1481      45 -36.8425
      46 -37.4937      47 -38.7358      48 -37.4289      49 -37.3465      50 -38.4748
      51 -37.3896      52 -37.1858      53 -38.6413      54 -37.1269      55 -43.7942
      56 -43.8472      57 -43.7560      58 -43.7623      59 -43.6549      60 -43.6414
      61 -44.3194      62 -44.1230      63 -43.7211      64 -43.6612      65 -43.8161
      66 -43.7519      67 -43.8134      68 -43.8332      69 -44.6874      70 -45.0480
      71 -44.6270      72 -16.6552      73 -16.9979      74 -16.8775      75 -18.0232
      76 -17.2496      77 -17.2192      78 -17.4664      79 -17.7729      80 -17.2645
      81 -17.3041      82 -17.3799      83 -78.5106      84 -79.4169      85 -78.6114
      86 -78.5107      87 -78.3581      88 -79.6495      89 -78.5841      90 -78.4522
```

H35, 7.4 Å away, lies 2.2 V from the far atoms' median. So the alignment leaves out H35 and Au88.

The point-charge model gives +0.227 eV for the images. Beyond 4.80 Å the 54 remaining far atoms' potentials differ from the model's by +0.131 V, with a scatter of 0.199 V. So E_corr = 0.227 − (+1)(0.131) = +0.096 eV.

E_defect − E_perfect = −801.8709 − (−801.5057) = −0.365 eV.

With the second sampling of k the same atoms gave this.

```
   1 F= -.80174418E+03 E0= -.80174418E+03  d E =-.338918E-15  mag=     2.0000
```

There the difference is −801.7442 − (−801.3666) = −0.378 eV. The error bar is √(0.012² + 0.199² + 0.020²), which is rounded to 0.20 eV.

Against the pure elements, with E_F = 0, E_f = −0.365 + (0.096) − (−5.709) + (−4.028) + (+1)(−0.929) = 0.48 ± 0.20 eV. It becomes 0.48 − (−0.90) + (−0.84) = 0.55 eV when K-rich and 0.48 − (−0.97) + (−0.78) = 0.67 eV when K-poor.

##### Charge 0

VASP printed this energy after each step of the relaxation, in eV, and then these last iterations.

```
   1 F= -.80131219E+03 E0= -.80131219E+03  d E =-.105952E-15  mag=     1.0000
   1 F= -.80207735E+03 E0= -.80207735E+03  d E =-.802077E+03  mag=     1.0000
   2 F= -.80204164E+03 E0= -.80204164E+03  d E =-.802042E+03  mag=     1.0000
   3 F= -.80219023E+03 E0= -.80219023E+03  d E =-.802190E+03  mag=     1.0000
   4 F= -.80231197E+03 E0= -.80231197E+03  d E =-.802312E+03  mag=     1.0000
   5 F= -.80232188E+03 E0= -.80232188E+03  d E =-.802322E+03  mag=     1.0000
   6 F= -.80239429E+03 E0= -.80239429E+03  d E =-.802394E+03  mag=     1.0000
   7 F= -.80241338E+03 E0= -.80241338E+03  d E =-.802413E+03  mag=     1.0000
   8 F= -.80246371E+03 E0= -.80246371E+03  d E =-.802464E+03  mag=     1.0000
   9 F= -.80248046E+03 E0= -.80248046E+03  d E =-.802480E+03  mag=     1.0000
  10 F= -.80251601E+03 E0= -.80251601E+03  d E =-.802516E+03  mag=     1.0000
  11 F= -.80251987E+03 E0= -.80251987E+03  d E =-.802520E+03  mag=     1.0000
  12 F= -.80253776E+03 E0= -.80253776E+03  d E =-.802538E+03  mag=     1.0000
  13 F= -.80253838E+03 E0= -.80253838E+03  d E =-.802538E+03  mag=     1.0000
  14 F= -.80254754E+03 E0= -.80254754E+03  d E =-.802548E+03  mag=     1.0000
  15 F= -.80254711E+03 E0= -.80254711E+03  d E =-.802547E+03  mag=     1.0000
  16 F= -.80255376E+03 E0= -.80255376E+03  d E =-.802554E+03  mag=     1.0000
  17 F= -.80255442E+03 E0= -.80255442E+03  d E =-.802554E+03  mag=     1.0000
  18 F= -.80255646E+03 E0= -.80255646E+03  d E =-.802556E+03  mag=     1.0000
   1 F= -.80255689E+03 E0= -.80255689E+03  d E =-.322600E-14  mag=     1.0000

       N       E                     dE             d eps       ncg     rms          rms(c)
...
DAV:   2    -0.802570160531E+03    0.10147E+00   -0.40571E-01   592   0.146E+00    0.840E-01
DAV:   3    -0.802559391955E+03    0.10769E-01   -0.80143E-02   592   0.849E-01    0.443E-01
DAV:   4    -0.802558133842E+03    0.12581E-02   -0.14742E-02   624   0.450E-01    0.202E-01
DAV:   5    -0.802557316122E+03    0.81772E-03   -0.23462E-03   632   0.183E-01    0.753E-02
DAV:   6    -0.802557039991E+03    0.27613E-03   -0.54743E-04   464   0.118E-01    0.426E-02
DAV:   7    -0.802556888007E+03    0.15198E-03   -0.29881E-04   376   0.108E-01
   1 F= -.80255689E+03 E0= -.80255689E+03  d E =-.322600E-14  mag=     1.0000

  free  energy   TOTEN  =      -802.55688801 eV
  energy  without entropy=     -802.55688801  energy(sigma->0) =     -802.55688801
```

It has 1 hole more than the nominal charges would give. It started from PET-MAD's structure, with the bonds round one or two ions bent to hold the extra charge, slightly shaken. In 20 steps F fell by 1.24 eV, E0 ended at −802.5569 eV, and the largest force ended at 0.083 eV/Å. The cell's moment is 1.00 μB. The relaxation and the second sampling of k took 17 min of wall time on 16 CPU cores.

Its atoms are H 1 to 54, Mg 55 to 71, K 72 to 74, Rb 75 to 82 and Au 83 to 90. These are the relaxed atoms nearest to the defect, and any others that moved far or hold much spin, with the moments that VASP found in their spheres.

| Atom | From the defect (Å) | Offset x, y, z (Å) | Moved (Å) | Moment (μB) |
|---|---|---|---|---|
| K72 (the defect's) | 0.00 | 0.00 0.00 0.00 | 0.88 | 0.01 |
| H22 | 2.54 | 1.60 1.58 1.19 | 0.41 | 0.00 |
| H19 | 2.55 | −1.58 1.61 1.19 | 0.29 | 0.00 |
| H2 | 2.65 | −1.27 −2.08 −1.04 | 1.53 | 0.10 |
| H24 | 2.71 | 1.50 1.76 −1.40 | 0.23 | 0.00 |
| H5 | 2.73 | 2.69 −0.44 −0.06 | 0.05 | 0.00 |
| H21 | 2.76 | −1.48 1.85 −1.41 | 0.25 | 0.00 |
| H20 | 2.81 | −2.79 −0.35 −0.19 | 0.91 | 0.00 |
| H28 | 2.83 | 0.00 −0.06 2.83 | 0.02 | 0.00 |
| Au83 | 3.31 | 2.61 −1.60 −1.23 | 0.03 | 0.00 |
| Mg62 | 3.33 | 2.89 1.65 −0.15 | 0.16 | 0.00 |
| Mg61 | 3.35 | −2.86 1.73 −0.16 | 0.29 | 0.00 |
| Au84 | 3.39 | −2.71 −1.31 −1.55 | 1.12 | 0.24 |
| Mg63 | 3.62 | −1.47 1.32 3.03 | 0.09 | 0.00 |
| H8 | 4.54 | −2.70 −2.25 −2.88 | 1.25 | 0.02 |
| Rb79 | 4.62 | −0.14 4.56 −0.75 | 0.44 | 0.00 |
| Rb75 | 4.85 | 0.26 −4.74 −0.98 | 0.32 | 0.01 |
| Rb77 | 5.02 | −4.38 −1.96 1.49 | 0.34 | 0.00 |
| H33 | 5.14 | 2.99 2.44 3.40 | 0.30 | 0.00 |
| Rb82 | 5.18 | 0.11 −4.13 3.12 | 0.74 | 0.01 |
| H17 | 5.19 | −2.54 −3.92 2.27 | 0.43 | 0.00 |
| H32 | 5.85 | −5.84 −0.36 −0.22 | 0.31 | 0.00 |
| Au87 | 6.06 | −5.71 −1.30 −1.57 | 0.61 | 0.07 |
| H41 | 6.79 | −5.71 −2.40 −2.78 | 0.74 | 0.00 |

VASP's levels round the last filled one were these, in eV.

```
 spin component 1
 k-point     1 :       0.2300   -0.2300   -0.2920
  band No.  band energies     occupation
    122      -1.7481      1.00000
    123      -1.6451      1.00000
    124      -1.6000      1.00000
    125      -1.5136      1.00000
    126      -0.6403      1.00000
    127      -0.3052      1.00000
    128       1.9335      0.00000
    129       2.1008      0.00000
    130       2.2117      0.00000
    131       2.2906      0.00000
    132       2.5678      0.00000
    133       2.7264      0.00000
 spin component 2
 k-point     1 :       0.2300   -0.2300   -0.2920
  band No.  band energies     occupation
    121      -1.7985      1.00000
    122      -1.7179      1.00000
    123      -1.6393      1.00000
    124      -1.5878      1.00000
    125      -1.5105      1.00000
    126      -0.6229      1.00000
    127       0.6101      0.00000
    128       1.9562      0.00000
    129       2.1373      0.00000
    130       2.2233      0.00000
    131       2.3324      0.00000
    132       2.6183      0.00000
```

The mean potential at the atoms differs from the perfect cell's so that +0.021 eV is added to each, and the perfect cell's highest filled level, −0.614 eV, is taken away. The shares are from VASP's projections on the atoms.

| Spin | Band | Level (eV) | Filling | Atoms spanned | Largest shares |
|---|---|---|---|---|---|
| up | 127 | 0.33 | 1.00 | 4.3 | Au84 42%, Au87 20%, H2 12% |
| up | 128 | 2.57 | 0.00 | 15 | Rb75 13%, Au86 12%, Au89 10% |
| down | 126 | 0.01 | 1.00 | 3.5 | Au88 49%, H35 20%, K73 4% |
| down | 127 | 1.25 | 0.00 | 4.1 | Au84 45%, Au87 15%, H2 13% |

E_defect − E_perfect = −802.5569 − (−801.5057) = −1.051 eV.

With the second sampling of k the same atoms gave this.

```
   1 F= -.80244350E+03 E0= -.80244350E+03  d E =-.356352E-13  mag=     1.0000
```

There the difference is −802.4435 − (−801.3666) = −1.077 eV. The error bar is √(0.026² + 0.003²), which is rounded to 0.03 eV.

Against the pure elements, with E_F = 0, E_f = −1.051 − (−5.709) + (−4.028) = 0.63 ± 0.03 eV. It becomes 0.63 − (−0.90) + (−0.84) = 0.69 eV when K-rich and 0.63 − (−0.97) + (−0.78) = 0.82 eV when K-poor.

##### Charge 0, another start, from the atoms of charge −1

VASP printed this energy after each step of the relaxation, in eV, and then these last iterations.

```
   1 F= -.80156116E+03 E0= -.80156083E+03  d E =-.666641E-03  mag=     1.0000
   1 F= -.80184564E+03 E0= -.80184564E+03  d E =-.801846E+03  mag=     1.0000
   2 F= -.80187995E+03 E0= -.80187995E+03  d E =-.801880E+03  mag=     1.0000
   3 F= -.80197646E+03 E0= -.80197646E+03  d E =-.801976E+03  mag=     1.0000
   4 F= -.80191056E+03 E0= -.80191056E+03  d E =-.801911E+03  mag=     1.0000
   5 F= -.80204589E+03 E0= -.80204589E+03  d E =-.802046E+03  mag=     1.0000
   6 F= -.80204413E+03 E0= -.80204413E+03  d E =-.802044E+03  mag=     1.0000
   7 F= -.80207888E+03 E0= -.80207888E+03  d E =-.802079E+03  mag=     1.0000
   8 F= -.80207952E+03 E0= -.80207952E+03  d E =-.802080E+03  mag=     1.0000
   9 F= -.80209870E+03 E0= -.80209870E+03  d E =-.802099E+03  mag=     1.0000
  10 F= -.80210361E+03 E0= -.80210361E+03  d E =-.802104E+03  mag=     1.0000
  11 F= -.80211024E+03 E0= -.80211024E+03  d E =-.802110E+03  mag=     1.0000
  12 F= -.80211097E+03 E0= -.80211097E+03  d E =-.802111E+03  mag=     1.0000
  13 F= -.80211659E+03 E0= -.80211659E+03  d E =-.802117E+03  mag=     1.0000
  14 F= -.80211745E+03 E0= -.80211745E+03  d E =-.802117E+03  mag=     1.0000
  15 F= -.80212150E+03 E0= -.80212150E+03  d E =-.802122E+03  mag=     1.0000
  16 F= -.80212290E+03 E0= -.80212290E+03  d E =-.802123E+03  mag=     1.0000
  17 F= -.80212721E+03 E0= -.80212721E+03  d E =-.802127E+03  mag=     1.0000
  18 F= -.80212879E+03 E0= -.80212879E+03  d E =-.802129E+03  mag=     1.0000
  19 F= -.80213131E+03 E0= -.80213131E+03  d E =-.802131E+03  mag=     1.0000
  20 F= -.80213153E+03 E0= -.80213153E+03  d E =-.802132E+03  mag=     1.0000
  21 F= -.80213325E+03 E0= -.80213325E+03  d E =-.802133E+03  mag=     1.0000
  22 F= -.80213448E+03 E0= -.80213448E+03  d E =-.802134E+03  mag=     1.0000
  23 F= -.80213562E+03 E0= -.80213562E+03  d E =-.802136E+03  mag=     1.0000
  24 F= -.80213634E+03 E0= -.80213634E+03  d E =-.802136E+03  mag=     1.0000
   1 F= -.80213795E+03 E0= -.80213795E+03  d E =-.175270E-11  mag=     1.0000

       N       E                     dE             d eps       ncg     rms          rms(c)
DAV:   1    -0.802177372340E+03   -0.80218E+03   -0.33582E+00   592   0.442E+00    0.106E+00
DAV:   2    -0.802140837980E+03    0.36534E-01   -0.14726E-01   568   0.877E-01    0.586E-01
DAV:   3    -0.802137680770E+03    0.31572E-02   -0.32128E-02   592   0.522E-01    0.289E-01
DAV:   4    -0.802137995975E+03   -0.31520E-03   -0.42397E-03   624   0.197E-01    0.122E-01
DAV:   5    -0.802137948767E+03    0.47208E-04   -0.41608E-04   408   0.690E-02
   1 F= -.80213795E+03 E0= -.80213795E+03  d E =-.175270E-11  mag=     1.0000

  free  energy   TOTEN  =      -802.13794877 eV
  energy  without entropy=     -802.13794877  energy(sigma->0) =     -802.13794877
```

It has 1 hole more than the nominal charges would give. It started from an earlier relaxed structure of charge −1, whose atoms had ended in other places. In 26 steps F fell by 0.58 eV, E0 ended at −802.1380 eV, and the largest force ended at 0.036 eV/Å. The cell's moment is 1.00 μB. The relaxation and the second sampling of k took 23 min of wall time on 16 CPU cores.

Its atoms are H 1 to 54, Mg 55 to 71, K 72 to 74, Rb 75 to 82 and Au 83 to 90. These are the relaxed atoms nearest to the defect, and any others that moved far or hold much spin, with the moments that VASP found in their spheres.

| Atom | From the defect (Å) | Offset x, y, z (Å) | Moved (Å) | Moment (μB) |
|---|---|---|---|---|
| K72 (the defect's) | 0.00 | 0.00 0.00 0.00 | 1.00 | 0.03 |
| H19 | 2.51 | −1.79 1.43 1.03 | 0.31 | 0.00 |
| H22 | 2.53 | 1.51 1.69 1.13 | 0.52 | 0.00 |
| H2 | 2.59 | −0.88 −2.11 −1.22 | 1.21 | 0.00 |
| H24 | 2.67 | 1.37 1.72 −1.52 | 0.21 | 0.00 |
| H5 | 2.70 | 2.67 −0.37 −0.18 | 0.17 | 0.00 |
| H28 | 2.72 | −0.14 0.02 2.72 | 0.03 | 0.00 |
| H21 | 2.76 | −1.72 1.41 −1.63 | 0.71 | 0.01 |
| Au84 | 3.25 | −2.43 −1.56 −1.50 | 0.79 | 0.25 |
| Mg62 | 3.26 | 2.75 1.74 −0.26 | 0.20 | 0.00 |
| Au83 | 3.28 | 2.57 −1.54 −1.34 | 0.15 | 0.00 |
| Mg61 | 3.46 | −3.01 1.67 −0.33 | 0.17 | 0.00 |
| Mg64 | 3.53 | 1.37 1.37 2.96 | 0.15 | 0.00 |
| Mg63 | 3.58 | −1.62 1.36 2.89 | 0.06 | 0.00 |
| H20 | 4.41 | −3.97 −1.02 −1.62 | 0.95 | 0.00 |
| H8 | 4.55 | −2.51 −2.41 −2.94 | 0.96 | 0.13 |
| H26 | 4.70 | −2.98 3.61 −0.45 | 0.33 | 0.00 |
| Rb75 | 4.81 | 0.18 −4.70 −1.00 | 0.36 | 0.00 |
| H17 | 5.06 | −2.61 −3.78 2.12 | 0.36 | 0.00 |
| H33 | 5.07 | 2.84 2.47 3.40 | 0.43 | 0.00 |
| Rb82 | 5.34 | −0.10 −4.19 3.31 | 0.46 | 0.01 |

VASP's levels round the last filled one were these, in eV.

```
 spin component 1
 k-point     1 :       0.2300   -0.2300   -0.2920
  band No.  band energies     occupation
    122      -1.6832      1.00000
    123      -1.6225      1.00000
    124      -1.5792      1.00000
    125      -1.4963      1.00000
    126      -0.9539      1.00000
    127      -0.6173      1.00000
    128       1.9095      0.00000
    129       2.0362      0.00000
    130       2.1893      0.00000
    131       2.3076      0.00000
    132       2.5887      0.00000
    133       2.7781      0.00000
 spin component 2
 k-point     1 :       0.2300   -0.2300   -0.2920
  band No.  band energies     occupation
    121      -1.8030      1.00000
    122      -1.6708      1.00000
    123      -1.6028      1.00000
    124      -1.5732      1.00000
    125      -1.4742      1.00000
    126      -0.6218      1.00000
    127       0.4734      0.00000
    128       1.9205      0.00000
    129       2.0663      0.00000
    130       2.2001      0.00000
    131       2.3261      0.00000
    132       2.6474      0.00000
```

The mean potential at the atoms differs from the perfect cell's so that +0.032 eV is added to each, and the perfect cell's highest filled level, −0.614 eV, is taken away. The shares are from VASP's projections on the atoms.

| Spin | Band | Level (eV) | Filling | Atoms spanned | Largest shares |
|---|---|---|---|---|---|
| up | 127 | 0.03 | 1.00 | 3.8 | Au88 47%, H35 19%, K73 4% |
| up | 128 | 2.56 | 0.00 | 15.8 | Rb75 11%, Au89 11%, Rb79 10% |
| down | 126 | 0.02 | 1.00 | 3.7 | Au88 47%, H35 20%, K73 4% |
| down | 127 | 1.12 | 0.00 | 3.2 | Au84 52%, H8 17%, K72 6% |
| down | 128 | 2.57 | 0.00 | 15.1 | Rb79 11%, Au89 11%, Au86 11% |

E_defect − E_perfect = −802.1380 − (−801.5057) = −0.632 eV.

With the second sampling of k the same atoms gave this.

```
   1 F= -.80199491E+03 E0= -.80199491E+03  d E =-.288416E-22  mag=     1.0000
```

There the difference is −801.9949 − (−801.3666) = −0.628 eV. The error bar is √(0.004² + 0.001²), which is rounded to 0.01 eV.

Against the pure elements, with E_F = 0, E_f = −0.632 − (−5.709) + (−4.028) = 1.05 ± 0.01 eV. It becomes 1.05 − (−0.90) + (−0.84) = 1.11 eV when K-rich and 1.05 − (−0.97) + (−0.78) = 1.24 eV when K-poor. The first start shown for this charge has a formation energy lower by 0.419 eV, and that one counts.

##### Charge −1, from the atoms of charge 0

VASP printed this energy after each step of the relaxation, in eV, and then these last iterations.

```
   1 F= -.80178279E+03 E0= -.80178279E+03  d E =-.837479E-16
   1 F= -.80204072E+03 E0= -.80204072E+03  d E =-.802041E+03
   2 F= -.80206559E+03 E0= -.80206559E+03  d E =-.802066E+03
   3 F= -.80208895E+03 E0= -.80208895E+03  d E =-.802089E+03
   4 F= -.80210447E+03 E0= -.80210447E+03  d E =-.802104E+03
   5 F= -.80211884E+03 E0= -.80211884E+03  d E =-.802119E+03
   6 F= -.80212540E+03 E0= -.80212540E+03  d E =-.802125E+03
   7 F= -.80213062E+03 E0= -.80213062E+03  d E =-.802131E+03
   8 F= -.80213444E+03 E0= -.80213444E+03  d E =-.802134E+03
   9 F= -.80213592E+03 E0= -.80213592E+03  d E =-.802136E+03
  10 F= -.80213724E+03 E0= -.80213724E+03  d E =-.802137E+03
  11 F= -.80213791E+03 E0= -.80213791E+03  d E =-.802138E+03
  12 F= -.80213848E+03 E0= -.80213848E+03  d E =-.802138E+03
   1 F= -.80213885E+03 E0= -.80213885E+03  d E =-.430553E-24

       N       E                     dE             d eps       ncg     rms          rms(c)
DAV:   1    -0.802152514097E+03   -0.80215E+03   -0.70789E-01   296   0.207E+00    0.519E-01
DAV:   2    -0.802140452731E+03    0.12061E-01   -0.46431E-02   292   0.511E-01    0.279E-01
DAV:   3    -0.802138829929E+03    0.16228E-02   -0.11743E-02   296   0.345E-01    0.151E-01
DAV:   4    -0.802138867480E+03   -0.37551E-04   -0.18525E-03   296   0.133E-01    0.713E-02
DAV:   5    -0.802138845697E+03    0.21783E-04   -0.23736E-04   192   0.565E-02
   1 F= -.80213885E+03 E0= -.80213885E+03  d E =-.430553E-24

  free  energy   TOTEN  =      -802.13884570 eV
  energy  without entropy=     -802.13884570  energy(sigma->0) =     -802.13884570
```

At this charge every ion could keep its nominal one. It started from an earlier relaxed structure of charge 0, whose atoms had ended in other places. In 14 steps F fell by 0.36 eV, E0 ended at −802.1389 eV, and the largest force ended at 0.038 eV/Å. Its electrons are even in number, and this run had no unpaired spins. The relaxation and the second sampling of k took 9 min of wall time on 16 CPU cores.

Its atoms are H 1 to 54, Mg 55 to 71, K 72 to 74, Rb 75 to 82 and Au 83 to 90. These are the relaxed atoms nearest to the defect, and any others that moved far.

| Atom | From the defect (Å) | Offset x, y, z (Å) | Moved (Å) |
|---|---|---|---|
| K72 (the defect's) | 0.00 | 0.00 0.00 0.00 | 0.98 |
| H22 | 2.57 | 1.56 1.70 1.12 | 0.44 |
| H19 | 2.59 | −1.59 1.74 1.08 | 0.26 |
| H2 | 2.62 | −1.05 −2.23 −0.89 | 1.48 |
| H5 | 2.72 | 2.70 −0.33 −0.15 | 0.11 |
| H20 | 2.72 | −2.70 −0.31 −0.13 | 1.08 |
| H28 | 2.76 | −0.04 0.12 2.75 | 0.10 |
| H24 | 2.79 | 1.47 1.84 −1.49 | 0.25 |
| H21 | 2.89 | −1.51 1.92 −1.54 | 0.26 |
| Au84 | 3.25 | −2.58 −1.29 −1.48 | 0.92 |
| Au83 | 3.30 | 2.62 −1.50 −1.32 | 0.08 |
| Mg61 | 3.34 | −2.89 1.65 −0.30 | 0.12 |
| Mg62 | 3.35 | 2.84 1.76 −0.23 | 0.19 |
| Mg63 | 3.61 | −1.51 1.46 2.93 | 0.10 |
| H8 | 4.51 | −2.74 −2.07 −2.92 | 1.26 |
| Rb79 | 4.65 | −0.22 4.58 −0.81 | 0.50 |
| Rb75 | 4.81 | 0.22 −4.71 −0.95 | 0.35 |
| Rb82 | 5.13 | 0.04 −4.04 3.17 | 0.64 |
| H17 | 5.24 | −2.62 −3.93 2.27 | 0.45 |
| Au87 | 6.19 | −5.84 −1.34 −1.55 | 0.45 |
| H41 | 6.94 | −5.89 −2.46 −2.73 | 0.52 |

VASP's levels round the last filled one were these, in eV.

```
 k-point     1 :       0.2300   -0.2300   -0.2920
  band No.  band energies     occupation
    122      -1.7936      2.00000
    123      -1.7134      2.00000
    124      -1.6049      2.00000
    125      -1.5366      2.00000
    126      -0.7395      2.00000
    127       0.2600      2.00000
    128       1.9466      0.00000
    129       2.1597      0.00000
    130       2.2416      0.00000
    131       2.3150      0.00000
    132       2.6486      0.00000
    133       2.7459      0.00000
```

The mean potential at the atoms differs from the perfect cell's so that +0.028 eV is added to each, and the perfect cell's highest filled level, −0.614 eV, is taken away. The shares are from VASP's projections on the atoms.

| Band | Level (eV) | Filling | Atoms spanned | Largest shares |
|---|---|---|---|---|
| 127 | 0.90 | 1.00 | 3.6 | Au84 49%, H2 16%, Au87 10% |
| 128 | 2.59 | 0.00 | 16.9 | Au86 10%, Au89 10%, Rb79 9% |

VASP's potentials at the atoms were these, in eV.

```
       1 -36.8723       2 -36.2464       3 -36.6547       4 -36.8202       5 -38.3556
       6 -36.7209       7 -37.0060       8 -37.6162       9 -36.5411      10 -36.6783
      11 -38.1987      12 -37.0403      13 -36.6048      14 -38.2716      15 -36.8636
      16 -36.4845      17 -38.0322      18 -36.9737      19 -36.5118      20 -38.0757
      21 -36.5753      22 -36.6127      23 -38.4945      24 -36.5789      25 -37.2940
      26 -38.4011      27 -37.2445      28 -36.8290      29 -38.3204      30 -36.6270
      31 -37.0336      32 -38.2705      33 -36.5179      34 -36.9915      35 -36.9059
      36 -36.5187      37 -36.3850      38 -38.0609      39 -36.9036      40 -36.7609
      41 -37.9041      42 -37.0850      43 -36.6003      44 -38.0737      45 -37.0382
      46 -37.2698      47 -38.2387      48 -37.2688      49 -37.4865      50 -38.5844
      51 -37.4587      52 -37.2732      53 -38.3334      54 -37.2527      55 -43.9555
      56 -44.0490      57 -43.8839      58 -43.9341      59 -43.7951      60 -43.8408
      61 -44.1953      62 -44.3341      63 -43.8768      64 -43.8242      65 -43.9806
      66 -43.9431      67 -44.0115      68 -44.0826      69 -44.5729      70 -44.7951
      71 -44.6378      72 -16.6029      73 -17.0604      74 -16.8808      75 -17.8877
      76 -17.3902      77 -17.2817      78 -17.6798      79 -17.9109      80 -17.3111
      81 -17.4647      82 -17.3532      83 -78.5951      84 -78.1855      85 -78.3916
      86 -78.6230      87 -78.1692      88 -78.8428      89 -78.4835      90 -78.5057
```

The point-charge model gives +0.227 eV for the images. Beyond 4.80 Å the 58 far atoms' potentials differ from the model's by +0.022 V, with a scatter of 0.093 V. So E_corr = 0.227 − (−1)(0.022) = +0.249 eV.

E_defect − E_perfect = −802.1389 − (−801.5057) = −0.633 eV.

With the second sampling of k the same atoms gave this.

```
   1 F= -.80202342E+03 E0= -.80202342E+03  d E =-.155365E-21
```

There the difference is −802.0234 − (−801.3666) = −0.657 eV. The error bar is √(0.024² + 0.093² + 0.000²), which is rounded to 0.10 eV.

Against the pure elements, with E_F = 0, E_f = −0.633 + (0.249) − (−5.709) + (−4.028) + (−1)(−0.929) = 2.23 ± 0.10 eV. It becomes 2.23 − (−0.90) + (−0.84) = 2.29 eV when K-rich and 2.23 − (−0.97) + (−0.78) = 2.42 eV when K-poor.

##### Charge −1, another start

VASP printed this energy after each step of the relaxation, in eV, and then these last iterations.

```
   1 F= -.79870361E+03 E0= -.79870361E+03  d E =-.198203E-18
   1 F= -.80061075E+03 E0= -.80061075E+03  d E =-.800611E+03
   2 F= -.80129515E+03 E0= -.80129515E+03  d E =-.801295E+03
   3 F= -.80169491E+03 E0= -.80169491E+03  d E =-.801695E+03
   4 F= -.80164199E+03 E0= -.80164199E+03  d E =-.801642E+03
   5 F= -.80184164E+03 E0= -.80184164E+03  d E =-.801842E+03
   6 F= -.80189506E+03 E0= -.80189506E+03  d E =-.801895E+03
   7 F= -.80193615E+03 E0= -.80193615E+03  d E =-.801936E+03
   8 F= -.80196161E+03 E0= -.80196161E+03  d E =-.801962E+03
   9 F= -.80197869E+03 E0= -.80197869E+03  d E =-.801979E+03
  10 F= -.80199253E+03 E0= -.80199253E+03  d E =-.801993E+03
  11 F= -.80200586E+03 E0= -.80200586E+03  d E =-.802006E+03
  12 F= -.80201133E+03 E0= -.80201133E+03  d E =-.802011E+03
  13 F= -.80201406E+03 E0= -.80201406E+03  d E =-.802014E+03
  14 F= -.80202093E+03 E0= -.80202093E+03  d E =-.802021E+03
  15 F= -.80202096E+03 E0= -.80202096E+03  d E =-.802021E+03
  16 F= -.80202480E+03 E0= -.80202480E+03  d E =-.802025E+03
  17 F= -.80202477E+03 E0= -.80202477E+03  d E =-.802025E+03
  18 F= -.80202826E+03 E0= -.80202826E+03  d E =-.802028E+03
  19 F= -.80202881E+03 E0= -.80202881E+03  d E =-.802029E+03
   1 F= -.80203070E+03 E0= -.80203070E+03  d E =-.327313E-15

       N       E                     dE             d eps       ncg     rms          rms(c)
DAV:   1    -0.802061638411E+03   -0.80206E+03   -0.24789E+00   296   0.385E+00    0.936E-01
DAV:   2    -0.802034344778E+03    0.27294E-01   -0.11922E-01   296   0.855E-01    0.514E-01
DAV:   3    -0.802030676386E+03    0.36684E-02   -0.30614E-02   296   0.598E-01    0.266E-01
DAV:   4    -0.802030816789E+03   -0.14040E-03   -0.51407E-03   312   0.212E-01    0.121E-01
DAV:   5    -0.802030701153E+03    0.11564E-03   -0.44654E-04   208   0.713E-02
   1 F= -.80203070E+03 E0= -.80203070E+03  d E =-.327313E-15

  free  energy   TOTEN  =      -802.03070115 eV
  energy  without entropy=     -802.03070115  energy(sigma->0) =     -802.03070115
```

At this charge every ion could keep its nominal one. It started from the perfect crystal's positions, slightly shaken. In 21 steps F fell by 3.33 eV, E0 ended at −802.0307 eV, and the largest force ended at 0.061 eV/Å. Its electrons are even in number, and this run had no unpaired spins. The relaxation and the second sampling of k took 21 min of wall time on 16 CPU cores.

Its atoms are H 1 to 54, Mg 55 to 71, K 72 to 74, Rb 75 to 82 and Au 83 to 90. These are the relaxed atoms nearest to the defect, and any others that moved far.

| Atom | From the defect (Å) | Offset x, y, z (Å) | Moved (Å) |
|---|---|---|---|
| K72 (the defect's) | 0.00 | 0.00 0.00 0.00 | 0.88 |
| H22 | 2.50 | 1.48 1.66 1.15 | 0.58 |
| H2 | 2.52 | −1.13 −2.15 −0.65 | 1.28 |
| H19 | 2.53 | −1.81 1.42 1.04 | 0.25 |
| H24 | 2.67 | 1.35 1.77 −1.48 | 0.34 |
| H5 | 2.68 | 2.64 −0.39 −0.22 | 0.26 |
| H28 | 2.74 | −0.15 −0.02 2.74 | 0.13 |
| H21 | 2.88 | −1.66 1.76 −1.56 | 0.25 |
| Au84 | 3.22 | −2.51 −1.50 −1.36 | 0.68 |
| Mg62 | 3.24 | 2.74 1.72 −0.22 | 0.31 |
| Mg61 | 3.28 | −3.03 1.18 −0.41 | 0.22 |
| Au83 | 3.28 | 2.52 −1.59 −1.36 | 0.16 |
| Mg64 | 3.53 | 1.34 1.33 2.98 | 0.19 |
| Mg63 | 3.58 | −1.65 1.30 2.89 | 0.06 |
| H20 | 4.19 | −3.85 −0.58 −1.56 | 0.65 |
| H23 | 4.57 | 2.69 3.68 −0.37 | 0.33 |
| H8 | 4.58 | −2.51 −2.66 −2.75 | 0.79 |
| Rb79 | 4.63 | −0.42 4.52 −0.87 | 0.39 |
| H33 | 5.02 | 2.84 2.42 3.36 | 0.35 |

VASP's levels round the last filled one were these, in eV.

```
 k-point     1 :       0.2300   -0.2300   -0.2920
  band No.  band energies     occupation
    122      -1.7109      2.00000
    123      -1.6054      2.00000
    124      -1.5640      2.00000
    125      -1.4645      2.00000
    126      -0.7371      2.00000
    127      -0.1448      2.00000
    128       1.9359      0.00000
    129       2.1097      0.00000
    130       2.1834      0.00000
    131       2.3061      0.00000
    132       2.5947      0.00000
    133       2.8109      0.00000
```

The mean potential at the atoms differs from the perfect cell's so that +0.020 eV is added to each, and the perfect cell's highest filled level, −0.614 eV, is taken away. The shares are from VASP's projections on the atoms.

| Band | Level (eV) | Filling | Atoms spanned | Largest shares |
|---|---|---|---|---|
| 127 | 0.49 | 1.00 | 3.6 | Au84 48%, H8 20%, K72 5% |
| 128 | 2.57 | 0.00 | 17.6 | Rb79 11%, Rb75 8%, Au89 8% |

VASP's potentials at the atoms were these, in eV.

```
       1 -36.8136       2 -37.4812       3 -36.6655       4 -36.8270       5 -38.3238
       6 -36.7028       7 -37.0056       8 -36.4140       9 -36.5610      10 -36.6558
      11 -38.1045      12 -36.9960      13 -36.6232      14 -38.3308      15 -36.8729
      16 -36.4959      17 -38.0624      18 -36.9903      19 -36.4299      20 -37.9286
      21 -36.5121      22 -36.6495      23 -38.5810      24 -36.5953      25 -37.2783
      26 -38.0484      27 -37.2721      28 -36.8277      29 -38.3637      30 -36.6250
      31 -36.9673      32 -38.2793      33 -36.5400      34 -36.9995      35 -36.9198
      36 -36.5093      37 -36.4182      38 -38.1475      39 -36.9148      40 -36.7379
      41 -38.0698      42 -36.9936      43 -36.5204      44 -37.9228      45 -37.0378
      46 -37.2796      47 -38.2579      48 -37.2350      49 -37.4193      50 -38.4838
      51 -37.4373      52 -37.2800      53 -38.3589      54 -37.1270      55 -43.9206
      56 -44.0110      57 -43.8984      58 -43.9232      59 -43.7851      60 -43.8486
      61 -44.1646      62 -44.3490      63 -43.8597      64 -43.8293      65 -43.9740
      66 -43.9241      67 -43.9656      68 -44.0394      69 -44.5505      70 -44.7603
      71 -44.6742      72 -16.5096      73 -17.0337      74 -16.8153      75 -18.0009
      76 -17.4381      77 -17.2570      78 -17.6766      79 -17.8953      80 -17.3485
      81 -17.5289      82 -17.3605      83 -78.6254      84 -78.3809      85 -78.4405
      86 -78.5224      87 -78.3475      88 -78.8292      89 -78.3572      90 -78.5629
```

The point-charge model gives +0.227 eV for the images. Beyond 4.80 Å the 57 far atoms' potentials differ from the model's by +0.009 V, with a scatter of 0.072 V. So E_corr = 0.227 − (−1)(0.009) = +0.235 eV.

E_defect − E_perfect = −802.0307 − (−801.5057) = −0.525 eV.

With the second sampling of k the same atoms gave this.

```
   1 F= -.80190864E+03 E0= -.80190864E+03  d E =-.275745E-12
```

There the difference is −801.9086 − (−801.3666) = −0.542 eV. The error bar is √(0.017² + 0.072² + 0.002²), which is rounded to 0.08 eV.

Against the pure elements, with E_F = 0, E_f = −0.525 + (0.235) − (−5.709) + (−4.028) + (−1)(−0.929) = 2.32 ± 0.08 eV. It becomes 2.32 − (−0.90) + (−0.84) = 2.38 eV when K-rich and 2.32 − (−0.97) + (−0.78) = 2.51 eV when K-poor. The first start shown for this charge has a formation energy lower by 0.095 eV, and that one counts.

##### Its transition levels

Its lowest states cross where E_F = (0.63 − (0.48))/1 = 0.15 eV, from +1 to 0 and E_F = (2.23 − (0.63))/1 = 1.60 eV, from 0 to −1.

#### The K-on-Au antisite, on site Au2

##### Charge 0

VASP printed this energy after each step of the relaxation, in eV, and then these last iterations.

```
   1 F= -.75631575E+03 E0= -.75631575E+03  d E =-.540829E-11
   1 F= -.75651755E+03 E0= -.75651755E+03  d E =-.756518E+03
   2 F= -.75658651E+03 E0= -.75658651E+03  d E =-.756587E+03
   3 F= -.75662717E+03 E0= -.75662717E+03  d E =-.756627E+03
   4 F= -.75663982E+03 E0= -.75663982E+03  d E =-.756640E+03
   5 F= -.75667239E+03 E0= -.75667239E+03  d E =-.756672E+03
   6 F= -.75667974E+03 E0= -.75667974E+03  d E =-.756680E+03
   7 F= -.75668986E+03 E0= -.75668986E+03  d E =-.756690E+03
   8 F= -.75669197E+03 E0= -.75669197E+03  d E =-.756692E+03
   9 F= -.75669813E+03 E0= -.75669813E+03  d E =-.756698E+03
  10 F= -.75669837E+03 E0= -.75669837E+03  d E =-.756698E+03
  11 F= -.75670166E+03 E0= -.75670166E+03  d E =-.756702E+03
  12 F= -.75670148E+03 E0= -.75670148E+03  d E =-.756701E+03
  13 F= -.75670352E+03 E0= -.75670352E+03  d E =-.756704E+03
  14 F= -.75670321E+03 E0= -.75670321E+03  d E =-.756703E+03
  15 F= -.75670451E+03 E0= -.75670451E+03  d E =-.756705E+03
   1 F= -.75670444E+03 E0= -.75670444E+03  d E =-.357021E-20

       N       E                     dE             d eps       ncg     rms          rms(c)
DAV:   1    -0.756715662074E+03   -0.75672E+03   -0.10470E+00   280   0.256E+00    0.605E-01
DAV:   2    -0.756705850894E+03    0.98112E-02   -0.38031E-02   280   0.460E-01    0.345E-01
DAV:   3    -0.756704288638E+03    0.15623E-02   -0.11358E-02   296   0.262E-01    0.150E-01
DAV:   4    -0.756704444703E+03   -0.15607E-03   -0.13442E-03   248   0.100E-01
   1 F= -.75670444E+03 E0= -.75670444E+03  d E =-.357021E-20

  free  energy   TOTEN  =      -756.70444470 eV
  energy  without entropy=     -756.70444470  energy(sigma->0) =     -756.70444470
```

At this charge every ion could keep its nominal one. It started from PET-MAD's structure, slightly shaken. In 17 steps F fell by 0.39 eV, E0 ended at −756.7044 eV, and the largest force ended at 0.069 eV/Å. Its electrons are even in number, and this run had no unpaired spins. The relaxation and the second sampling of k took 10 min of wall time on 16 CPU cores.

Its atoms are H 1 to 54, Mg 55 to 72, K 73 to 75, Rb 76 to 83 and Au 84 to 90. These are the relaxed atoms nearest to the defect, and any others that moved far.

| Atom | From the defect (Å) | Offset x, y, z (Å) | Moved (Å) |
|---|---|---|---|
| K74 (the defect's) | 0.00 | 0.00 0.00 0.00 | 2.13 |
| H2 | 2.53 | 1.44 1.16 −1.72 | 0.64 |
| H20 | 2.67 | −1.82 1.45 −1.32 | 0.61 |
| H8 | 2.81 | −0.72 −1.19 −2.45 | 0.57 |
| H17 | 2.83 | −1.08 −2.02 1.66 | 0.17 |
| H28 | 2.87 | 1.11 1.76 1.98 | 0.09 |
| H19 | 3.12 | −0.22 3.11 0.12 | 0.30 |
| H34 | 3.17 | −1.79 1.74 1.95 | 0.17 |
| Mg62 | 3.35 | 1.15 2.88 −1.26 | 0.29 |
| Au85 | 3.41 | −1.31 −3.12 0.48 | 0.17 |
| Rb78 | 3.45 | −3.40 −0.12 0.54 | 0.41 |
| H43 | 3.58 | −0.31 −0.15 3.56 | 0.09 |
| Rb76 | 3.73 | 1.30 −3.01 −1.77 | 0.45 |
| Mg64 | 3.76 | −0.35 3.12 2.06 | 0.10 |
| H5 | 4.37 | 4.02 1.46 −0.92 | 0.30 |
| Rb77 | 4.42 | 0.95 0.02 −4.32 | 0.46 |
| H14 | 4.43 | 3.21 −1.04 −2.88 | 0.51 |
| Rb83 | 4.45 | 1.45 −2.48 3.39 | 0.41 |
| H24 | 5.05 | 2.55 3.73 −2.26 | 0.32 |
| H38 | 5.98 | −5.34 −2.24 1.52 | 0.39 |
| H44 | 7.01 | 2.97 0.52 −6.33 | 0.43 |
| Rb79 | 7.32 | 5.47 0.33 −4.86 | 0.33 |

These pairs are much closer than any of their kind in the perfect crystal: K–K at 4.60 Å.

VASP's levels round the last filled one were these, in eV.

```
 k-point     1 :       0.2300   -0.2300   -0.2920
  band No.  band energies     occupation
    117      -1.6442      2.00000
    118      -1.6127      2.00000
    119      -1.4914      2.00000
    120      -1.0384      2.00000
    121      -0.7982      2.00000
    122      -0.5687      2.00000
    123       1.9341      0.00000
    124       2.0560      0.00000
    125       2.2361      0.00000
    126       2.3122      0.00000
    127       2.6965      0.00000
    128       2.8238      0.00000
```

The mean potential at the atoms differs from the perfect cell's so that +0.064 eV is added to each, and the perfect cell's highest filled level, −0.614 eV, is taken away. The shares are from VASP's projections on the atoms.

| Band | Level (eV) | Filling | Atoms spanned | Largest shares |
|---|---|---|---|---|
| 122 | 0.11 | 1.00 | 3.5 | H8 51%, K75 10%, Rb76 7% |
| 123 | 2.61 | 0.00 | 16.3 | Rb80 13%, Au90 9%, Au89 8% |

E_defect − E_perfect = −756.7044 − (−801.5057) = 44.801 eV.

With the second sampling of k the same atoms gave this.

```
   1 F= -.75659641E+03 E0= -.75659641E+03  d E =-.266645E-15
```

There the difference is −756.5964 − (−801.3666) = 44.770 eV. The error bar is √(0.031² + 0.001²), which is rounded to 0.03 eV.

Against the pure elements, with E_F = 0, E_f = 44.801 − (−5.709) + (−50.386) = 0.12 ± 0.03 eV. It becomes 0.12 − (−0.90) + (−0.26) = 0.77 eV when K-rich and 0.12 − (−0.97) + (−0.33) = 0.77 eV when K-poor.

##### Its transition levels

Only charge 0 counts as a state of its own, so no level is found.

#### The Rb vacancy, on site Rb1

##### Charge +1

VASP printed this energy after each step of the relaxation, in eV, and then these last iterations.

```
   1 F= -.78295379E+03 E0= -.78295379E+03  d E =-.306273E-14  mag=     2.0000
   1 F= -.78395337E+03 E0= -.78395337E+03  d E =-.783953E+03  mag=     2.0000
   2 F= -.78397131E+03 E0= -.78397131E+03  d E =-.783971E+03  mag=     2.0000
   3 F= -.78425217E+03 E0= -.78425217E+03  d E =-.784252E+03  mag=     2.0000
   4 F= -.78425037E+03 E0= -.78425037E+03  d E =-.784250E+03  mag=     2.0000
   5 F= -.78439074E+03 E0= -.78439074E+03  d E =-.784391E+03  mag=     2.0000
   6 F= -.78437791E+03 E0= -.78437791E+03  d E =-.784378E+03  mag=     2.0000
   7 F= -.78455279E+03 E0= -.78455279E+03  d E =-.784553E+03  mag=     2.0000
   8 F= -.78447367E+03 E0= -.78447367E+03  d E =-.784474E+03  mag=     2.0000
   9 F= -.78460479E+03 E0= -.78460479E+03  d E =-.784605E+03  mag=     2.0000
  10 F= -.78465103E+03 E0= -.78465103E+03  d E =-.784651E+03  mag=     2.0000
  11 F= -.78466959E+03 E0= -.78466959E+03  d E =-.784670E+03  mag=     2.0000
  12 F= -.78467703E+03 E0= -.78467703E+03  d E =-.784677E+03  mag=     2.0000
  13 F= -.78467351E+03 E0= -.78467351E+03  d E =-.784674E+03  mag=     2.0000
  14 F= -.78468329E+03 E0= -.78468329E+03  d E =-.784683E+03  mag=     2.0000
  15 F= -.78469864E+03 E0= -.78469864E+03  d E =-.784699E+03  mag=     2.0000
  16 F= -.78471530E+03 E0= -.78471530E+03  d E =-.784715E+03  mag=     2.0000
  17 F= -.78471659E+03 E0= -.78471659E+03  d E =-.784717E+03  mag=     2.0000
  18 F= -.78472908E+03 E0= -.78472908E+03  d E =-.784729E+03  mag=     2.0000
  19 F= -.78472433E+03 E0= -.78472433E+03  d E =-.784724E+03  mag=     2.0000
  20 F= -.78473615E+03 E0= -.78473615E+03  d E =-.784736E+03  mag=     2.0000
  21 F= -.78473672E+03 E0= -.78473672E+03  d E =-.784737E+03  mag=     2.0000
  22 F= -.78474444E+03 E0= -.78474444E+03  d E =-.784744E+03  mag=     2.0000
  23 F= -.78474444E+03 E0= -.78474444E+03  d E =-.784744E+03  mag=     2.0000
  24 F= -.78475134E+03 E0= -.78475134E+03  d E =-.784751E+03  mag=     2.0000
  25 F= -.78475439E+03 E0= -.78475439E+03  d E =-.784754E+03  mag=     2.0000
  26 F= -.78476022E+03 E0= -.78476022E+03  d E =-.784760E+03  mag=     2.0000
  27 F= -.78476211E+03 E0= -.78476211E+03  d E =-.784762E+03  mag=     2.0000
  28 F= -.78476751E+03 E0= -.78476751E+03  d E =-.784768E+03  mag=     2.0000
  29 F= -.78476760E+03 E0= -.78476760E+03  d E =-.784768E+03  mag=     2.0000
  30 F= -.78477288E+03 E0= -.78477288E+03  d E =-.784773E+03  mag=     2.0000
  31 F= -.78477365E+03 E0= -.78477365E+03  d E =-.784774E+03  mag=     2.0000
  32 F= -.78477939E+03 E0= -.78477939E+03  d E =-.784779E+03  mag=     2.0000
  33 F= -.78478365E+03 E0= -.78478365E+03  d E =-.784784E+03  mag=     2.0000
  34 F= -.78479933E+03 E0= -.78479933E+03  d E =-.784799E+03  mag=     2.0000
  35 F= -.78482406E+03 E0= -.78482406E+03  d E =-.784824E+03  mag=     2.0000
  36 F= -.78485472E+03 E0= -.78485472E+03  d E =-.784855E+03  mag=     2.0000
  37 F= -.78487079E+03 E0= -.78487079E+03  d E =-.784871E+03  mag=     2.0000
  38 F= -.78489839E+03 E0= -.78489839E+03  d E =-.784898E+03  mag=     2.0000
  39 F= -.78491740E+03 E0= -.78491740E+03  d E =-.784917E+03  mag=     2.0000
  40 F= -.78494032E+03 E0= -.78494032E+03  d E =-.784940E+03  mag=     2.0000
  41 F= -.78495753E+03 E0= -.78495753E+03  d E =-.784958E+03  mag=     2.0000
  42 F= -.78496244E+03 E0= -.78496244E+03  d E =-.784962E+03  mag=     2.0000
  43 F= -.78496651E+03 E0= -.78496651E+03  d E =-.784967E+03  mag=     2.0000
  44 F= -.78497044E+03 E0= -.78497044E+03  d E =-.784970E+03  mag=     2.0000
  45 F= -.78497109E+03 E0= -.78497109E+03  d E =-.784971E+03  mag=     2.0000
  46 F= -.78497276E+03 E0= -.78497276E+03  d E =-.784973E+03  mag=     2.0000
   1 F= -.78497340E+03 E0= -.78497340E+03  d E =-.716714E-15  mag=     2.0000

       N       E                     dE             d eps       ncg     rms          rms(c)
DAV:   1    -0.785018810660E+03   -0.78502E+03   -0.30479E+00   576   0.424E+00    0.103E+00
DAV:   2    -0.784977522727E+03    0.41288E-01   -0.17324E-01   560   0.999E-01    0.552E-01
DAV:   3    -0.784973735229E+03    0.37875E-02   -0.36789E-02   576   0.549E-01    0.287E-01
DAV:   4    -0.784973580492E+03    0.15474E-03   -0.58933E-03   600   0.261E-01    0.128E-01
DAV:   5    -0.784973404147E+03    0.17635E-03   -0.72789E-04   464   0.974E-02
   1 F= -.78497340E+03 E0= -.78497340E+03  d E =-.716714E-15  mag=     2.0000

  free  energy   TOTEN  =      -784.97340415 eV
  energy  without entropy=     -784.97340415  energy(sigma->0) =     -784.97340415
```

It has 2 holes more than the nominal charges would give. It started from the perfect crystal's positions, with the bonds round one or two ions bent to hold the extra charge, slightly shaken. In 48 steps F fell by 2.02 eV, E0 ended at −784.9734 eV, and the largest force ended at 0.074 eV/Å. The cell's moment is 2.00 μB. The relaxation and the second sampling of k took 45 min of wall time on 16 CPU cores.

Its atoms are H 1 to 54, Mg 55 to 72, K 73 to 74, Rb 75 to 81 and Au 82 to 89. These are the relaxed atoms nearest to the defect, and any others that moved far or hold much spin, with the moments that VASP found in their spheres.

| Atom | From the defect (Å) | Offset x, y, z (Å) | Moved (Å) | Moment (μB) |
|---|---|---|---|---|
| H53 | 2.58 | −2.34 −1.08 0.24 | 0.87 | 0.00 |
| H8 | 2.58 | −2.05 1.36 0.79 | 1.93 | 0.11 |
| H42 | 2.83 | 0.17 −1.61 −2.32 | 0.06 | 0.00 |
| Au84 | 3.03 | −2.56 −0.20 1.62 | 0.61 | 0.15 |
| H2 | 3.34 | −0.30 3.26 0.66 | 0.62 | 0.00 |
| Rb75 | 3.39 | 0.01 2.27 −2.52 | 0.50 | 0.00 |
| H50 | 3.43 | 2.99 −1.55 0.62 | 0.11 | 0.00 |
| H48 | 3.55 | −1.28 −3.27 −0.52 | 0.32 | 0.01 |
| Au85 | 3.67 | 2.94 −0.76 2.06 | 0.27 | 0.00 |
| Au83 | 3.67 | −1.93 3.12 0.25 | 0.47 | 0.12 |
| H51 | 3.73 | 1.50 −3.37 −0.53 | 0.06 | 0.00 |
| Rb81 | 3.83 | 0.01 0.42 3.81 | 0.94 | 0.00 |
| H14 | 3.84 | 2.71 2.13 −1.70 | 0.65 | 0.00 |
| H12 | 3.98 | −2.77 −1.61 −2.36 | 0.03 | 0.00 |
| Mg70 | 4.09 | −2.70 −2.97 0.76 | 0.58 | 0.01 |
| H17 | 4.10 | −2.71 0.65 3.01 | 0.48 | 0.01 |
| Au82 | 4.19 | 2.68 3.19 −0.46 | 0.46 | 0.02 |
| K74 | 4.32 | −4.14 0.39 −1.17 | 0.39 | 0.00 |
| H11 | 4.38 | 2.81 0.24 3.35 | 0.44 | 0.00 |
| H20 | 4.69 | −3.49 3.12 −0.24 | 0.80 | 0.01 |
| H23 | 5.79 | −5.60 −1.42 0.41 | 0.31 | 0.00 |
| Rb76 | 5.79 | −4.64 2.56 2.34 | 0.39 | 0.00 |
| H47 | 5.94 | 4.97 3.22 −0.42 | 0.82 | 0.02 |
| H44 | 5.94 | 1.74 3.15 −4.72 | 0.32 | 0.00 |
| Au87 | 6.37 | −1.77 −6.12 −0.23 | 0.20 | 0.24 |
| H35 | 7.02 | 6.68 1.86 −1.08 | 0.13 | 0.12 |

VASP's levels round the last filled one were these, in eV.

```
 spin component 1
 k-point     1 :       0.2300   -0.2300   -0.2920
  band No.  band energies     occupation
    116      -1.7794      1.00000
    117      -1.6511      1.00000
    118      -1.4985      1.00000
    119      -1.3020      1.00000
    120      -0.8916      1.00000
    121      -0.3514      1.00000
    122       1.9559      0.00000
    123       2.1080      0.00000
    124       2.2309      0.00000
    125       2.4177      0.00000
    126       2.5746      0.00000
    127       2.7408      0.00000
 spin component 2
 k-point     1 :       0.2300   -0.2300   -0.2920
  band No.  band energies     occupation
    114      -1.8999      1.00000
    115      -1.8592      1.00000
    116      -1.7491      1.00000
    117      -1.6279      1.00000
    118      -1.4605      1.00000
    119      -1.2963      1.00000
    120       0.2949      0.00000
    121       0.5214      0.00000
    122       2.0027      0.00000
    123       2.1809      0.00000
    124       2.2886      0.00000
    125       2.4536      0.00000
```

The mean potential at the atoms differs from the perfect cell's so that +0.121 eV is added to each, and the perfect cell's highest filled level, −0.614 eV, is taken away. The shares are from VASP's projections on the atoms.

| Spin | Band | Level (eV) | Filling | Atoms spanned | Largest shares |
|---|---|---|---|---|---|
| up | 121 | 0.38 | 1.00 | 5 | Au84 31%, Au83 28%, H8 15% |
| up | 122 | 2.69 | 0.00 | 15.8 | Rb78 15%, Au88 10%, Au89 8% |
| down | 119 | −0.56 | 1.00 | 6.2 | Au85 33%, Au88 18%, H6 12% |
| down | 120 | 1.03 | 0.00 | 5.7 | Au87 37%, H35 12%, Au84 9% |
| down | 121 | 1.26 | 0.00 | 7.3 | Au84 23%, Au83 20%, Au87 16% |

An extra carrier sits on Au87, 6.4 Å away, so this state is a polaron at a distance from the defect, and a nearer ion might bind it more strongly.

VASP's potentials at the atoms were these, in eV.

```
       1 -36.6768       2 -38.4322       3 -36.5122       4 -36.8549       5 -38.3651
       6 -36.5075       7 -36.9139       8 -39.0196       9 -36.4450      10 -36.3156
      11 -37.7582      12 -36.8321      13 -36.5111      14 -37.9172      15 -36.8719
      16 -36.3848      17 -38.2660      18 -36.8238      19 -37.4541      20 -38.2564
      21 -37.3741      22 -37.3085      23 -38.5835      24 -37.3930      25 -37.3229
      26 -38.5426      27 -37.2535      28 -36.6837      29 -38.5747      30 -36.5173
      31 -36.8403      32 -38.3204      33 -36.5138      34 -36.8237      35 -38.9154
      36 -36.4487      37 -36.3668      38 -38.0604      39 -36.7882      40 -36.4917
      41 -37.9652      42 -36.5549      43 -36.3480      44 -37.8688      45 -36.8603
      46 -37.4630      47 -38.6708      48 -37.4715      49 -37.3635      50 -38.2870
      51 -37.2889      52 -37.3610      53 -38.6533      54 -37.3017      55 -43.9004
      56 -43.8511      57 -43.8535      58 -43.7437      59 -43.8918      60 -43.9058
      61 -44.7703      62 -44.9393      63 -44.6221      64 -43.8655      65 -43.9018
      66 -43.8020      67 -43.7935      68 -43.7633      69 -43.8119      70 -44.7719
      71 -44.9203      72 -44.5780      73 -17.0607      74 -17.0912      75 -17.4037
      76 -17.2153      77 -17.4013      78 -18.1645      79 -17.4047      80 -17.2404
      81 -17.5048      82 -78.3226      83 -79.1533      84 -79.1900      85 -78.1660
      86 -78.2902      87 -79.5360      88 -78.4262      89 -78.5920
```

H35, 7.0 Å away, lies 2.2 V from the far atoms' median. So the alignment leaves out H35 and Au87.

The point-charge model gives +0.227 eV for the images. Beyond 4.80 Å the 56 remaining far atoms' potentials differ from the model's by +0.126 V, with a scatter of 0.164 V. So E_corr = 0.227 − (+1)(0.126) = +0.101 eV.

E_defect − E_perfect = −784.9734 − (−801.5057) = 16.532 eV.

With the second sampling of k the same atoms gave this.

```
   1 F= -.78485244E+03 E0= -.78485244E+03  d E =-.301459E-16  mag=     1.9999
```

There the difference is −784.8524 − (−801.3666) = 16.514 eV. The error bar is √(0.018² + 0.164² + 0.002²), which is rounded to 0.17 eV.

Against the pure elements, with E_F = 0, E_f = 16.532 + (0.101) + (−13.635) + (+1)(−0.929) = 2.07 ± 0.17 eV. It becomes 2.07 + (−0.80) = 1.27 eV when K-rich and 2.07 + (−0.86) = 1.21 eV when K-poor.

##### Charge 0

VASP printed this energy after each step of the relaxation, in eV, and then these last iterations.

```
   1 F= -.78425802E+03 E0= -.78425775E+03  d E =-.540708E-03  mag=     1.0002
   1 F= -.78434832E+03 E0= -.78434821E+03  d E =-.784348E+03  mag=     1.0000
   2 F= -.78467626E+03 E0= -.78467626E+03  d E =-.784676E+03  mag=     1.0000
   3 F= -.78466392E+03 E0= -.78466392E+03  d E =-.784664E+03  mag=     0.8277
   4 F= -.78484940E+03 E0= -.78484940E+03  d E =-.784849E+03  mag=     0.9440
   5 F= -.78484398E+03 E0= -.78484398E+03  d E =-.784844E+03  mag=     0.9998
   6 F= -.78489994E+03 E0= -.78489994E+03  d E =-.784900E+03  mag=     1.0002
   7 F= -.78489666E+03 E0= -.78489666E+03  d E =-.784897E+03  mag=     1.0010
   8 F= -.78492966E+03 E0= -.78492966E+03  d E =-.784930E+03  mag=     0.9982
   9 F= -.78492310E+03 E0= -.78492310E+03  d E =-.784923E+03  mag=     1.0025
  10 F= -.78494898E+03 E0= -.78494898E+03  d E =-.784949E+03  mag=     0.9999
  11 F= -.78494754E+03 E0= -.78494754E+03  d E =-.784948E+03  mag=     1.0003
  12 F= -.78496378E+03 E0= -.78496378E+03  d E =-.784964E+03  mag=     0.9993
  13 F= -.78495911E+03 E0= -.78495911E+03  d E =-.784959E+03  mag=     0.9997
  14 F= -.78497380E+03 E0= -.78497380E+03  d E =-.784974E+03  mag=     1.0002
  15 F= -.78497171E+03 E0= -.78497171E+03  d E =-.784972E+03  mag=     1.0005
  16 F= -.78498214E+03 E0= -.78498214E+03  d E =-.784982E+03  mag=     1.0004
  17 F= -.78498230E+03 E0= -.78498230E+03  d E =-.784982E+03  mag=     0.9997
  18 F= -.78498619E+03 E0= -.78498619E+03  d E =-.784986E+03  mag=     1.0004
  19 F= -.78498727E+03 E0= -.78498727E+03  d E =-.784987E+03  mag=     0.9998
  20 F= -.78499027E+03 E0= -.78499027E+03  d E =-.784990E+03  mag=     1.0007
  21 F= -.78499079E+03 E0= -.78499079E+03  d E =-.784991E+03  mag=     1.0000
  22 F= -.78499337E+03 E0= -.78499337E+03  d E =-.784993E+03  mag=     1.0002
  23 F= -.78499482E+03 E0= -.78499482E+03  d E =-.784995E+03  mag=     1.0000
  24 F= -.78499707E+03 E0= -.78499707E+03  d E =-.784997E+03  mag=     0.9997
  25 F= -.78499936E+03 E0= -.78499936E+03  d E =-.784999E+03  mag=     1.0001
  26 F= -.78500177E+03 E0= -.78500177E+03  d E =-.785002E+03  mag=     1.0001
  27 F= -.78500354E+03 E0= -.78500354E+03  d E =-.785004E+03  mag=     1.0001
  28 F= -.78500654E+03 E0= -.78500654E+03  d E =-.785007E+03  mag=     0.9997
  29 F= -.78500894E+03 E0= -.78500894E+03  d E =-.785009E+03  mag=     1.0001
  30 F= -.78501092E+03 E0= -.78501092E+03  d E =-.785011E+03  mag=     1.0000
  31 F= -.78501312E+03 E0= -.78501312E+03  d E =-.785013E+03  mag=     1.0000
  32 F= -.78501649E+03 E0= -.78501649E+03  d E =-.785016E+03  mag=     0.9999
  33 F= -.78501961E+03 E0= -.78501961E+03  d E =-.785020E+03  mag=     1.0000
  34 F= -.78502318E+03 E0= -.78502318E+03  d E =-.785023E+03  mag=     1.0000
  35 F= -.78502691E+03 E0= -.78502691E+03  d E =-.785027E+03  mag=     1.0001
  36 F= -.78504078E+03 E0= -.78504078E+03  d E =-.785041E+03  mag=     1.0000
  37 F= -.78505797E+03 E0= -.78505797E+03  d E =-.785058E+03  mag=     0.9999
  38 F= -.78506609E+03 E0= -.78506609E+03  d E =-.785066E+03  mag=     1.0000
  39 F= -.78510053E+03 E0= -.78510053E+03  d E =-.785101E+03  mag=     1.0000
  40 F= -.78513184E+03 E0= -.78513184E+03  d E =-.785132E+03  mag=     1.0000
  41 F= -.78515441E+03 E0= -.78515441E+03  d E =-.785154E+03  mag=     0.9999
  42 F= -.78512263E+03 E0= -.78512263E+03  d E =-.785123E+03  mag=     1.0001
  43 F= -.78517885E+03 E0= -.78517885E+03  d E =-.785179E+03  mag=     1.0000
  44 F= -.78519051E+03 E0= -.78519051E+03  d E =-.785191E+03  mag=     0.9999
  45 F= -.78520153E+03 E0= -.78520153E+03  d E =-.785202E+03  mag=     0.9999
  46 F= -.78520005E+03 E0= -.78520005E+03  d E =-.785200E+03  mag=     0.9999
  47 F= -.78520722E+03 E0= -.78520722E+03  d E =-.785207E+03  mag=     1.0000
  48 F= -.78520760E+03 E0= -.78520760E+03  d E =-.785208E+03  mag=     1.0000
   1 F= -.78520931E+03 E0= -.78520931E+03  d E =-.131821E-17  mag=     1.0000

       N       E                     dE             d eps       ncg     rms          rms(c)
DAV:   1    -0.785243769958E+03   -0.78524E+03   -0.31105E+00   576   0.419E+00    0.988E-01
DAV:   2    -0.785209155633E+03    0.34614E-01   -0.14529E-01   560   0.883E-01    0.544E-01
DAV:   3    -0.785208937059E+03    0.21857E-03   -0.25775E-02   576   0.457E-01    0.282E-01
DAV:   4    -0.785209313535E+03   -0.37648E-03   -0.30479E-03   592   0.176E-01    0.103E-01
DAV:   5    -0.785209314396E+03   -0.86108E-06   -0.31653E-04   384   0.615E-02
   1 F= -.78520931E+03 E0= -.78520931E+03  d E =-.131821E-17  mag=     1.0000

  free  energy   TOTEN  =      -785.20931440 eV
  energy  without entropy=     -785.20931440  energy(sigma->0) =     -785.20931440
```

It has 1 hole more than the nominal charges would give. It started from PET-MAD's structure, with the bonds round one or two ions bent to hold the extra charge, slightly shaken. In 50 steps F fell by 0.95 eV, E0 ended at −785.2093 eV, and the largest force ended at 0.041 eV/Å. The cell's moment is 1.00 μB. The relaxation and the second sampling of k took 45 min of wall time on 16 CPU cores.

Its atoms are H 1 to 54, Mg 55 to 72, K 73 to 74, Rb 75 to 81 and Au 82 to 89. These are the relaxed atoms nearest to the defect, and any others that moved far or hold much spin, with the moments that VASP found in their spheres.

| Atom | From the defect (Å) | Offset x, y, z (Å) | Moved (Å) | Moment (μB) |
|---|---|---|---|---|
| H8 | 2.66 | −2.18 1.24 0.88 | 2.05 | 0.10 |
| H42 | 2.84 | 0.22 −1.53 −2.38 | 0.05 | 0.00 |
| H53 | 3.04 | −2.73 −1.27 0.41 | 0.43 | 0.00 |
| H2 | 3.20 | −0.29 3.11 0.68 | 0.67 | 0.00 |
| H48 | 3.23 | −1.17 −2.96 −0.52 | 0.06 | 0.00 |
| Au84 | 3.29 | −2.79 −0.27 1.72 | 0.50 | 0.18 |
| Rb75 | 3.40 | −0.05 2.28 −2.53 | 0.51 | 0.00 |
| H50 | 3.45 | 3.02 −1.55 0.64 | 0.14 | 0.00 |
| H14 | 3.58 | 2.58 1.96 −1.52 | 0.39 | 0.00 |
| Rb81 | 3.58 | −0.02 0.57 3.53 | 1.24 | 0.00 |
| Au83 | 3.62 | −1.93 3.04 0.35 | 0.60 | 0.09 |
| Au85 | 3.69 | 2.98 −0.71 2.05 | 0.27 | 0.00 |
| H51 | 3.71 | 1.51 −3.34 −0.56 | 0.08 | 0.00 |
| Mg68 | 3.93 | −1.28 −2.83 −2.41 | 0.13 | 0.00 |
| H17 | 4.22 | −2.82 0.65 3.08 | 0.55 | 0.01 |
| H11 | 4.37 | 2.84 0.34 3.30 | 0.40 | 0.00 |
| K74 | 4.38 | −4.21 0.40 −1.15 | 0.36 | 0.00 |
| H20 | 4.72 | −3.50 3.16 −0.12 | 0.75 | 0.00 |
| H44 | 5.85 | 1.86 3.06 −4.63 | 0.35 | 0.00 |
| Rb76 | 5.90 | −4.79 2.52 2.35 | 0.54 | 0.00 |
| H41 | 6.13 | −1.53 −0.56 5.91 | 1.02 | 0.00 |
| H21 | 6.31 | −1.52 6.11 −0.52 | 0.32 | 0.01 |
| H26 | 6.36 | 6.14 −1.50 0.70 | 0.30 | 0.00 |
| Au86 | 6.88 | −6.04 3.19 −0.85 | 0.66 | 0.00 |

VASP's levels round the last filled one were these, in eV.

```
 spin component 1
 k-point     1 :       0.2300   -0.2300   -0.2920
  band No.  band energies     occupation
    116      -1.8091      1.00000
    117      -1.6764      1.00000
    118      -1.4867      1.00000
    119      -1.2853      1.00000
    120      -0.6437      1.00000
    121      -0.2780      1.00000
    122       1.9942      0.00000
    123       2.1876      0.00000
    124       2.2775      0.00000
    125       2.3654      0.00000
    126       2.5915      0.00000
    127       2.7736      0.00000
 spin component 2
 k-point     1 :       0.2300   -0.2300   -0.2920
  band No.  band energies     occupation
    115      -1.8686      1.00000
    116      -1.8023      1.00000
    117      -1.6557      1.00000
    118      -1.4805      1.00000
    119      -1.2822      1.00000
    120      -0.6157      1.00000
    121       0.4987      0.00000
    122       2.0208      0.00000
    123       2.2392      0.00000
    124       2.2985      0.00000
    125       2.3880      0.00000
    126       2.6276      0.00000
```

The mean potential at the atoms differs from the perfect cell's so that +0.098 eV is added to each, and the perfect cell's highest filled level, −0.614 eV, is taken away. The shares are from VASP's projections on the atoms.

| Spin | Band | Level (eV) | Filling | Atoms spanned | Largest shares |
|---|---|---|---|---|---|
| up | 121 | 0.43 | 1.00 | 5.4 | Au84 34%, Au83 22%, H8 13% |
| up | 122 | 2.71 | 0.00 | 16.4 | Rb78 16%, Au88 9%, Au89 7% |
| down | 120 | 0.10 | 1.00 | 3.5 | Au87 49%, H35 20%, Mg71 4% |
| down | 121 | 1.21 | 0.00 | 4.6 | Au84 37%, Au83 23%, H8 14% |

E_defect − E_perfect = −785.2093 − (−801.5057) = 16.296 eV.

With the second sampling of k the same atoms gave this.

```
   1 F= -.78509136E+03 E0= -.78509136E+03  d E =-.553310E-15  mag=     1.0000
```

There the difference is −785.0914 − (−801.3666) = 16.275 eV. The error bar is √(0.021² + 0.001²), which is rounded to 0.02 eV.

Against the pure elements, with E_F = 0, E_f = 16.296 + (−13.635) = 2.66 ± 0.02 eV. It becomes 2.66 + (−0.80) = 1.86 eV when K-rich and 2.66 + (−0.86) = 1.80 eV when K-poor.

##### Charge −1

VASP printed this energy after each step of the relaxation, in eV, and then these last iterations.

```
   1 F= -.78497829E+03 E0= -.78497829E+03  d E =-.181403E-12
   1 F= -.78489992E+03 E0= -.78489992E+03  d E =-.784900E+03
   2 F= -.78508444E+03 E0= -.78508444E+03  d E =-.785084E+03
   3 F= -.78508492E+03 E0= -.78508492E+03  d E =-.785085E+03
   4 F= -.78514622E+03 E0= -.78514622E+03  d E =-.785146E+03
   5 F= -.78512527E+03 E0= -.78512527E+03  d E =-.785125E+03
   6 F= -.78517006E+03 E0= -.78517006E+03  d E =-.785170E+03
   7 F= -.78518061E+03 E0= -.78518061E+03  d E =-.785181E+03
   8 F= -.78518748E+03 E0= -.78518748E+03  d E =-.785187E+03
   9 F= -.78519711E+03 E0= -.78519711E+03  d E =-.785197E+03
  10 F= -.78520024E+03 E0= -.78520024E+03  d E =-.785200E+03
  11 F= -.78520279E+03 E0= -.78520279E+03  d E =-.785203E+03
  12 F= -.78520472E+03 E0= -.78520472E+03  d E =-.785205E+03
  13 F= -.78520569E+03 E0= -.78520569E+03  d E =-.785206E+03
  14 F= -.78520611E+03 E0= -.78520611E+03  d E =-.785206E+03
  15 F= -.78520675E+03 E0= -.78520675E+03  d E =-.785207E+03
  16 F= -.78520702E+03 E0= -.78520702E+03  d E =-.785207E+03
  17 F= -.78520750E+03 E0= -.78520750E+03  d E =-.785208E+03
   1 F= -.78520773E+03 E0= -.78520773E+03  d E =-.907620E-21

       N       E                     dE             d eps       ncg     rms          rms(c)
DAV:   1    -0.785248131508E+03   -0.78525E+03   -0.26321E+00   280   0.366E+00    0.947E-01
DAV:   2    -0.785208425702E+03    0.39706E-01   -0.15011E-01   272   0.802E-01    0.495E-01
DAV:   3    -0.785207742769E+03    0.68293E-03   -0.23294E-02   280   0.389E-01    0.260E-01
DAV:   4    -0.785207784813E+03   -0.42044E-04   -0.33233E-03   304   0.188E-01    0.908E-02
DAV:   5    -0.785207725952E+03    0.58861E-04   -0.32770E-04   192   0.596E-02
   1 F= -.78520773E+03 E0= -.78520773E+03  d E =-.907620E-21

  free  energy   TOTEN  =      -785.20772595 eV
  energy  without entropy=     -785.20772595  energy(sigma->0) =     -785.20772595
```

At this charge every ion could keep its nominal one. It started from the perfect crystal's positions, slightly shaken. In 19 steps F fell by 0.23 eV, E0 ended at −785.2077 eV, and the largest force ended at 0.024 eV/Å. Its electrons are even in number, and this run had no unpaired spins. The relaxation and the second sampling of k took 14 min of wall time on 16 CPU cores.

Its atoms are H 1 to 54, Mg 55 to 72, K 73 to 74, Rb 75 to 81 and Au 82 to 89. These are the relaxed atoms nearest to the defect, and any others that moved far.

| Atom | From the defect (Å) | Offset x, y, z (Å) | Moved (Å) |
|---|---|---|---|
| H42 | 2.86 | 0.21 −1.61 −2.35 | 0.04 |
| H50 | 3.27 | 2.84 −1.51 0.61 | 0.08 |
| H48 | 3.34 | −1.16 −3.09 −0.51 | 0.12 |
| H2 | 3.38 | −0.41 3.36 −0.01 | 0.20 |
| H8 | 3.39 | −2.36 2.07 −1.26 | 0.41 |
| H53 | 3.39 | −2.91 −1.59 0.68 | 0.06 |
| Au84 | 3.39 | −2.67 −0.64 2.00 | 0.07 |
| Rb75 | 3.53 | 0.08 2.29 −2.68 | 0.36 |
| Au85 | 3.54 | 2.83 −0.66 2.02 | 0.11 |
| H14 | 3.72 | 2.69 2.00 −1.61 | 0.51 |
| H51 | 3.82 | 1.54 −3.45 −0.55 | 0.04 |
| H12 | 3.99 | −2.75 −1.64 −2.38 | 0.06 |
| Au82 | 4.00 | 2.56 3.06 −0.36 | 0.26 |
| H17 | 4.01 | −2.39 0.45 3.19 | 0.09 |

VASP's levels round the last filled one were these, in eV.

```
 k-point     1 :       0.2300   -0.2300   -0.2920
  band No.  band energies     occupation
    116      -1.8633      2.00000
    117      -1.6291      2.00000
    118      -1.5682      2.00000
    119      -1.4929      2.00000
    120      -0.7191      2.00000
    121      -0.5214      2.00000
    122       1.9643      0.00000
    123       2.1646      0.00000
    124       2.2266      0.00000
    125       2.3221      0.00000
    126       2.6966      0.00000
    127       2.7732      0.00000
```

The mean potential at the atoms differs from the perfect cell's so that +0.106 eV is added to each, and the perfect cell's highest filled level, −0.614 eV, is taken away. The shares are from VASP's projections on the atoms.

| Band | Level (eV) | Filling | Atoms spanned | Largest shares |
|---|---|---|---|---|
| 121 | 0.20 | 1.00 | 3.7 | Au83 47%, H8 21%, K74 4% |
| 122 | 2.68 | 0.00 | 15.4 | Rb78 15%, Au89 10%, Au88 8% |

VASP's potentials at the atoms were these, in eV.

```
       1 -36.8680       2 -38.1646       3 -36.7377       4 -37.0259       5 -38.4037
       6 -36.6357       7 -37.1185       8 -36.6468       9 -36.6324      10 -36.5856
      11 -37.9217      12 -37.0012      13 -36.6824      14 -38.0326      15 -37.0413
      16 -36.5414      17 -37.9315      18 -37.0406      19 -37.2645      20 -38.1292
      21 -37.1944      22 -37.4413      23 -38.5662      24 -37.4629      25 -37.3921
      26 -38.4252      27 -37.3276      28 -36.9052      29 -38.2893      30 -36.6874
      31 -36.9225      32 -38.3036      33 -36.7532      34 -37.0662      35 -36.8839
      36 -36.6306      37 -36.6253      38 -38.2158      39 -37.0023      40 -36.6683
      41 -38.1473      42 -36.7841      43 -36.5118      44 -38.0167      45 -37.0796
      46 -37.2372      47 -38.1826      48 -37.1664      49 -37.4442      50 -38.3476
      51 -37.3859      52 -37.4177      53 -38.2381      54 -37.2857      55 -44.0365
      56 -44.0243      57 -44.0537      58 -43.9618      59 -44.0550      60 -44.1195
      61 -44.5147      62 -44.7369      63 -44.7395      64 -44.0281      65 -44.1127
      66 -43.9570      67 -43.9833      68 -43.9353      69 -44.0539      70 -44.5383
      71 -44.7020      72 -44.6843      73 -17.0887      74 -17.0122      75 -17.1914
      76 -17.4843      77 -17.6441      78 -18.0327      79 -17.5067      80 -17.4526
      81 -17.5488      82 -78.3220      83 -78.6484      84 -78.2365      85 -78.2690
      86 -78.3950      87 -78.7312      88 -78.4508      89 -78.5993
```

The point-charge model gives +0.227 eV for the images. Beyond 4.80 Å the 58 far atoms' potentials differ from the model's by +0.062 V, with a scatter of 0.042 V. So E_corr = 0.227 − (−1)(0.062) = +0.288 eV.

E_defect − E_perfect = −785.2077 − (−801.5057) = 16.298 eV.

With the second sampling of k the same atoms gave this.

```
   1 F= -.78507577E+03 E0= -.78507577E+03  d E =-.125510E-17
```

There the difference is −785.0758 − (−801.3666) = 16.291 eV. The error bar is √(0.007² + 0.042² + 0.000²), which is rounded to 0.04 eV.

Against the pure elements, with E_F = 0, E_f = 16.298 + (0.288) + (−13.635) + (−1)(−0.929) = 3.88 ± 0.04 eV. It becomes 3.88 + (−0.80) = 3.08 eV when K-rich and 3.88 + (−0.86) = 3.02 eV when K-poor.

##### Its transition levels

Its lowest states cross where E_F = (2.66 − (2.07))/1 = 0.59 eV, from +1 to 0 and E_F = (3.88 − (2.66))/1 = 1.22 eV, from 0 to −1.

#### The Rb interstitial, from void 8

##### Charge +1

VASP printed this energy after each step of the relaxation, in eV, and then these last iterations.

```
   1 F= -.81689473E+03 E0= -.81689473E+03  d E =-.166515E-20
   1 F= -.81701643E+03 E0= -.81701643E+03  d E =-.817016E+03
   2 F= -.81711620E+03 E0= -.81711620E+03  d E =-.817116E+03
   3 F= -.81717577E+03 E0= -.81717577E+03  d E =-.817176E+03
   4 F= -.81726243E+03 E0= -.81726243E+03  d E =-.817262E+03
   5 F= -.81725925E+03 E0= -.81725925E+03  d E =-.817259E+03
   6 F= -.81727848E+03 E0= -.81727848E+03  d E =-.817278E+03
   7 F= -.81727505E+03 E0= -.81727505E+03  d E =-.817275E+03
   8 F= -.81728276E+03 E0= -.81728276E+03  d E =-.817283E+03
   9 F= -.81728256E+03 E0= -.81728256E+03  d E =-.817283E+03
  10 F= -.81728492E+03 E0= -.81728492E+03  d E =-.817285E+03
   1 F= -.81728538E+03 E0= -.81728538E+03  d E =-.856172E-16

       N       E                     dE             d eps       ncg     rms          rms(c)
DAV:   1    -0.817316715179E+03   -0.81732E+03   -0.22816E+00   292   0.371E+00    0.907E-01
DAV:   2    -0.817289169830E+03    0.27545E-01   -0.10722E-01   284   0.758E-01    0.494E-01
DAV:   3    -0.817285366400E+03    0.38034E-02   -0.28540E-02   296   0.481E-01    0.246E-01
DAV:   4    -0.817285458156E+03   -0.91756E-04   -0.44903E-03   312   0.196E-01    0.108E-01
DAV:   5    -0.817285375533E+03    0.82623E-04   -0.34183E-04   208   0.633E-02
   1 F= -.81728538E+03 E0= -.81728538E+03  d E =-.856172E-16

  free  energy   TOTEN  =      -817.28537553 eV
  energy  without entropy=     -817.28537553  energy(sigma->0) =     -817.28537553
```

At this charge every ion could keep its nominal one. It started from PET-MAD's structure, slightly shaken. In 12 steps F fell by 0.39 eV, E0 ended at −817.2854 eV, and the largest force ended at 0.043 eV/Å. Its electrons are even in number, and this run had no unpaired spins. The relaxation and the second sampling of k took 12 min of wall time on 16 CPU cores.

Its atoms are H 1 to 54, Mg 55 to 72, K 73 to 74, Rb 75 to 83 and Au 84 to 91. These are the relaxed atoms nearest to the defect, and any others that moved far.

| Atom | From the defect (Å) | Offset x, y, z (Å) | Moved (Å) |
|---|---|---|---|
| Rb83 (the defect's) | 0.00 | 0.00 0.00 0.00 |  |
| H28 | 2.64 | −0.43 2.16 1.45 | 0.08 |
| H2 | 2.74 | −0.62 1.31 −2.32 | 0.34 |
| H11 | 2.95 | 2.17 −1.77 0.92 | 0.14 |
| H17 | 3.05 | −2.38 −1.67 0.91 | 0.24 |
| H37 | 3.08 | 1.01 0.25 2.90 | 0.17 |
| H5 | 3.21 | 2.31 1.68 −1.46 | 0.08 |
| H43 | 3.44 | −1.82 0.18 2.92 | 0.09 |
| Au84 | 3.46 | 2.15 0.54 −2.65 | 0.07 |
| H4 | 3.53 | 2.48 2.09 1.38 | 0.07 |
| Rb82 | 3.55 | −0.20 −2.26 2.73 | 0.39 |
| H22 | 3.58 | 0.90 3.43 −0.48 | 0.06 |
| Mg67 | 3.60 | −0.42 1.42 3.28 | 0.09 |
| Au85 | 3.62 | −2.45 0.61 −2.60 | 0.51 |
| Rb75 | 3.66 | −0.12 −2.69 −2.48 | 0.45 |
| H8 | 4.01 | −2.06 −0.79 −3.36 | 0.46 |
| H20 | 4.30 | −3.41 1.79 −1.92 | 0.59 |

VASP's levels round the last filled one were these, in eV.

```
 k-point     1 :       0.2300   -0.2300   -0.2920
  band No.  band energies     occupation
    122      -1.7325      2.00000
    123      -1.5672      2.00000
    124      -1.4232      2.00000
    125      -1.3977      2.00000
    126      -0.6881      2.00000
    127      -0.4841      2.00000
    128       2.1183      0.00000
    129       2.2360      0.00000
    130       2.3042      0.00000
    131       2.3859      0.00000
    132       2.7449      0.00000
    133       2.9757      0.00000
```

The mean potential at the atoms differs from the perfect cell's so that −0.075 eV is added to each, and the perfect cell's highest filled level, −0.614 eV, is taken away. The shares are from VASP's projections on the atoms.

| Band | Level (eV) | Filling | Atoms spanned | Largest shares |
|---|---|---|---|---|
| 127 | 0.06 | 1.00 | 3.8 | Au89 47%, H35 19%, K73 4% |
| 128 | 2.66 | 0.00 | 17 | Rb75 11%, Au87 11%, Au90 9% |

VASP's potentials at the atoms were these, in eV.

```
       1 -36.5514       2 -37.0249       3 -36.5346       4 -36.7871       5 -38.2525
       6 -36.4408       7 -36.8602       8 -37.8101       9 -36.5116      10 -36.3315
      11 -38.0902      12 -36.6728      13 -36.5175      14 -38.0279      15 -36.7301
      16 -36.2434      17 -37.9219      18 -36.7388      19 -37.1675      20 -38.0784
      21 -37.2636      22 -37.1305      23 -38.3017      24 -37.2968      25 -37.2771
      26 -38.3806      27 -37.0455      28 -36.9586      29 -38.1155      30 -36.4235
      31 -36.6970      32 -38.2044      33 -36.5639      34 -36.8119      35 -36.6322
      36 -36.3390      37 -36.5406      38 -37.8295      39 -36.8254      40 -36.4974
      41 -37.9641      42 -36.8908      43 -36.4344      44 -37.8920      45 -36.8587
      46 -36.9689      47 -37.9245      48 -36.9439      49 -37.1857      50 -38.4063
      51 -37.1953      52 -37.1426      53 -38.0606      54 -37.3065      55 -43.7132
      56 -43.7410      57 -43.7743      58 -43.6710      59 -43.8398      60 -43.7766
      61 -44.4417      62 -44.3479      63 -44.5090      64 -43.8792      65 -43.8982
      66 -43.7549      67 -43.8169      68 -43.7098      69 -43.8717      70 -44.3072
      71 -44.5288      72 -44.5394      73 -16.9062      74 -16.8284      75 -17.7444
      76 -17.1656      77 -17.1404      78 -17.2303      79 -17.6128      80 -17.1305
      81 -17.2823      82 -17.5117      83 -17.8333      84 -78.3432      85 -78.2750
      86 -78.2265      87 -78.4322      88 -78.2472      89 -78.5232      90 -78.3160
      91 -78.2544
```

The point-charge model gives +0.227 eV for the images. Beyond 4.80 Å the 60 far atoms' potentials differ from the model's by −0.012 V, with a scatter of 0.071 V. So E_corr = 0.227 − (+1)(−0.012) = +0.239 eV.

E_defect − E_perfect = −817.2854 − (−801.5057) = −15.780 eV.

With the second sampling of k the same atoms gave this.

```
   1 F= -.81714082E+03 E0= -.81714082E+03  d E =-.120368E-12
```

There the difference is −817.1408 − (−801.3666) = −15.774 eV. The error bar is √(0.005² + 0.071² + 0.001²), which is rounded to 0.07 eV.

Against the pure elements, with E_F = 0, E_f = −15.780 + (0.239) − (−13.635) + (+1)(−0.929) = −2.83 ± 0.07 eV. It becomes −2.83 − (−0.80) = −2.03 eV when K-rich and −2.83 − (−0.86) = −1.97 eV when K-poor.

##### Charge 0

VASP printed this energy after each step of the relaxation, in eV, and then these last iterations.

```
   1 F= -.81471979E+03 E0= -.81471978E+03  d E =-.820815E-06  mag=     1.0001
   1 F= -.81494503E+03 E0= -.81494503E+03  d E =-.814945E+03  mag=     1.0000
   2 F= -.81506787E+03 E0= -.81506787E+03  d E =-.815068E+03  mag=     1.0000
   3 F= -.81511866E+03 E0= -.81511866E+03  d E =-.815119E+03  mag=     1.0000
   4 F= -.81520908E+03 E0= -.81520908E+03  d E =-.815209E+03  mag=     1.0000
   5 F= -.81520918E+03 E0= -.81520918E+03  d E =-.815209E+03  mag=     1.0000
   6 F= -.81523213E+03 E0= -.81523213E+03  d E =-.815232E+03  mag=     1.0000
   7 F= -.81522889E+03 E0= -.81522889E+03  d E =-.815229E+03  mag=     1.0000
   8 F= -.81524396E+03 E0= -.81524396E+03  d E =-.815244E+03  mag=     1.0000
   9 F= -.81524371E+03 E0= -.81524371E+03  d E =-.815244E+03  mag=     1.0000
  10 F= -.81525061E+03 E0= -.81525061E+03  d E =-.815251E+03  mag=     1.0000
  11 F= -.81525244E+03 E0= -.81525244E+03  d E =-.815252E+03  mag=     1.0000
  12 F= -.81525452E+03 E0= -.81525452E+03  d E =-.815255E+03  mag=     1.0000
  13 F= -.81525529E+03 E0= -.81525529E+03  d E =-.815255E+03  mag=     1.0000
  14 F= -.81525699E+03 E0= -.81525699E+03  d E =-.815257E+03  mag=     1.0000
   1 F= -.81525757E+03 E0= -.81525757E+03  d E =-.666103E-10  mag=     1.0000

       N       E                     dE             d eps       ncg     rms          rms(c)
DAV:   1    -0.815311058498E+03   -0.81531E+03   -0.40033E+00   584   0.469E+00    0.115E+00
DAV:   2    -0.815259044218E+03    0.52014E-01   -0.20953E-01   568   0.102E+00    0.624E-01
DAV:   3    -0.815257256733E+03    0.17875E-02   -0.35816E-02   592   0.566E-01    0.326E-01
DAV:   4    -0.815257579571E+03   -0.32284E-03   -0.51747E-03   624   0.217E-01    0.122E-01
DAV:   5    -0.815257565884E+03    0.13686E-04   -0.46708E-04   432   0.714E-02
   1 F= -.81525757E+03 E0= -.81525757E+03  d E =-.666103E-10  mag=     1.0000

  free  energy   TOTEN  =      -815.25756588 eV
  energy  without entropy=     -815.25756588  energy(sigma->0) =     -815.25756588
```

It started from PET-MAD's structure, with the bonds round one or two ions bent to hold the extra charge, slightly shaken. In 16 steps F fell by 0.54 eV, E0 ended at −815.2576 eV, and the largest force ended at 0.051 eV/Å. The cell's moment is 1.00 μB. The relaxation and the second sampling of k took 11 min of wall time on 16 CPU cores.

Its atoms are H 1 to 54, Mg 55 to 72, K 73 to 74, Rb 75 to 83 and Au 84 to 91. These are the relaxed atoms nearest to the defect, and any others that moved far or hold much spin, with the moments that VASP found in their spheres.

| Atom | From the defect (Å) | Offset x, y, z (Å) | Moved (Å) | Moment (μB) |
|---|---|---|---|---|
| Rb83 (the defect's) | 0.00 | 0.00 0.00 0.00 |  | 0.03 |
| H28 | 2.64 | −0.47 2.13 1.50 | 0.08 | 0.00 |
| H2 | 2.73 | −0.67 1.31 −2.30 | 0.37 | 0.00 |
| H11 | 3.04 | 2.27 −1.80 0.92 | 0.11 | 0.00 |
| H37 | 3.08 | 0.97 0.21 2.92 | 0.18 | 0.00 |
| H17 | 3.15 | −2.54 −1.64 0.90 | 0.22 | 0.00 |
| H5 | 3.18 | 2.28 1.68 −1.43 | 0.09 | 0.00 |
| Au84 | 3.48 | 2.17 0.58 −2.66 | 0.07 | 0.00 |
| H4 | 3.49 | 2.44 2.05 1.42 | 0.06 | 0.00 |
| H43 | 3.49 | −1.86 0.14 2.95 | 0.09 | 0.00 |
| Rb82 | 3.50 | −0.22 −2.31 2.62 | 0.28 | 0.02 |
| H22 | 3.54 | 0.87 3.41 −0.43 | 0.05 | 0.00 |
| Mg62 | 3.62 | −0.50 3.09 −1.82 | 0.18 | 0.00 |
| Mg67 | 3.63 | −0.46 1.37 3.33 | 0.08 | 0.00 |
| Rb75 | 3.66 | −0.20 −2.62 −2.54 | 0.40 | 0.05 |
| Au85 | 3.68 | −2.56 0.61 −2.57 | 0.54 | 0.01 |
| H20 | 4.15 | −3.35 1.78 −1.68 | 0.82 | 0.00 |

VASP's levels round the last filled one were these, in eV.

```
 spin component 1
 k-point     1 :       0.2300   -0.2300   -0.2920
  band No.  band energies     occupation
    123      -1.6131      1.00000
    124      -1.5016      1.00000
    125      -1.4841      1.00000
    126      -0.7011      1.00000
    127      -0.5022      1.00000
    128       1.9460      1.00000
    129       2.1944      0.00000
    130       2.2303      0.00000
    131       2.3339      0.00000
    132       2.6738      0.00000
    133       2.8857      0.00000
    134       2.9925      0.00000
 spin component 2
 k-point     1 :       0.2300   -0.2300   -0.2920
  band No.  band energies     occupation
    122      -1.7660      1.00000
    123      -1.6003      1.00000
    124      -1.4814      1.00000
    125      -1.4548      1.00000
    126      -0.6885      1.00000
    127      -0.4954      1.00000
    128       2.1201      0.00000
    129       2.2670      0.00000
    130       2.3279      0.00000
    131       2.4541      0.00000
    132       2.7404      0.00000
    133       2.9231      0.00000
```

The mean potential at the atoms differs from the perfect cell's so that −0.042 eV is added to each, and the perfect cell's highest filled level, −0.614 eV, is taken away. The shares are from VASP's projections on the atoms.

| Spin | Band | Level (eV) | Filling | Atoms spanned | Largest shares |
|---|---|---|---|---|---|
| up | 128 | 2.52 | 1.00 | 15.7 | Rb75 11%, Au87 10%, Rb79 10% |
| up | 129 | 2.77 | 0.00 | 21.2 | Rb81 9%, Au84 7%, Au87 7% |
| down | 127 | 0.08 | 1.00 | 3.8 | Au89 47%, H35 19%, Mg71 4% |
| down | 128 | 2.69 | 0.00 | 19.9 | Rb75 8%, Rb79 8%, Rb83 8% |

The orbital that holds the electron, or part of it, spans 15.7 atoms and lies near the conduction band's edge, so the electron has gone to the band. From this start the defect doesn't localise that carrier, so this isn't counted as a charge state of its own. The carrier is taken as free, which leaves out any weaker binding.

##### Its transition levels

Only charge +1 counts as a state of its own, so no level is found.

#### The Rb-on-K antisite, on site K1

##### Charge 0

VASP printed this energy after each step of the relaxation, in eV, and then these last iterations.

```
   1 F= -.80929329E+03 E0= -.80929329E+03  d E =-.444732E-19
   1 F= -.80918228E+03 E0= -.80918228E+03  d E =-.809182E+03
   2 F= -.80932820E+03 E0= -.80932820E+03  d E =-.809328E+03
   3 F= -.80932843E+03 E0= -.80932843E+03  d E =-.809328E+03
   4 F= -.80934425E+03 E0= -.80934425E+03  d E =-.809344E+03
   5 F= -.80933735E+03 E0= -.80933735E+03  d E =-.809337E+03
   6 F= -.80934859E+03 E0= -.80934859E+03  d E =-.809349E+03
   7 F= -.80934776E+03 E0= -.80934776E+03  d E =-.809348E+03
   8 F= -.80935024E+03 E0= -.80935024E+03  d E =-.809350E+03
   9 F= -.80935015E+03 E0= -.80935015E+03  d E =-.809350E+03
  10 F= -.80935108E+03 E0= -.80935108E+03  d E =-.809351E+03
   1 F= -.80935096E+03 E0= -.80935096E+03  d E =-.665863E-13
   1 F= -.80935159E+03 E0= -.80935159E+03  d E =-.321795E-12

       N       E                     dE             d eps       ncg     rms          rms(c)
DAV:   1    -0.809361939699E+03   -0.80936E+03   -0.55401E-01   280   0.176E+00    0.446E-01
DAV:   2    -0.809352123566E+03    0.98161E-02   -0.38501E-02   280   0.452E-01    0.227E-01
DAV:   3    -0.809351557323E+03    0.56624E-03   -0.79173E-03   288   0.241E-01    0.125E-01
DAV:   4    -0.809351593141E+03   -0.35817E-04   -0.10637E-03   240   0.106E-01
   1 F= -.80935159E+03 E0= -.80935159E+03  d E =-.321795E-12

  free  energy   TOTEN  =      -809.35159314 eV
  energy  without entropy=     -809.35159314  energy(sigma->0) =     -809.35159314
```

At this charge every ion could keep its nominal one. It started from PET-MAD's structure, slightly shaken. In 13 steps F fell by 0.06 eV, E0 ended at −809.3516 eV, and the largest force ended at 0.017 eV/Å. Its electrons are even in number, and this run had no unpaired spins. The relaxation and the second sampling of k took 9 min of wall time on 16 CPU cores.

Its atoms are H 1 to 54, Mg 55 to 72, K 73, Rb 74 to 82 and Au 83 to 90. These are the relaxed atoms nearest to the defect, and any others that moved far.

| Atom | From the defect (Å) | Offset x, y, z (Å) | Moved (Å) |
|---|---|---|---|
| Rb74 (the defect's) | 0.00 | 0.00 0.00 0.00 | 0.08 |
| H35 | 2.74 | 2.20 1.61 −0.24 | 0.13 |
| H45 | 2.77 | −1.41 −1.86 −1.49 | 0.03 |
| H26 | 2.78 | 1.35 −1.78 1.65 | 0.09 |
| H39 | 2.79 | 1.49 −1.81 −1.51 | 0.03 |
| H50 | 2.83 | −1.63 −1.75 1.50 | 0.06 |
| H14 | 2.86 | −2.29 1.60 −0.63 | 0.17 |
| H3 | 3.00 | 0.05 0.04 −3.00 | 0.03 |
| H54 | 3.39 | 0.00 −3.38 0.31 | 0.01 |
| Au86 | 3.48 | −1.81 −0.82 2.86 | 0.05 |
| Au89 | 3.49 | 1.59 −0.84 2.99 | 0.07 |
| Au83 | 3.55 | −2.20 2.74 0.54 | 0.12 |
| Mg67 | 3.62 | 0.04 −3.21 −1.67 | 0.01 |
| Rb78 | 3.72 | −0.07 2.76 −2.50 | 0.01 |

VASP's levels round the last filled one were these, in eV.

```
 k-point     1 :       0.2300   -0.2300   -0.2920
  band No.  band energies     occupation
    119      -1.8057      2.00000
    120      -1.5447      2.00000
    121      -1.4742      2.00000
    122      -1.4551      2.00000
    123      -0.6227      2.00000
    124      -0.5699      2.00000
    125       2.0729      0.00000
    126       2.2192      0.00000
    127       2.2527      0.00000
    128       2.3547      0.00000
    129       2.7143      0.00000
    130       2.8874      0.00000
```

The mean potential at the atoms differs from the perfect cell's so that −0.010 eV is added to each, and the perfect cell's highest filled level, −0.614 eV, is taken away. The shares are from VASP's projections on the atoms.

| Band | Level (eV) | Filling | Atoms spanned | Largest shares |
|---|---|---|---|---|
| 124 | 0.03 | 1.00 | 4.9 | Au88 41%, H35 17%, Au84 7% |
| 125 | 2.68 | 0.00 | 16.2 | Rb79 11%, Rb75 11%, Au86 9% |

E_defect − E_perfect = −809.3516 − (−801.5057) = −7.846 eV.

With the second sampling of k the same atoms gave this.

```
   1 F= -.80921170E+03 E0= -.80921170E+03  d E =-.943303E-15
```

There the difference is −809.2117 − (−801.3666) = −7.845 eV. The error bar is √(0.001² + 0.000²), which is rounded to 0.01 eV.

Against the pure elements, with E_F = 0, E_f = −7.846 + (−5.709) − (−13.635) = 0.08 ± 0.01 eV. It becomes 0.08 + (−0.90) − (−0.80) = −0.02 eV when K-rich and 0.08 + (−0.97) − (−0.86) = −0.02 eV when K-poor.

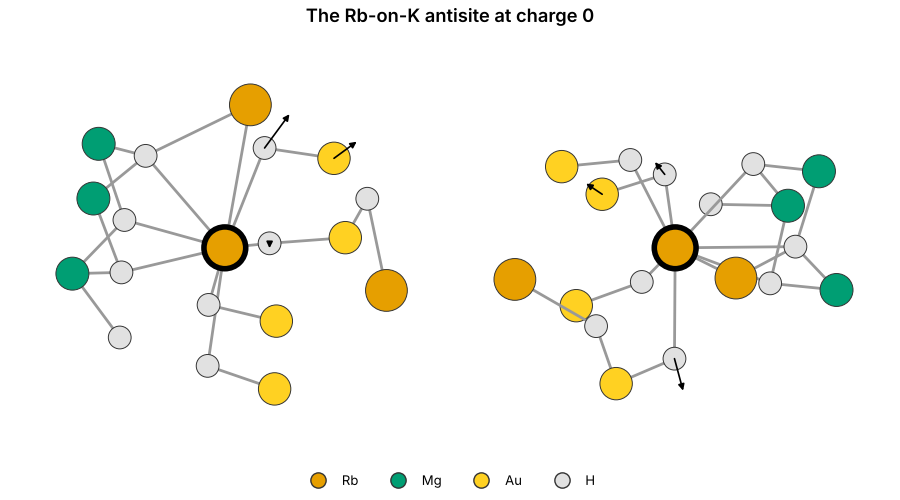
The relaxed atoms within 4.0 Å of the Rb-on-K antisite at charge 0, in two views. The defect's own atom has a thick black ring. An arrow starts at an atom's new place and shows the move that brought it there, 6 times enlarged, where that is over 0.1 Å.

##### Its transition levels

Only charge 0 counts as a state of its own, so no level is found.

#### The Rb-on-Mg antisite, on site Mg8

##### Charge +1

VASP printed this energy after each step of the relaxation, in eV, and then these last iterations.

```
   1 F= -.80371125E+03 E0= -.80370599E+03  d E =-.105169E-01  mag=     1.0347
   1 F= -.80592660E+03 E0= -.80592140E+03  d E =-.805927E+03  mag=     1.3135
   2 F= -.80745681E+03 E0= -.80745453E+03  d E =-.807457E+03  mag=     1.8212
   3 F= -.80835212E+03 E0= -.80835212E+03  d E =-.808352E+03  mag=     2.0000
   4 F= -.80880430E+03 E0= -.80880430E+03  d E =-.808804E+03  mag=     2.0000
   5 F= -.80907598E+03 E0= -.80907598E+03  d E =-.809076E+03  mag=     2.0000
   6 F= -.80920092E+03 E0= -.80920092E+03  d E =-.809201E+03  mag=     2.0000
   7 F= -.80928018E+03 E0= -.80928018E+03  d E =-.809280E+03  mag=     2.0000
   8 F= -.80938292E+03 E0= -.80938292E+03  d E =-.809383E+03  mag=     2.0000
   9 F= -.80932253E+03 E0= -.80932253E+03  d E =-.809323E+03  mag=     2.0000
  10 F= -.80951117E+03 E0= -.80951117E+03  d E =-.809511E+03  mag=     2.0000
  11 F= -.80936167E+03 E0= -.80936167E+03  d E =-.809362E+03  mag=     2.0000
  12 F= -.80956937E+03 E0= -.80956937E+03  d E =-.809569E+03  mag=     2.0000
  13 F= -.80956526E+03 E0= -.80956526E+03  d E =-.809565E+03  mag=     2.0000
  14 F= -.80958328E+03 E0= -.80958328E+03  d E =-.809583E+03  mag=     2.0000
  15 F= -.80957755E+03 E0= -.80957755E+03  d E =-.809578E+03  mag=     2.0000
  16 F= -.80960380E+03 E0= -.80960380E+03  d E =-.809604E+03  mag=     2.0000
  17 F= -.80958963E+03 E0= -.80958963E+03  d E =-.809590E+03  mag=     2.0000
  18 F= -.80961427E+03 E0= -.80961427E+03  d E =-.809614E+03  mag=     2.0000
  19 F= -.80958442E+03 E0= -.80958442E+03  d E =-.809584E+03  mag=     2.0000
  20 F= -.80962595E+03 E0= -.80962595E+03  d E =-.809626E+03  mag=     2.0000
  21 F= -.80960281E+03 E0= -.80960281E+03  d E =-.809603E+03  mag=     2.0000
  22 F= -.80963118E+03 E0= -.80963118E+03  d E =-.809631E+03  mag=     2.0000
  23 F= -.80962987E+03 E0= -.80962987E+03  d E =-.809630E+03  mag=     2.0000
  24 F= -.80962962E+03 E0= -.80962962E+03  d E =-.809630E+03  mag=     2.0000
  25 F= -.80960512E+03 E0= -.80960512E+03  d E =-.809605E+03  mag=     2.0000
  26 F= -.80963320E+03 E0= -.80963320E+03  d E =-.809633E+03  mag=     2.0000
  27 F= -.80960307E+03 E0= -.80960307E+03  d E =-.809603E+03  mag=     2.0000
  28 F= -.80963798E+03 E0= -.80963798E+03  d E =-.809638E+03  mag=     2.0000
  29 F= -.80963499E+03 E0= -.80963499E+03  d E =-.809635E+03  mag=     2.0000
  30 F= -.80962735E+03 E0= -.80962735E+03  d E =-.809627E+03  mag=     2.0000
  31 F= -.80963172E+03 E0= -.80963172E+03  d E =-.809632E+03  mag=     2.0000
  32 F= -.80963209E+03 E0= -.80963209E+03  d E =-.809632E+03  mag=     2.0000
  33 F= -.80960057E+03 E0= -.80960057E+03  d E =-.809601E+03  mag=     2.0000
   1 F= -.80963258E+03 E0= -.80963258E+03  d E =-.569919E-25  mag=     2.0000

       N       E                     dE             d eps       ncg     rms          rms(c)
DAV:   1    -0.809632572570E+03   -0.80963E+03   -0.23712E-04   328   0.440E-02    0.101E-02
DAV:   2    -0.809632576101E+03   -0.35311E-05   -0.40220E-05   304   0.183E-02    0.113E-02
DAV:   3    -0.809632577139E+03   -0.10377E-05   -0.94526E-06   304   0.864E-03
   1 F= -.80963258E+03 E0= -.80963258E+03  d E =-.569919E-25  mag=     2.0000

  free  energy   TOTEN  =      -809.63257714 eV
  energy  without entropy=     -809.63257714  energy(sigma->0) =     -809.63257714
```

It has 2 holes more than the nominal charges would give. It started from the perfect crystal's positions, with the bonds round one or two ions bent to hold the extra charge, slightly shaken. In 35 steps F fell by 5.92 eV, E0 ended at −809.6326 eV, and the largest force ended at 0.159 eV/Å. The cell's moment is 2.00 μB. The relaxation and the second sampling of k took 77 min of wall time on 16 CPU cores.

Its atoms are H 1 to 54, Mg 55 to 71, K 72 to 73, Rb 74 to 82 and Au 83 to 90. These are the relaxed atoms nearest to the defect, and any others that moved far or hold much spin, with the moments that VASP found in their spheres.

| Atom | From the defect (Å) | Offset x, y, z (Å) | Moved (Å) | Moment (μB) |
|---|---|---|---|---|
| Rb74 (the defect's) | 0.00 | 0.00 0.00 0.00 | 1.22 | 0.03 |
| H22 | 2.70 | 1.50 1.98 1.05 | 0.58 | 0.00 |
| H2 | 2.70 | −1.06 −2.05 −1.41 | 1.44 | 0.01 |
| H19 | 2.72 | −1.77 1.82 0.98 | 0.29 | 0.00 |
| H28 | 2.72 | −0.16 0.33 2.70 | 0.14 | 0.00 |
| H5 | 2.83 | 2.80 −0.02 −0.41 | 0.39 | 0.00 |
| H24 | 2.96 | 1.35 2.10 −1.58 | 0.32 | 0.00 |
| H21 | 2.97 | −1.69 1.78 −1.67 | 0.54 | 0.01 |
| Au84 | 3.33 | −2.54 −1.36 −1.67 | 0.90 | 0.25 |
| Mg62 | 3.41 | 2.75 1.98 −0.35 | 0.24 | 0.00 |
| Au83 | 3.42 | 2.76 −1.06 −1.71 | 0.50 | 0.01 |
| Mg64 | 3.60 | 1.36 1.65 2.90 | 0.22 | 0.00 |
| Mg61 | 3.63 | −3.01 1.98 −0.40 | 0.28 | 0.00 |
| Mg63 | 3.67 | −1.63 1.65 2.85 | 0.14 | 0.00 |
| H20 | 4.44 | −4.02 −0.66 −1.76 | 0.92 | 0.00 |
| H14 | 4.47 | 2.64 −2.21 −2.84 | 0.49 | 0.00 |
| Rb75 | 4.58 | 0.40 −4.39 −1.26 | 0.45 | 0.00 |
| H8 | 4.60 | −2.59 −2.17 −3.13 | 1.07 | 0.14 |
| Rb79 | 4.79 | −0.10 4.68 −1.00 | 0.62 | 0.01 |
| H17 | 4.82 | −2.59 −3.55 1.98 | 0.37 | 0.00 |
| H23 | 4.94 | 2.99 3.91 −0.46 | 0.46 | 0.00 |
| H26 | 4.98 | −3.03 3.92 −0.59 | 0.37 | 0.00 |
| Rb82 | 5.16 | −0.15 −3.99 3.26 | 0.45 | 0.02 |
| H33 | 5.17 | 2.86 2.72 3.34 | 0.46 | 0.00 |
| Au88 | 6.82 | 6.63 −0.89 −1.32 | 0.21 | 0.23 |
| H35 | 7.54 | 6.87 −2.45 −1.91 | 0.38 | 0.13 |

VASP's levels round the last filled one were these, in eV.

```
 spin component 1
 k-point     1 :       0.2300   -0.2300   -0.2920
  band No.  band energies     occupation
    122      -1.6138      1.00000
    123      -1.5744      1.00000
    124      -1.5395      1.00000
    125      -1.4583      1.00000
    126      -0.9740      1.00000
    127      -0.8454      1.00000
    128       1.9159      0.00000
    129       2.0408      0.00000
    130       2.2080      0.00000
    131       2.2362      0.00000
    132       2.5788      0.00000
    133       2.7404      0.00000
 spin component 2
 k-point     1 :       0.2300   -0.2300   -0.2920
  band No.  band energies     occupation
    120      -1.7940      1.00000
    121      -1.7515      1.00000
    122      -1.5922      1.00000
    123      -1.5591      1.00000
    124      -1.5211      1.00000
    125      -1.4395      1.00000
    126       0.3177      0.00000
    127       0.6172      0.00000
    128       1.9687      0.00000
    129       2.1023      0.00000
    130       2.2466      0.00000
    131       2.2935      0.00000
```

The mean potential at the atoms differs from the perfect cell's so that +0.037 eV is added to each, and the perfect cell's highest filled level, −0.614 eV, is taken away. The shares are from VASP's projections on the atoms.

| Spin | Band | Level (eV) | Filling | Atoms spanned | Largest shares |
|---|---|---|---|---|---|
| up | 127 | −0.19 | 1.00 | 4.1 | Au84 45%, H8 17%, Rb74 5% |
| up | 128 | 2.57 | 0.00 | 18.1 | Au88 10%, Au89 9%, Rb75 9% |
| down | 125 | −0.79 | 1.00 | 24.2 | Au83 10%, Au87 9%, H37 7% |
| down | 126 | 0.97 | 0.00 | 3.6 | Au88 50%, H35 17%, Au83 3% |
| down | 127 | 1.27 | 0.00 | 3.5 | Au84 49%, H8 17%, Rb74 6% |

An extra carrier sits on Au88, 6.8 Å away, so this state is a polaron at a distance from the defect, and a nearer ion might bind it more strongly.

VASP's potentials at the atoms were these, in eV.

```
       1 -36.6318       2 -38.2399       3 -36.4739       4 -36.6299       5 -38.3136
       6 -36.5091       7 -36.7827       8 -38.8686       9 -36.4091      10 -36.4493
      11 -37.9947      12 -36.8246      13 -36.4078      14 -38.1610      15 -36.6749
      16 -36.3627      17 -38.1575      18 -36.8151      19 -36.5094      20 -38.1816
      21 -36.5361      22 -36.3889      23 -38.5199      24 -36.3657      25 -37.3215
      26 -38.5344      27 -37.1527      28 -36.7076      29 -38.7592      30 -36.4952
      31 -36.8567      32 -38.4386      33 -36.3365      34 -36.8221      35 -38.9126
      36 -36.3223      37 -36.1808      38 -38.0202      39 -36.6836      40 -36.5847
      41 -37.9958      42 -36.9046      43 -36.3910      44 -38.1436      45 -36.8066
      46 -37.4879      47 -38.7396      48 -37.4354      49 -37.3664      50 -38.4627
      51 -37.3932      52 -37.1520      53 -38.6700      54 -37.1453      55 -43.7785
      56 -43.8365      57 -43.7222      58 -43.7635      59 -43.6229      60 -43.6302
      61 -44.3085      62 -44.0894      63 -43.7155      64 -43.6393      65 -43.8277
      66 -43.7218      67 -43.8211      68 -43.8336      69 -44.6639      70 -45.0250
      71 -44.6574      72 -16.9800      73 -16.8611      74 -17.1794      75 -17.9904
      76 -17.2218      77 -17.2133      78 -17.4358      79 -17.7332      80 -17.2388
      81 -17.3032      82 -17.3519      83 -78.4996      84 -79.4343      85 -78.5726
      86 -78.4790      87 -78.3349      88 -79.6254      89 -78.5372      90 -78.4395
```

H35, 7.5 Å away, lies 2.1 V from the far atoms' median. So the alignment leaves out H35 and Au88.

The point-charge model gives +0.227 eV for the images. Beyond 4.80 Å the 57 remaining far atoms' potentials differ from the model's by +0.124 V, with a scatter of 0.202 V. So E_corr = 0.227 − (+1)(0.124) = +0.103 eV.

E_defect − E_perfect = −809.6326 − (−801.5057) = −8.127 eV.

With the second sampling of k the same atoms gave this.

```
   1 F= -.80951565E+03 E0= -.80951565E+03  d E =-.337946E-13  mag=     2.0000
```

There the difference is −809.5157 − (−801.3666) = −8.149 eV. The error bar is √(0.022² + 0.202² + 0.011²), which is rounded to 0.21 eV.

Against the pure elements, with E_F = 0, E_f = −8.127 + (0.103) − (−13.635) + (−4.028) + (+1)(−0.929) = 0.65 ± 0.21 eV. It becomes 0.65 − (−0.80) + (−0.84) = 0.62 eV when K-rich and 0.65 − (−0.86) + (−0.78) = 0.74 eV when K-poor.

##### Charge 0

VASP printed this energy after each step of the relaxation, in eV, and then these last iterations.

```
   1 F= -.80896390E+03 E0= -.80896390E+03  d E =-.498310E-21  mag=     1.0000
   1 F= -.80980805E+03 E0= -.80980805E+03  d E =-.809808E+03  mag=     1.0000
   2 F= -.80979005E+03 E0= -.80979005E+03  d E =-.809790E+03  mag=     1.0000
   3 F= -.80998613E+03 E0= -.80998613E+03  d E =-.809986E+03  mag=     1.0000
   4 F= -.81001957E+03 E0= -.81001957E+03  d E =-.810020E+03  mag=     1.0000
   5 F= -.81013808E+03 E0= -.81013808E+03  d E =-.810138E+03  mag=     1.0000
   6 F= -.81017909E+03 E0= -.81017909E+03  d E =-.810179E+03  mag=     1.0000
   7 F= -.81022985E+03 E0= -.81022985E+03  d E =-.810230E+03  mag=     1.0000
   8 F= -.81026236E+03 E0= -.81026236E+03  d E =-.810262E+03  mag=     1.0000
   9 F= -.81028782E+03 E0= -.81028782E+03  d E =-.810288E+03  mag=     1.0000
  10 F= -.81030307E+03 E0= -.81030307E+03  d E =-.810303E+03  mag=     1.0000
  11 F= -.81031818E+03 E0= -.81031818E+03  d E =-.810318E+03  mag=     1.0000
  12 F= -.81032219E+03 E0= -.81032219E+03  d E =-.810322E+03  mag=     1.0000
  13 F= -.81032983E+03 E0= -.81032983E+03  d E =-.810330E+03  mag=     1.0000
  14 F= -.81033250E+03 E0= -.81033250E+03  d E =-.810332E+03  mag=     1.0000
  15 F= -.81033526E+03 E0= -.81033526E+03  d E =-.810335E+03  mag=     1.0000
  16 F= -.81033546E+03 E0= -.81033546E+03  d E =-.810335E+03  mag=     1.0000
  17 F= -.81033788E+03 E0= -.81033788E+03  d E =-.810338E+03  mag=     1.0000
  18 F= -.81033687E+03 E0= -.81033687E+03  d E =-.810337E+03  mag=     1.0000
  19 F= -.81033927E+03 E0= -.81033927E+03  d E =-.810339E+03  mag=     1.0000
   1 F= -.81033867E+03 E0= -.81033867E+03  d E =-.203976E-23  mag=     1.0000

       N       E                     dE             d eps       ncg     rms          rms(c)
DAV:   1    -0.810358860960E+03   -0.81036E+03   -0.18698E+00   584   0.335E+00    0.800E-01
DAV:   2    -0.810341405985E+03    0.17455E-01   -0.85406E-02   568   0.740E-01    0.462E-01
DAV:   3    -0.810338705492E+03    0.27005E-02   -0.21683E-02   600   0.519E-01    0.248E-01
DAV:   4    -0.810338765327E+03   -0.59834E-04   -0.42252E-03   600   0.195E-01    0.117E-01
DAV:   5    -0.810338674057E+03    0.91270E-04   -0.51718E-04   448   0.812E-02
   1 F= -.81033867E+03 E0= -.81033867E+03  d E =-.203976E-23  mag=     1.0000

  free  energy   TOTEN  =      -810.33867406 eV
  energy  without entropy=     -810.33867406  energy(sigma->0) =     -810.33867406
```

It has 1 hole more than the nominal charges would give. It started from PET-MAD's structure, with the bonds round one or two ions bent to hold the extra charge, slightly shaken. In 21 steps F fell by 1.37 eV, E0 ended at −810.3387 eV, and the largest force ended at 0.068 eV/Å. The cell's moment is 1.00 μB. The relaxation and the second sampling of k took 17 min of wall time on 16 CPU cores.

Its atoms are H 1 to 54, Mg 55 to 71, K 72 to 73, Rb 74 to 82 and Au 83 to 90. These are the relaxed atoms nearest to the defect, and any others that moved far or hold much spin, with the moments that VASP found in their spheres.

| Atom | From the defect (Å) | Offset x, y, z (Å) | Moved (Å) | Moment (μB) |
|---|---|---|---|---|
| Rb74 (the defect's) | 0.00 | 0.00 0.00 0.00 | 1.10 | 0.01 |
| H19 | 2.68 | −1.59 1.81 1.17 | 0.29 | 0.00 |
| H22 | 2.68 | 1.62 1.78 1.17 | 0.42 | 0.00 |
| H2 | 2.83 | −1.59 −2.11 −0.99 | 1.92 | 0.11 |
| H28 | 2.83 | −0.01 0.15 2.83 | 0.02 | 0.00 |
| H24 | 2.86 | 1.51 1.95 −1.44 | 0.22 | 0.00 |
| H5 | 2.86 | 2.85 −0.22 −0.16 | 0.20 | 0.00 |
| H20 | 2.89 | −2.88 −0.12 −0.30 | 0.81 | 0.00 |
| H21 | 2.92 | −1.48 2.06 −1.44 | 0.25 | 0.00 |
| Au83 | 3.32 | 2.71 −1.39 −1.32 | 0.13 | 0.00 |
| Au84 | 3.40 | −2.77 −1.08 −1.66 | 1.20 | 0.25 |
| Mg62 | 3.45 | 2.89 1.87 −0.19 | 0.16 | 0.00 |
| Mg61 | 3.46 | −2.86 1.93 −0.19 | 0.29 | 0.00 |
| Mg64 | 3.69 | 1.51 1.52 3.01 | 0.11 | 0.00 |
| H8 | 4.51 | −2.71 −1.98 −3.02 | 1.35 | 0.02 |
| Rb75 | 4.72 | 0.28 −4.61 −1.00 | 0.40 | 0.02 |
| Rb79 | 4.83 | −0.15 4.77 −0.80 | 0.44 | 0.00 |
| Rb77 | 4.93 | −4.39 −1.74 1.43 | 0.34 | 0.00 |
| Rb82 | 4.98 | 0.06 −3.92 3.07 | 0.77 | 0.01 |
| H17 | 5.04 | −2.59 −3.70 2.22 | 0.48 | 0.00 |
| H33 | 5.23 | 2.99 2.63 3.38 | 0.32 | 0.00 |
| Au87 | 6.11 | −5.79 −1.10 −1.60 | 0.54 | 0.05 |
| H41 | 6.79 | −5.78 −2.20 −2.80 | 0.68 | 0.00 |

VASP's levels round the last filled one were these, in eV.

```
 spin component 1
 k-point     1 :       0.2300   -0.2300   -0.2920
  band No.  band energies     occupation
    122      -1.7234      1.00000
    123      -1.6123      1.00000
    124      -1.5915      1.00000
    125      -1.5090      1.00000
    126      -0.6228      1.00000
    127      -0.2580      1.00000
    128       1.9371      0.00000
    129       2.1568      0.00000
    130       2.2395      0.00000
    131       2.2914      0.00000
    132       2.5827      0.00000
    133       2.7390      0.00000
 spin component 2
 k-point     1 :       0.2300   -0.2300   -0.2920
  band No.  band energies     occupation
    121      -1.7713      1.00000
    122      -1.6889      1.00000
    123      -1.6047      1.00000
    124      -1.5749      1.00000
    125      -1.5041      1.00000
    126      -0.6058      1.00000
    127       0.6798      0.00000
    128       1.9587      0.00000
    129       2.1907      0.00000
    130       2.2572      0.00000
    131       2.3330      0.00000
    132       2.6302      0.00000
```

The mean potential at the atoms differs from the perfect cell's so that +0.004 eV is added to each, and the perfect cell's highest filled level, −0.614 eV, is taken away. The shares are from VASP's projections on the atoms.

| Spin | Band | Level (eV) | Filling | Atoms spanned | Largest shares |
|---|---|---|---|---|---|
| up | 127 | 0.36 | 1.00 | 4.3 | Au84 44%, Au87 15%, H2 12% |
| up | 128 | 2.55 | 0.00 | 15.3 | Rb75 13%, Au86 12%, Au89 10% |
| down | 126 | 0.01 | 1.00 | 3.5 | Au88 49%, H35 20%, K72 4% |
| down | 127 | 1.30 | 0.00 | 3.9 | Au84 47%, H2 13%, Au87 10% |

E_defect − E_perfect = −810.3387 − (−801.5057) = −8.833 eV.

With the second sampling of k the same atoms gave this.

```
   1 F= -.81022439E+03 E0= -.81022439E+03  d E =-.311242E-13  mag=     1.0000
```

There the difference is −810.2244 − (−801.3666) = −8.858 eV. The error bar is √(0.025² + 0.002²), which is rounded to 0.03 eV.

Against the pure elements, with E_F = 0, E_f = −8.833 − (−13.635) + (−4.028) = 0.77 ± 0.03 eV. It becomes 0.77 − (−0.80) + (−0.84) = 0.74 eV when K-rich and 0.77 − (−0.86) + (−0.78) = 0.86 eV when K-poor.

##### Charge 0, another start, from the atoms of charge −1

VASP printed this energy after each step of the relaxation, in eV, and then these last iterations.

```
   1 F= -.80925224E+03 E0= -.80925198E+03  d E =-.518122E-03  mag=     1.0002
   1 F= -.80951362E+03 E0= -.80951362E+03  d E =-.809514E+03  mag=     1.0000
   2 F= -.80950471E+03 E0= -.80950471E+03  d E =-.809505E+03  mag=     1.0000
   3 F= -.80960131E+03 E0= -.80960131E+03  d E =-.809601E+03  mag=     1.0000
   4 F= -.80955667E+03 E0= -.80955667E+03  d E =-.809557E+03  mag=     1.0000
   5 F= -.80971049E+03 E0= -.80971049E+03  d E =-.809710E+03  mag=     1.0000
   6 F= -.80969270E+03 E0= -.80969270E+03  d E =-.809693E+03  mag=     1.0000
   7 F= -.80974250E+03 E0= -.80974250E+03  d E =-.809742E+03  mag=     1.0000
   8 F= -.80974062E+03 E0= -.80974062E+03  d E =-.809741E+03  mag=     1.0000
   9 F= -.80976429E+03 E0= -.80976429E+03  d E =-.809764E+03  mag=     1.0000
  10 F= -.80976899E+03 E0= -.80976899E+03  d E =-.809769E+03  mag=     1.0000
  11 F= -.80977911E+03 E0= -.80977911E+03  d E =-.809779E+03  mag=     1.0000
  12 F= -.80977883E+03 E0= -.80977883E+03  d E =-.809779E+03  mag=     1.0000
  13 F= -.80978490E+03 E0= -.80978490E+03  d E =-.809785E+03  mag=     1.0000
  14 F= -.80978453E+03 E0= -.80978453E+03  d E =-.809785E+03  mag=     1.0000
  15 F= -.80978757E+03 E0= -.80978757E+03  d E =-.809788E+03  mag=     1.0000
  16 F= -.80978673E+03 E0= -.80978673E+03  d E =-.809787E+03  mag=     1.0000
  17 F= -.80978997E+03 E0= -.80978997E+03  d E =-.809790E+03  mag=     1.0000
   1 F= -.80979094E+03 E0= -.80979094E+03  d E =-.333060E-11  mag=     1.0000

       N       E                     dE             d eps       ncg     rms          rms(c)
DAV:   1    -0.809847925353E+03   -0.80985E+03   -0.48558E+00   592   0.542E+00    0.134E+00
DAV:   2    -0.809798041672E+03    0.49884E-01   -0.20759E-01   572   0.107E+00    0.746E-01
DAV:   3    -0.809791020205E+03    0.70215E-02   -0.52974E-02   592   0.743E-01    0.394E-01
DAV:   4    -0.809791220534E+03   -0.20033E-03   -0.75969E-03   624   0.257E-01    0.178E-01
DAV:   5    -0.809790992053E+03    0.22848E-03   -0.83165E-04   568   0.102E-01    0.580E-02
DAV:   6    -0.809790943273E+03    0.48780E-04   -0.25918E-04   368   0.823E-02
   1 F= -.80979094E+03 E0= -.80979094E+03  d E =-.333060E-11  mag=     1.0000

  free  energy   TOTEN  =      -809.79094327 eV
  energy  without entropy=     -809.79094327  energy(sigma->0) =     -809.79094327
```

It has 1 hole more than the nominal charges would give. It started from an earlier relaxed structure of charge −1, whose atoms had ended in other places. In 19 steps F fell by 0.54 eV, E0 ended at −809.7909 eV, and the largest force ended at 0.084 eV/Å. The cell's moment is 1.00 μB. The relaxation and the second sampling of k took 8 min of wall time on 16 CPU cores.

Its atoms are H 1 to 54, Mg 55 to 71, K 72 to 73, Rb 74 to 82 and Au 83 to 90. These are the relaxed atoms nearest to the defect, and any others that moved far or hold much spin, with the moments that VASP found in their spheres.

| Atom | From the defect (Å) | Offset x, y, z (Å) | Moved (Å) | Moment (μB) |
|---|---|---|---|---|
| Rb74 (the defect's) | 0.00 | 0.00 0.00 0.00 | 1.17 | 0.02 |
| H19 | 2.66 | −1.72 1.73 1.05 | 0.30 | 0.00 |
| H22 | 2.66 | 1.53 1.88 1.11 | 0.41 | 0.00 |
| H28 | 2.78 | −0.09 0.32 2.76 | 0.11 | 0.00 |
| H5 | 2.82 | 2.81 −0.11 −0.25 | 0.28 | 0.00 |
| H24 | 2.89 | 1.43 2.02 −1.49 | 0.23 | 0.00 |
| H21 | 2.98 | −1.60 1.96 −1.58 | 0.42 | 0.01 |
| H2 | 3.01 | −1.74 −2.37 −0.65 | 2.19 | 0.01 |
| Au84 | 3.26 | −2.68 −1.21 −1.40 | 0.99 | 0.25 |
| Au83 | 3.31 | 2.70 −1.25 −1.45 | 0.24 | 0.00 |
| Mg62 | 3.44 | 2.82 1.96 −0.24 | 0.19 | 0.00 |
| Mg61 | 3.56 | −2.95 1.98 −0.31 | 0.25 | 0.00 |
| Mg64 | 3.68 | 1.44 1.66 2.95 | 0.14 | 0.00 |
| Mg63 | 3.70 | −1.55 1.65 2.92 | 0.07 | 0.00 |
| H20 | 4.12 | −3.61 −0.02 −1.97 | 1.04 | 0.00 |
| H8 | 4.31 | −2.54 −1.99 −2.87 | 1.06 | 0.14 |
| H37 | 4.62 | 1.37 −1.61 4.10 | 0.37 | 0.00 |
| Rb75 | 4.64 | 0.18 −4.55 −0.93 | 0.39 | 0.00 |
| Rb79 | 5.01 | −0.15 4.92 −0.91 | 0.35 | 0.00 |
| H17 | 5.07 | −2.60 −3.69 2.31 | 0.40 | 0.00 |
| Rb82 | 5.14 | −0.03 −3.92 3.33 | 0.51 | 0.01 |
| H35 | 7.48 | 6.82 −2.50 −1.76 | 0.31 | 0.00 |

VASP's levels round the last filled one were these, in eV.

```
 spin component 1
 k-point     1 :       0.2300   -0.2300   -0.2920
  band No.  band energies     occupation
    122      -1.6487      1.00000
    123      -1.6098      1.00000
    124      -1.5328      1.00000
    125      -1.3418      1.00000
    126      -1.0772      1.00000
    127      -0.5720      1.00000
    128       1.8961      0.00000
    129       2.1059      0.00000
    130       2.2309      0.00000
    131       2.3457      0.00000
    132       2.5874      0.00000
    133       2.7823      0.00000
 spin component 2
 k-point     1 :       0.2300   -0.2300   -0.2920
  band No.  band energies     occupation
    121      -1.7658      1.00000
    122      -1.6381      1.00000
    123      -1.5950      1.00000
    124      -1.5157      1.00000
    125      -1.3300      1.00000
    126      -0.5742      1.00000
    127       0.3617      0.00000
    128       1.9085      0.00000
    129       2.1356      0.00000
    130       2.2456      0.00000
    131       2.3682      0.00000
    132       2.6160      0.00000
```

The mean potential at the atoms differs from the perfect cell's so that −0.001 eV is added to each, and the perfect cell's highest filled level, −0.614 eV, is taken away. The shares are from VASP's projections on the atoms.

| Spin | Band | Level (eV) | Filling | Atoms spanned | Largest shares |
|---|---|---|---|---|---|
| up | 127 | 0.04 | 1.00 | 3.8 | Au88 47%, H35 20%, K72 4% |
| up | 128 | 2.51 | 0.00 | 18.4 | Rb75 11%, Au86 9%, Au89 8% |
| down | 126 | 0.04 | 1.00 | 3.7 | Au88 47%, H35 20%, K72 4% |
| down | 127 | 0.98 | 0.00 | 3.2 | Au84 52%, H8 18%, Rb77 5% |
| down | 128 | 2.52 | 0.00 | 17.8 | Rb75 12%, Au86 9%, Au89 8% |

E_defect − E_perfect = −809.7909 − (−801.5057) = −8.285 eV.

With the second sampling of k the same atoms gave this.

```
   1 F= -.80968695E+03 E0= -.80968695E+03  d E =-.819387E-17  mag=     1.0000
```

There the difference is −809.6870 − (−801.3666) = −8.320 eV. The error bar is √(0.035² + 0.003²), which is rounded to 0.04 eV.

Against the pure elements, with E_F = 0, E_f = −8.285 − (−13.635) + (−4.028) = 1.32 ± 0.04 eV. It becomes 1.32 − (−0.80) + (−0.84) = 1.28 eV when K-rich and 1.32 − (−0.86) + (−0.78) = 1.41 eV when K-poor. The first start shown for this charge has a formation energy lower by 0.548 eV, and that one counts.

##### Charge −1, from the atoms of charge 0

VASP printed this energy after each step of the relaxation, in eV, and then these last iterations.

```
   1 F= -.80950716E+03 E0= -.80950716E+03  d E =-.400547E-24
   1 F= -.80978909E+03 E0= -.80978909E+03  d E =-.809789E+03
   2 F= -.80981351E+03 E0= -.80981351E+03  d E =-.809814E+03
   3 F= -.80984347E+03 E0= -.80984347E+03  d E =-.809843E+03
   4 F= -.80985127E+03 E0= -.80985127E+03  d E =-.809851E+03
   5 F= -.80986746E+03 E0= -.80986746E+03  d E =-.809867E+03
   6 F= -.80987326E+03 E0= -.80987326E+03  d E =-.809873E+03
   7 F= -.80988020E+03 E0= -.80988020E+03  d E =-.809880E+03
   8 F= -.80988324E+03 E0= -.80988324E+03  d E =-.809883E+03
   9 F= -.80988574E+03 E0= -.80988574E+03  d E =-.809886E+03
  10 F= -.80988646E+03 E0= -.80988646E+03  d E =-.809886E+03
  11 F= -.80988769E+03 E0= -.80988769E+03  d E =-.809888E+03
   1 F= -.80988818E+03 E0= -.80988818E+03  d E =-.620809E-11

       N       E                     dE             d eps       ncg     rms          rms(c)
DAV:   1    -0.809916968969E+03   -0.80992E+03   -0.20777E+00   284   0.329E+00    0.843E-01
DAV:   2    -0.809889724176E+03    0.27245E-01   -0.10296E-01   284   0.710E-01    0.454E-01
DAV:   3    -0.809888048430E+03    0.16757E-02   -0.20038E-02   296   0.388E-01    0.237E-01
DAV:   4    -0.809888178330E+03   -0.12990E-03   -0.30423E-03   304   0.174E-01    0.922E-02
DAV:   5    -0.809888182497E+03   -0.41664E-05   -0.35364E-04   208   0.605E-02
   1 F= -.80988818E+03 E0= -.80988818E+03  d E =-.620809E-11

  free  energy   TOTEN  =      -809.88818250 eV
  energy  without entropy=     -809.88818250  energy(sigma->0) =     -809.88818250
```

At this charge every ion could keep its nominal one. It started from an earlier relaxed structure of charge 0, whose atoms had ended in other places. In 13 steps F fell by 0.38 eV, E0 ended at −809.8882 eV, and the largest force ended at 0.032 eV/Å. Its electrons are even in number, and this run had no unpaired spins. The relaxation and the second sampling of k took 9 min of wall time on 16 CPU cores.

Its atoms are H 1 to 54, Mg 55 to 71, K 72 to 73, Rb 74 to 82 and Au 83 to 90. These are the relaxed atoms nearest to the defect, and any others that moved far.

| Atom | From the defect (Å) | Offset x, y, z (Å) | Moved (Å) |
|---|---|---|---|
| Rb74 (the defect's) | 0.00 | 0.00 0.00 0.00 | 1.18 |
| H22 | 2.71 | 1.58 1.91 1.10 | 0.46 |
| H19 | 2.72 | −1.61 1.92 1.06 | 0.27 |
| H28 | 2.78 | −0.05 0.34 2.75 | 0.12 |
| H2 | 2.81 | −1.39 −2.28 −0.88 | 1.88 |
| H20 | 2.82 | −2.81 −0.10 −0.20 | 0.99 |
| H5 | 2.85 | 2.83 −0.12 −0.24 | 0.25 |
| H24 | 2.93 | 1.47 2.03 −1.51 | 0.24 |
| H21 | 3.05 | −1.52 2.12 −1.57 | 0.27 |
| Au84 | 3.30 | −2.71 −1.05 −1.57 | 1.05 |
| Au83 | 3.32 | 2.71 −1.29 −1.41 | 0.18 |
| Mg61 | 3.46 | −2.89 1.86 −0.33 | 0.13 |
| Mg62 | 3.48 | 2.85 1.97 −0.26 | 0.21 |
| Mg63 | 3.69 | −1.51 1.67 2.92 | 0.11 |
| Rb76 | 4.05 | −0.01 −1.71 −3.68 | 0.32 |
| H8 | 4.49 | −2.79 −1.77 −3.04 | 1.40 |
| H37 | 4.63 | 1.42 −1.61 4.10 | 0.32 |
| Rb75 | 4.69 | 0.23 −4.59 −0.97 | 0.43 |
| Rb79 | 4.84 | −0.22 4.76 −0.85 | 0.51 |
| Rb82 | 4.92 | −0.01 −3.83 3.10 | 0.71 |
| H17 | 5.13 | −2.68 −3.76 2.25 | 0.51 |
| H33 | 5.23 | 2.97 2.76 3.30 | 0.30 |
| H44 | 6.01 | 1.94 −0.98 −5.60 | 0.34 |
| Au87 | 6.18 | −5.87 −1.14 −1.57 | 0.43 |

VASP's levels round the last filled one were these, in eV.

```
 k-point     1 :       0.2300   -0.2300   -0.2920
  band No.  band energies     occupation
    122      -1.7518      2.00000
    123      -1.6703      2.00000
    124      -1.5856      2.00000
    125      -1.4955      2.00000
    126      -0.7197      2.00000
    127       0.2729      2.00000
    128       1.9382      0.00000
    129       2.1810      0.00000
    130       2.2949      0.00000
    131       2.3270      0.00000
    132       2.6630      0.00000
    133       2.7538      0.00000
```

The mean potential at the atoms differs from the perfect cell's so that +0.007 eV is added to each, and the perfect cell's highest filled level, −0.614 eV, is taken away. The shares are from VASP's projections on the atoms.

| Band | Level (eV) | Filling | Atoms spanned | Largest shares |
|---|---|---|---|---|
| 127 | 0.89 | 1.00 | 3.6 | Au84 49%, H2 17%, Au87 9% |
| 128 | 2.56 | 0.00 | 17.6 | Au86 10%, Au89 10%, Rb79 8% |

VASP's potentials at the atoms were these, in eV.

```
       1 -36.8447       2 -36.1175       3 -36.6362       4 -36.7831       5 -38.3138
       6 -36.7169       7 -36.9642       8 -37.6085       9 -36.5384      10 -36.6555
      11 -38.1955      12 -37.0276      13 -36.5679      14 -38.2996      15 -36.8395
      16 -36.4560      17 -38.0066      18 -36.9328      19 -36.4765      20 -38.1085
      21 -36.5374      22 -36.5633      23 -38.4640      24 -36.5224      25 -37.2752
      26 -38.4029      27 -37.2047      28 -36.8429      29 -38.2998      30 -36.6013
      31 -37.0088      32 -38.2719      33 -36.4957      34 -36.9669      35 -36.8932
      36 -36.4704      37 -36.3380      38 -38.0309      39 -36.8676      40 -36.7477
      41 -37.8940      42 -37.0851      43 -36.6023      44 -38.0709      45 -37.0116
      46 -37.2409      47 -38.2337      48 -37.2448      49 -37.4823      50 -38.5686
      51 -37.4477      52 -37.2279      53 -38.2882      54 -37.2471      55 -43.9235
      56 -44.0264      57 -43.8491      58 -43.9053      59 -43.7668      60 -43.8110
      61 -44.1603      62 -44.2897      63 -43.8605      64 -43.8033      65 -43.9661
      66 -43.9120      67 -43.9939      68 -44.0621      69 -44.5287      70 -44.7814
      71 -44.6269      72 -17.0256      73 -16.8298      74 -17.1612      75 -17.9067
      76 -17.4645      77 -17.2582      78 -17.6526      79 -17.8721      80 -17.2849
      81 -17.4362      82 -17.3491      83 -78.6392      84 -78.1627      85 -78.3210
      86 -78.6222      87 -78.1921      88 -78.8246      89 -78.4785      90 -78.4807
```

The point-charge model gives +0.227 eV for the images. Beyond 4.80 Å the 62 far atoms' potentials differ from the model's by +0.003 V, with a scatter of 0.095 V. So E_corr = 0.227 − (−1)(0.003) = +0.230 eV.

E_defect − E_perfect = −809.8882 − (−801.5057) = −8.382 eV.

With the second sampling of k the same atoms gave this.

```
   1 F= -.80978417E+03 E0= -.80978417E+03  d E =-.511805E-19
```

There the difference is −809.7842 − (−801.3666) = −8.418 eV. The error bar is √(0.035² + 0.095² + 0.001²), which is rounded to 0.10 eV.

Against the pure elements, with E_F = 0, E_f = −8.382 + (0.230) − (−13.635) + (−4.028) + (−1)(−0.929) = 2.38 ± 0.10 eV. It becomes 2.38 − (−0.80) + (−0.84) = 2.34 eV when K-rich and 2.38 − (−0.86) + (−0.78) = 2.47 eV when K-poor.

##### Charge −1, another start

VASP printed this energy after each step of the relaxation, in eV, and then these last iterations.

```
   1 F= -.80463223E+03 E0= -.80463223E+03  d E =-.647084E-24
   1 F= -.80728460E+03 E0= -.80728460E+03  d E =-.807285E+03
   2 F= -.80829858E+03 E0= -.80829858E+03  d E =-.808299E+03
   3 F= -.80903259E+03 E0= -.80903259E+03  d E =-.809033E+03
   4 F= -.80930172E+03 E0= -.80930172E+03  d E =-.809302E+03
   5 F= -.80943638E+03 E0= -.80943638E+03  d E =-.809436E+03
   6 F= -.80947660E+03 E0= -.80947660E+03  d E =-.809477E+03
   7 F= -.80950960E+03 E0= -.80950960E+03  d E =-.809510E+03
   8 F= -.80955130E+03 E0= -.80955130E+03  d E =-.809551E+03
   9 F= -.80958178E+03 E0= -.80958178E+03  d E =-.809582E+03
  10 F= -.80960808E+03 E0= -.80960808E+03  d E =-.809608E+03
  11 F= -.80963666E+03 E0= -.80963666E+03  d E =-.809637E+03
  12 F= -.80964601E+03 E0= -.80964601E+03  d E =-.809646E+03
  13 F= -.80966062E+03 E0= -.80966062E+03  d E =-.809661E+03
  14 F= -.80967049E+03 E0= -.80967049E+03  d E =-.809670E+03
  15 F= -.80967898E+03 E0= -.80967898E+03  d E =-.809679E+03
  16 F= -.80968352E+03 E0= -.80968352E+03  d E =-.809684E+03
  17 F= -.80968926E+03 E0= -.80968926E+03  d E =-.809689E+03
  18 F= -.80969755E+03 E0= -.80969755E+03  d E =-.809698E+03
  19 F= -.80970370E+03 E0= -.80970370E+03  d E =-.809704E+03
  20 F= -.80970894E+03 E0= -.80970894E+03  d E =-.809709E+03
  21 F= -.80971479E+03 E0= -.80971479E+03  d E =-.809715E+03
  22 F= -.80971825E+03 E0= -.80971825E+03  d E =-.809718E+03
  23 F= -.80972343E+03 E0= -.80972343E+03  d E =-.809723E+03
  24 F= -.80972320E+03 E0= -.80972320E+03  d E =-.809723E+03
  25 F= -.80972825E+03 E0= -.80972825E+03  d E =-.809728E+03
  26 F= -.80972599E+03 E0= -.80972599E+03  d E =-.809726E+03
  27 F= -.80973490E+03 E0= -.80973490E+03  d E =-.809735E+03
  28 F= -.80973455E+03 E0= -.80973455E+03  d E =-.809735E+03
  29 F= -.80973698E+03 E0= -.80973698E+03  d E =-.809737E+03
  30 F= -.80973637E+03 E0= -.80973637E+03  d E =-.809736E+03
  31 F= -.80973846E+03 E0= -.80973846E+03  d E =-.809738E+03
   1 F= -.80973774E+03 E0= -.80973774E+03  d E =-.336966E-16

       N       E                     dE             d eps       ncg     rms          rms(c)
DAV:   1    -0.809768780147E+03   -0.80977E+03   -0.20780E+00   284   0.360E+00    0.892E-01
DAV:   2    -0.809742238147E+03    0.26542E-01   -0.93109E-02   284   0.730E-01    0.487E-01
DAV:   3    -0.809737850731E+03    0.43874E-02   -0.27407E-02   296   0.414E-01    0.237E-01
DAV:   4    -0.809737799885E+03    0.50846E-04   -0.33837E-03   312   0.189E-01    0.100E-01
DAV:   5    -0.809737735104E+03    0.64781E-04   -0.38655E-04   200   0.657E-02
   1 F= -.80973774E+03 E0= -.80973774E+03  d E =-.336966E-16

  free  energy   TOTEN  =      -809.73773510 eV
  energy  without entropy=     -809.73773510  energy(sigma->0) =     -809.73773510
```

At this charge every ion could keep its nominal one. It started from the perfect crystal's positions, slightly shaken. In 33 steps F fell by 5.11 eV, E0 ended at −809.7377 eV, and the largest force ended at 0.065 eV/Å. Its electrons are even in number, and this run had no unpaired spins. The relaxation and the second sampling of k took 16 min of wall time on 16 CPU cores.

Its atoms are H 1 to 54, Mg 55 to 71, K 72 to 73, Rb 74 to 82 and Au 83 to 90. These are the relaxed atoms nearest to the defect, and any others that moved far.

| Atom | From the defect (Å) | Offset x, y, z (Å) | Moved (Å) |
|---|---|---|---|
| Rb74 (the defect's) | 0.00 | 0.00 0.00 0.00 | 1.24 |
| H22 | 2.65 | 1.46 1.95 1.05 | 0.49 |
| H19 | 2.69 | −1.78 1.79 0.94 | 0.22 |
| H28 | 2.72 | −0.17 0.39 2.69 | 0.14 |
| H2 | 2.76 | −1.86 −2.03 −0.15 | 2.13 |
| H5 | 2.81 | 2.78 −0.05 −0.41 | 0.41 |
| H24 | 2.92 | 1.33 2.06 −1.57 | 0.26 |
| H21 | 3.16 | −1.67 2.10 −1.67 | 0.32 |
| Au84 | 3.21 | −2.67 −1.17 −1.35 | 0.83 |
| Au83 | 3.29 | 2.61 −1.22 −1.58 | 0.31 |
| Mg62 | 3.41 | 2.72 2.03 −0.32 | 0.24 |
| Mg61 | 3.44 | −3.04 1.55 −0.49 | 0.23 |
| Mg64 | 3.62 | 1.34 1.71 2.89 | 0.18 |
| Mg63 | 3.67 | −1.66 1.69 2.81 | 0.08 |
| H20 | 4.11 | −3.57 0.01 −2.04 | 1.00 |
| H8 | 4.31 | −2.40 −2.35 −2.70 | 0.65 |
| H37 | 4.47 | 1.27 −1.56 3.99 | 0.39 |
| Rb79 | 4.78 | −0.40 4.68 −0.89 | 0.61 |
| H33 | 5.14 | 2.84 2.79 3.25 | 0.30 |
| H17 | 5.16 | −2.66 −3.76 2.33 | 0.35 |
| H35 | 7.35 | 6.69 −2.47 −1.79 | 0.35 |

VASP's levels round the last filled one were these, in eV.

```
 k-point     1 :       0.2300   -0.2300   -0.2920
  band No.  band energies     occupation
    122      -1.6752      2.00000
    123      -1.6161      2.00000
    124      -1.5450      2.00000
    125      -1.2741      2.00000
    126      -0.6733      2.00000
    127      -0.1979      2.00000
    128       1.8937      0.00000
    129       2.1153      0.00000
    130       2.2383      0.00000
    131       2.3348      0.00000
    132       2.5720      0.00000
    133       2.8498      0.00000
```

The mean potential at the atoms differs from the perfect cell's so that −0.007 eV is added to each, and the perfect cell's highest filled level, −0.614 eV, is taken away. The shares are from VASP's projections on the atoms.

| Band | Level (eV) | Filling | Atoms spanned | Largest shares |
|---|---|---|---|---|
| 127 | 0.41 | 1.00 | 3.6 | Au84 48%, H8 19%, Rb77 4% |
| 128 | 2.50 | 0.00 | 18.5 | Rb75 10%, Rb79 9%, Au86 8% |

VASP's potentials at the atoms were these, in eV.

```
       1 -36.7960       2 -37.3383       3 -36.6329       4 -36.8080       5 -38.3562
       6 -36.6705       7 -36.9623       8 -36.4814       9 -36.5452      10 -36.6186
      11 -38.1736      12 -36.9917      13 -36.6195      14 -38.3824      15 -36.8551
      16 -36.5051      17 -37.9280      18 -36.9638      19 -36.3644      20 -37.8986
      21 -36.4207      22 -36.6164      23 -38.5703      24 -36.5453      25 -37.2204
      26 -38.0330      27 -37.2556      28 -36.8512      29 -38.2885      30 -36.6146
      31 -36.9555      32 -38.2257      33 -36.5193      34 -36.9317      35 -36.8635
      36 -36.4716      37 -36.3649      38 -38.1281      39 -36.8455      40 -36.6973
      41 -38.0382      42 -36.9703      43 -36.4618      44 -37.9580      45 -36.9637
      46 -37.2353      47 -38.2191      48 -37.2321      49 -37.3967      50 -38.4947
      51 -37.4066      52 -37.2484      53 -38.3295      54 -37.0801      55 -43.8827
      56 -43.9854      57 -43.8618      58 -43.9103      59 -43.7378      60 -43.8305
      61 -44.1022      62 -44.3201      63 -43.8384      64 -43.7965      65 -43.9305
      66 -43.8648      67 -43.9536      68 -44.0050      69 -44.5191      70 -44.6854
      71 -44.6138      72 -16.9938      73 -16.7946      74 -17.2395      75 -18.0972
      76 -17.5166      77 -17.1150      78 -17.6878      79 -17.8297      80 -17.3010
      81 -17.4983      82 -17.3347      83 -78.7073      84 -78.4224      85 -78.3243
      86 -78.5762      87 -78.2915      88 -78.7954      89 -78.3570      90 -78.5280
```

The point-charge model gives +0.227 eV for the images. Beyond 4.80 Å the 61 far atoms' potentials differ from the model's by −0.024 V, with a scatter of 0.088 V. So E_corr = 0.227 − (−1)(−0.024) = +0.202 eV.

E_defect − E_perfect = −809.7377 − (−801.5057) = −8.232 eV.

With the second sampling of k the same atoms gave this.

```
   1 F= -.80963648E+03 E0= -.80963648E+03  d E =-.652402E-19
```

There the difference is −809.6365 − (−801.3666) = −8.270 eV. The error bar is √(0.038² + 0.088² + 0.003²), which is rounded to 0.10 eV.

Against the pure elements, with E_F = 0, E_f = −8.232 + (0.202) − (−13.635) + (−4.028) + (−1)(−0.929) = 2.51 ± 0.10 eV. It becomes 2.51 − (−0.80) + (−0.84) = 2.47 eV when K-rich and 2.51 − (−0.86) + (−0.78) = 2.59 eV when K-poor. The first start shown for this charge has a formation energy lower by 0.123 eV, and that one counts.

##### Its transition levels

Its lowest states cross where E_F = (0.77 − (0.65))/1 = 0.12 eV, from +1 to 0 and E_F = (2.38 − (0.77))/1 = 1.61 eV, from 0 to −1.

#### The Rb-on-Au antisite, on site Au2

##### Charge 0

VASP printed this energy after each step of the relaxation, in eV, and then these last iterations.

```
   1 F= -.76423471E+03 E0= -.76423471E+03  d E =-.291840E-15
   1 F= -.76441632E+03 E0= -.76441632E+03  d E =-.764416E+03
   2 F= -.76450753E+03 E0= -.76450753E+03  d E =-.764508E+03
   3 F= -.76454652E+03 E0= -.76454652E+03  d E =-.764547E+03
   4 F= -.76456391E+03 E0= -.76456391E+03  d E =-.764564E+03
   5 F= -.76459353E+03 E0= -.76459353E+03  d E =-.764594E+03
   6 F= -.76460551E+03 E0= -.76460551E+03  d E =-.764606E+03
   7 F= -.76461358E+03 E0= -.76461358E+03  d E =-.764614E+03
   8 F= -.76461818E+03 E0= -.76461818E+03  d E =-.764618E+03
   9 F= -.76462277E+03 E0= -.76462277E+03  d E =-.764623E+03
  10 F= -.76462462E+03 E0= -.76462462E+03  d E =-.764625E+03
  11 F= -.76462706E+03 E0= -.76462706E+03  d E =-.764627E+03
  12 F= -.76462769E+03 E0= -.76462769E+03  d E =-.764628E+03
  13 F= -.76462914E+03 E0= -.76462914E+03  d E =-.764629E+03
  14 F= -.76462958E+03 E0= -.76462958E+03  d E =-.764630E+03
  15 F= -.76463044E+03 E0= -.76463044E+03  d E =-.764630E+03
   1 F= -.76463075E+03 E0= -.76463075E+03  d E =-.855769E-19

       N       E                     dE             d eps       ncg     rms          rms(c)
DAV:   1    -0.764675226627E+03   -0.76468E+03   -0.37620E+00   280   0.474E+00    0.114E+00
DAV:   2    -0.764634887990E+03    0.40339E-01   -0.15758E-01   280   0.914E-01    0.632E-01
DAV:   3    -0.764630325384E+03    0.45626E-02   -0.40397E-02   296   0.536E-01    0.295E-01
DAV:   4    -0.764630782334E+03   -0.45695E-03   -0.57031E-03   296   0.216E-01    0.124E-01
DAV:   5    -0.764630748499E+03    0.33835E-04   -0.41376E-04   208   0.695E-02
   1 F= -.76463075E+03 E0= -.76463075E+03  d E =-.855769E-19

  free  energy   TOTEN  =      -764.63074850 eV
  energy  without entropy=     -764.63074850  energy(sigma->0) =     -764.63074850
```

At this charge every ion could keep its nominal one. It started from PET-MAD's structure, slightly shaken. In 17 steps F fell by 0.40 eV, E0 ended at −764.6308 eV, and the largest force ended at 0.054 eV/Å. Its electrons are even in number, and this run had no unpaired spins. The relaxation and the second sampling of k took 14 min of wall time on 16 CPU cores.

Its atoms are H 1 to 54, Mg 55 to 72, K 73 to 74, Rb 75 to 83 and Au 84 to 90. These are the relaxed atoms nearest to the defect, and any others that moved far.

| Atom | From the defect (Å) | Offset x, y, z (Å) | Moved (Å) |
|---|---|---|---|
| Rb79 (the defect's) | 0.00 | 0.00 0.00 0.00 | 2.43 |
| H2 | 2.66 | 1.16 1.32 −1.99 | 0.72 |
| H28 | 2.80 | 0.80 1.94 1.85 | 0.06 |
| H17 | 2.91 | −1.36 −2.04 1.58 | 0.23 |
| H20 | 2.99 | −2.04 1.57 −1.53 | 0.65 |
| H8 | 3.09 | −1.07 −1.08 −2.69 | 0.52 |
| H19 | 3.31 | −0.52 3.27 −0.05 | 0.27 |
| H34 | 3.33 | −2.08 1.88 1.79 | 0.16 |
| H43 | 3.41 | −0.60 −0.01 3.36 | 0.14 |
| Mg62 | 3.45 | 0.81 3.01 −1.46 | 0.31 |
| Au85 | 3.51 | −1.60 −3.10 0.36 | 0.21 |
| Rb77 | 3.59 | −3.58 −0.01 0.34 | 0.28 |
| Rb75 | 3.66 | 0.94 −2.93 −1.98 | 0.48 |
| Au84 | 3.78 | 3.13 0.38 −2.10 | 0.25 |
| H5 | 4.17 | 3.71 1.57 −1.09 | 0.31 |
| H14 | 4.28 | 2.86 −0.93 −3.04 | 0.53 |
| Rb83 | 4.37 | 1.24 −2.38 3.45 | 0.65 |
| Rb76 | 4.59 | 0.65 0.14 −4.54 | 0.41 |
| H24 | 5.10 | 2.23 3.89 −2.43 | 0.36 |
| H38 | 6.14 | −5.61 −2.06 1.37 | 0.33 |
| H44 | 7.07 | 2.69 0.65 −6.51 | 0.38 |
| Rb78 | 7.22 | 5.17 0.46 −5.02 | 0.32 |

VASP's levels round the last filled one were these, in eV.

```
 k-point     1 :       0.2300   -0.2300   -0.2920
  band No.  band energies     occupation
    117      -1.6299      2.00000
    118      -1.5413      2.00000
    119      -1.4816      2.00000
    120      -0.9665      2.00000
    121      -0.7734      2.00000
    122      -0.5497      2.00000
    123       1.9865      0.00000
    124       2.0691      0.00000
    125       2.2355      0.00000
    126       2.3356      0.00000
    127       2.6992      0.00000
    128       2.8504      0.00000
```

The mean potential at the atoms differs from the perfect cell's so that +0.054 eV is added to each, and the perfect cell's highest filled level, −0.614 eV, is taken away. The shares are from VASP's projections on the atoms.

| Band | Level (eV) | Filling | Atoms spanned | Largest shares |
|---|---|---|---|---|
| 122 | 0.12 | 1.00 | 3.3 | H8 52%, K74 10%, Rb75 7% |
| 123 | 2.65 | 0.00 | 16.1 | Rb80 13%, Au90 9%, Au89 9% |

E_defect − E_perfect = −764.6308 − (−801.5057) = 36.875 eV.

With the second sampling of k the same atoms gave this.

```
   1 F= -.76452272E+03 E0= -.76452272E+03  d E =-.691815E-14
```

There the difference is −764.5227 − (−801.3666) = 36.844 eV. The error bar is √(0.031² + 0.001²), which is rounded to 0.03 eV.

Against the pure elements, with E_F = 0, E_f = 36.875 − (−13.635) + (−50.386) = 0.12 ± 0.03 eV. It becomes 0.12 − (−0.80) + (−0.26) = 0.66 eV when K-rich and 0.12 − (−0.86) + (−0.33) = 0.66 eV when K-poor.

##### Its transition levels

Only charge 0 counts as a state of its own, so no level is found.

#### The Mg vacancy, on site Mg8

##### Charge 0

VASP printed this energy after each step of the relaxation, in eV, and then these last iterations.

```
   1 F= -.79238942E+03 E0= -.79238509E+03  d E =-.865001E-02  mag=     0.0008
   1 F= -.79314738E+03 E0= -.79314653E+03  d E =-.793147E+03  mag=    -0.0002
   2 F= -.79359884E+03 E0= -.79359884E+03  d E =-.793599E+03  mag=     0.0000
   3 F= -.79330537E+03 E0= -.79330537E+03  d E =-.793305E+03  mag=     0.1034
   4 F= -.79357970E+03 E0= -.79357968E+03  d E =-.793580E+03  mag=     0.0006
   5 F= -.79364214E+03 E0= -.79364214E+03  d E =-.793642E+03  mag=     0.0002
   6 F= -.79358989E+03 E0= -.79358989E+03  d E =-.793590E+03  mag=     0.0006
   7 F= -.79374571E+03 E0= -.79374571E+03  d E =-.793746E+03  mag=    -0.0005
   8 F= -.79374604E+03 E0= -.79374603E+03  d E =-.793746E+03  mag=     0.0004
   9 F= -.79386913E+03 E0= -.79386913E+03  d E =-.793869E+03  mag=    -0.0017
  10 F= -.79386049E+03 E0= -.79386049E+03  d E =-.793860E+03  mag=     0.0001
  11 F= -.79392222E+03 E0= -.79392222E+03  d E =-.793922E+03  mag=     0.0000
  12 F= -.79393416E+03 E0= -.79393416E+03  d E =-.793934E+03  mag=     0.0002
  13 F= -.79399502E+03 E0= -.79399502E+03  d E =-.793995E+03  mag=    -0.0000
  14 F= -.79410956E+03 E0= -.79410956E+03  d E =-.794110E+03  mag=    -0.0001
  15 F= -.79422158E+03 E0= -.79422158E+03  d E =-.794222E+03  mag=    -0.0000
  16 F= -.79401296E+03 E0= -.79401296E+03  d E =-.794013E+03  mag=    -0.0000
  17 F= -.79441257E+03 E0= -.79441257E+03  d E =-.794413E+03  mag=    -0.0000
  18 F= -.79451947E+03 E0= -.79451947E+03  d E =-.794519E+03  mag=     0.0000
  19 F= -.79449043E+03 E0= -.79449043E+03  d E =-.794490E+03  mag=    -0.0002
  20 F= -.79464759E+03 E0= -.79464759E+03  d E =-.794648E+03  mag=    -0.0002
  21 F= -.79477814E+03 E0= -.79477814E+03  d E =-.794778E+03  mag=    -0.0001
  22 F= -.79479737E+03 E0= -.79479737E+03  d E =-.794797E+03  mag=    -0.0000
  23 F= -.79487177E+03 E0= -.79487177E+03  d E =-.794872E+03  mag=    -0.0000
  24 F= -.79486577E+03 E0= -.79486577E+03  d E =-.794866E+03  mag=     0.0000
  25 F= -.79491446E+03 E0= -.79491446E+03  d E =-.794914E+03  mag=     0.0000
  26 F= -.79492999E+03 E0= -.79492999E+03  d E =-.794930E+03  mag=    -0.0000
  27 F= -.79495614E+03 E0= -.79495614E+03  d E =-.794956E+03  mag=    -0.0001
  28 F= -.79495682E+03 E0= -.79495682E+03  d E =-.794957E+03  mag=     0.0001
  29 F= -.79498145E+03 E0= -.79498145E+03  d E =-.794981E+03  mag=     0.0001
  30 F= -.79498986E+03 E0= -.79498986E+03  d E =-.794990E+03  mag=     0.0000
  31 F= -.79500104E+03 E0= -.79500104E+03  d E =-.795001E+03  mag=     0.0000
  32 F= -.79500084E+03 E0= -.79500084E+03  d E =-.795001E+03  mag=    -0.0000
  33 F= -.79501427E+03 E0= -.79501427E+03  d E =-.795014E+03  mag=     0.0001
  34 F= -.79501478E+03 E0= -.79501478E+03  d E =-.795015E+03  mag=    -0.0000
  35 F= -.79502145E+03 E0= -.79502145E+03  d E =-.795021E+03  mag=    -0.0000
  36 F= -.79502341E+03 E0= -.79502341E+03  d E =-.795023E+03  mag=     0.0000
  37 F= -.79502826E+03 E0= -.79502826E+03  d E =-.795028E+03  mag=    -0.0000
  38 F= -.79502976E+03 E0= -.79502976E+03  d E =-.795030E+03  mag=    -0.0000
  39 F= -.79503377E+03 E0= -.79503377E+03  d E =-.795034E+03  mag=     0.0000
  40 F= -.79503626E+03 E0= -.79503626E+03  d E =-.795036E+03  mag=    -0.0000
  41 F= -.79504069E+03 E0= -.79504069E+03  d E =-.795041E+03  mag=    -0.0000
  42 F= -.79504218E+03 E0= -.79504218E+03  d E =-.795042E+03  mag=    -0.0000
  43 F= -.79505095E+03 E0= -.79505095E+03  d E =-.795051E+03  mag=    -0.0000
  44 F= -.79506076E+03 E0= -.79506076E+03  d E =-.795061E+03  mag=     0.0000
  45 F= -.79504858E+03 E0= -.79504858E+03  d E =-.795049E+03  mag=     0.0000
  46 F= -.79505941E+03 E0= -.79505941E+03  d E =-.795059E+03  mag=    -0.0000
  47 F= -.79505406E+03 E0= -.79505406E+03  d E =-.795054E+03  mag=     0.0000
  48 F= -.79512695E+03 E0= -.79512695E+03  d E =-.795127E+03  mag=     0.0000
  49 F= -.79518688E+03 E0= -.79518688E+03  d E =-.795187E+03  mag=    -0.0000
  50 F= -.79533977E+03 E0= -.79533977E+03  d E =-.795340E+03  mag=     0.0000
  51 F= -.79540465E+03 E0= -.79540465E+03  d E =-.795405E+03  mag=    -0.0000
  52 F= -.79539133E+03 E0= -.79539133E+03  d E =-.795391E+03  mag=     0.0000
  53 F= -.79553935E+03 E0= -.79553935E+03  d E =-.795539E+03  mag=     0.0000
  54 F= -.79548307E+03 E0= -.79548307E+03  d E =-.795483E+03  mag=    -0.0000
  55 F= -.79565926E+03 E0= -.79565926E+03  d E =-.795659E+03  mag=    -0.0000
  56 F= -.79578536E+03 E0= -.79578536E+03  d E =-.795785E+03  mag=    -0.0000
  57 F= -.79580412E+03 E0= -.79580412E+03  d E =-.795804E+03  mag=    -0.0000
  58 F= -.79585347E+03 E0= -.79585347E+03  d E =-.795853E+03  mag=     0.0000
  59 F= -.79586358E+03 E0= -.79586358E+03  d E =-.795864E+03  mag=     0.0000
   1 F= -.79586358E+03 E0= -.79586358E+03  d E =-.369694E-20  mag=     0.0000

       N       E                     dE             d eps       ncg     rms          rms(c)
DAV:   1    -0.795863588235E+03   -0.79586E+03   -0.84390E-05   336   0.532E-02    0.148E-02
DAV:   2    -0.795863586407E+03    0.18277E-05   -0.34721E-05   320   0.252E-02    0.660E-03
DAV:   3    -0.795863584427E+03    0.19807E-05   -0.11198E-05   320   0.171E-02    0.582E-03
DAV:   4    -0.795863584188E+03    0.23862E-06   -0.18239E-06   320   0.678E-03
   1 F= -.79586358E+03 E0= -.79586358E+03  d E =-.369694E-20  mag=     0.0000

  free  energy   TOTEN  =      -795.86358419 eV
  energy  without entropy=     -795.86358419  energy(sigma->0) =     -795.86358419
```

It has 2 holes more than the nominal charges would give. It started from PET-MAD's structure, with the bonds round one or two ions bent to hold the extra charge, slightly shaken. In 61 steps F fell by 3.47 eV, E0 ended at −795.8636 eV, and the largest force ended at 0.526 eV/Å. The relaxation hadn't ended, with about 0.13 eV still to gain, so the energy is an upper bound. The cell's moment is 0.00 μB. The relaxation and the second sampling of k took 79 min of wall time on 16 CPU cores.

Its atoms are H 1 to 54, Mg 55 to 71, K 72 to 73, Rb 74 to 81 and Au 82 to 89. These are the relaxed atoms nearest to the defect, and any others that moved far or hold much spin, with the moments that VASP found in their spheres.

| Atom | From the defect (Å) | Offset x, y, z (Å) | Moved (Å) | Moment (μB) |
|---|---|---|---|---|
| H5 | 1.54 | 0.02 −1.33 0.78 | 2.76 | 0.00 |
| H2 | 1.92 | −0.07 −1.90 0.29 | 0.90 | 0.00 |
| H21 | 2.06 | −1.29 1.05 −1.22 | 0.13 | 0.00 |
| H19 | 2.18 | −1.42 0.81 1.44 | 0.26 | 0.00 |
| H24 | 2.20 | 1.73 0.41 −1.29 | 0.43 | 0.00 |
| H22 | 2.27 | 1.69 0.55 1.41 | 0.35 | 0.00 |
| Mg61 | 2.73 | −2.61 0.78 0.05 | 0.27 | 0.00 |
| Au82 | 2.84 | 2.18 −1.20 −1.37 | 1.39 | 0.00 |
| H20 | 3.07 | −2.83 −1.18 −0.18 | 0.68 | 0.00 |
| Mg62 | 3.15 | 3.00 0.93 0.23 | 0.37 | 0.00 |
| H28 | 3.29 | 0.12 −0.90 3.16 | 0.10 | 0.00 |
| Au83 | 3.50 | −2.28 −2.40 −1.15 | 0.80 | 0.00 |
| Mg59 | 3.50 | −1.32 1.07 −3.06 | 0.10 | 0.00 |
| Mg63 | 3.52 | −1.32 0.43 3.24 | 0.07 | 0.00 |
| Mg60 | 3.84 | 1.62 0.99 −3.34 | 0.31 | 0.00 |
| Rb78 | 3.88 | −0.21 3.80 −0.72 | 0.32 | 0.00 |
| H14 | 4.03 | 2.57 −2.78 −1.38 | 1.14 | 0.00 |
| H8 | 4.58 | −1.82 −3.66 −2.06 | 0.38 | 0.00 |
| H9 | 4.96 | −2.78 1.63 3.77 | 0.32 | 0.00 |
| Au88 | 4.96 | −2.94 3.79 1.27 | 0.40 | 0.00 |
| Rb80 | 5.11 | 4.13 −2.67 1.40 | 0.68 | 0.00 |
| Rb77 | 5.67 | −0.20 4.33 3.66 | 0.47 | 0.00 |
| H44 | 6.17 | −2.82 4.91 2.45 | 0.55 | 0.00 |

These pairs are much closer than any of their kind in the perfect crystal: H–H at 0.76 Å.

VASP's levels round the last filled one were these, in eV. The second spin's were the same.

```
 spin component 1
 k-point     1 :       0.2300   -0.2300   -0.2920
  band No.  band energies     occupation
    118      -1.7963      1.00000
    119      -1.6977      1.00000
    120      -1.6276      1.00000
    121      -1.5902      1.00000
    122      -1.5038      1.00000
    123      -0.6577      1.00000
    124       1.7779      0.00000
    125       2.0457      0.00000
    126       2.1485      0.00000
    127       2.2275      0.00000
    128       2.3237      0.00000
    129       2.7135      0.00000
```

The mean potential at the atoms differs from the perfect cell's so that +0.095 eV is added to each, and the perfect cell's highest filled level, −0.614 eV, is taken away. The shares are from VASP's projections on the atoms.

| Band | Level (eV) | Filling | Atoms spanned | Largest shares |
|---|---|---|---|---|
| 123 | 0.05 | 1.00 | 3.6 | Au87 48%, H35 20%, K72 4% |
| 124 | 2.49 | 0.00 | 14.8 | Au89 12%, Rb74 11%, Au84 11% |

E_defect − E_perfect = −795.8636 − (−801.5057) = 5.642 eV.

With the second sampling of k the same atoms gave this.

```
   1 F= -.79574543E+03 E0= -.79574543E+03  d E =-.196828E-16  mag=    -0.0000
```

There the difference is −795.7454 − (−801.3666) = 5.621 eV. The error bar is √(0.021² + 0.126²), which is rounded to 0.13 eV.

Against the pure elements, with E_F = 0, E_f = 5.642 + (−4.028) = 1.61 ± 0.13 eV. It becomes 1.61 + (−0.84) = 0.77 eV when K-rich and 1.61 + (−0.78) = 0.84 eV when K-poor.

##### Charge −1

VASP printed this energy after each step of the relaxation, in eV, and then these last iterations.

```
   1 F= -.79268639E+03 E0= -.79268639E+03  d E =-.396161E-13  mag=     0.9996
   1 F= -.79379538E+03 E0= -.79379538E+03  d E =-.793795E+03  mag=     1.0000
   2 F= -.79372852E+03 E0= -.79372852E+03  d E =-.793729E+03  mag=     1.0000
   3 F= -.79399781E+03 E0= -.79399781E+03  d E =-.793998E+03  mag=     1.0000
   4 F= -.79401306E+03 E0= -.79401306E+03  d E =-.794013E+03  mag=     1.0000
   5 F= -.79406809E+03 E0= -.79406809E+03  d E =-.794068E+03  mag=     1.0000
   6 F= -.79405445E+03 E0= -.79405445E+03  d E =-.794054E+03  mag=     1.0000
   7 F= -.79409992E+03 E0= -.79409992E+03  d E =-.794100E+03  mag=     1.0000
   8 F= -.79410031E+03 E0= -.79410031E+03  d E =-.794100E+03  mag=     1.0000
   9 F= -.79411818E+03 E0= -.79411818E+03  d E =-.794118E+03  mag=     1.0000
  10 F= -.79412013E+03 E0= -.79412013E+03  d E =-.794120E+03  mag=     1.0000
  11 F= -.79413037E+03 E0= -.79413037E+03  d E =-.794130E+03  mag=     1.0000
  12 F= -.79413057E+03 E0= -.79413057E+03  d E =-.794131E+03  mag=     1.0000
  13 F= -.79413843E+03 E0= -.79413843E+03  d E =-.794138E+03  mag=     1.0000
  14 F= -.79413732E+03 E0= -.79413732E+03  d E =-.794137E+03  mag=     1.0000
  15 F= -.79414294E+03 E0= -.79414294E+03  d E =-.794143E+03  mag=     1.0000
  16 F= -.79414355E+03 E0= -.79414355E+03  d E =-.794144E+03  mag=     1.0000
  17 F= -.79414701E+03 E0= -.79414701E+03  d E =-.794147E+03  mag=     1.0000
  18 F= -.79414824E+03 E0= -.79414824E+03  d E =-.794148E+03  mag=     1.0000
  19 F= -.79415063E+03 E0= -.79415063E+03  d E =-.794151E+03  mag=     1.0000
  20 F= -.79415114E+03 E0= -.79415114E+03  d E =-.794151E+03  mag=     1.0000
  21 F= -.79415423E+03 E0= -.79415423E+03  d E =-.794154E+03  mag=     1.0000
  22 F= -.79415476E+03 E0= -.79415476E+03  d E =-.794155E+03  mag=     1.0000
  23 F= -.79415725E+03 E0= -.79415725E+03  d E =-.794157E+03  mag=     1.0000
  24 F= -.79415898E+03 E0= -.79415898E+03  d E =-.794159E+03  mag=     1.0000
  25 F= -.79416036E+03 E0= -.79416036E+03  d E =-.794160E+03  mag=     1.0000
  26 F= -.79416257E+03 E0= -.79416257E+03  d E =-.794163E+03  mag=     1.0000
   1 F= -.79416394E+03 E0= -.79416394E+03  d E =-.495732E-15  mag=     1.0000

       N       E                     dE             d eps       ncg     rms          rms(c)
...
DAV:   3    -0.794170883303E+03    0.32064E-01   -0.25817E-01   560   0.129E+00    0.788E-01
DAV:   4    -0.794166977675E+03    0.39056E-02   -0.38927E-02   608   0.743E-01    0.334E-01
DAV:   5    -0.794164898411E+03    0.20793E-02   -0.74495E-03   592   0.315E-01    0.122E-01
DAV:   6    -0.794164395214E+03    0.50320E-03   -0.13521E-03   536   0.159E-01    0.785E-02
DAV:   7    -0.794163997197E+03    0.39802E-03   -0.82702E-04   448   0.170E-01    0.316E-02
DAV:   8    -0.794163943488E+03    0.53709E-04   -0.77461E-04   448   0.115E-01
   1 F= -.79416394E+03 E0= -.79416394E+03  d E =-.495732E-15  mag=     1.0000

  free  energy   TOTEN  =      -794.16394349 eV
  energy  without entropy=     -794.16394349  energy(sigma->0) =     -794.16394349
```

It has 1 hole more than the nominal charges would give. It started from the perfect crystal's positions, with the bonds round one or two ions bent to hold the extra charge, slightly shaken. In 28 steps F fell by 1.48 eV, E0 ended at −794.1639 eV, and the largest force ended at 0.049 eV/Å. The cell's moment is 1.00 μB. The relaxation and the second sampling of k took 17 min of wall time on 16 CPU cores.

Its atoms are H 1 to 54, Mg 55 to 71, K 72 to 73, Rb 74 to 81 and Au 82 to 89. These are the relaxed atoms nearest to the defect, and any others that moved far or hold much spin, with the moments that VASP found in their spheres.

| Atom | From the defect (Å) | Offset x, y, z (Å) | Moved (Å) | Moment (μB) |
|---|---|---|---|---|
| H19 | 2.15 | −1.49 0.77 1.34 | 0.21 | 0.01 |
| H21 | 2.19 | −1.47 0.96 −1.30 | 0.35 | 0.01 |
| H22 | 2.20 | 1.53 0.83 1.35 | 0.39 | 0.00 |
| H24 | 2.26 | 1.58 0.99 −1.28 | 0.33 | 0.00 |
| Au83 | 2.61 | −1.53 −2.03 −0.57 | 0.30 | 0.28 |
| H2 | 2.62 | 0.02 −2.57 −0.55 | 0.56 | 0.02 |
| Mg61 | 2.82 | −2.75 0.65 0.01 | 0.06 | 0.00 |
| Mg62 | 2.89 | 2.82 0.65 0.04 | 0.11 | 0.00 |
| H5 | 2.97 | 2.64 −1.34 0.24 | 0.09 | 0.00 |
| Rb78 | 3.08 | −0.02 3.07 −0.24 | 1.15 | 0.00 |
| H28 | 3.20 | 0.03 −0.88 3.08 | 0.03 | 0.00 |
| H20 | 3.38 | −3.06 −1.36 −0.45 | 0.31 | 0.00 |
| Mg63 | 3.50 | −1.40 0.46 3.17 | 0.03 | 0.00 |
| Mg64 | 3.52 | 1.52 0.45 3.15 | 0.04 | 0.00 |
| H23 | 4.12 | 3.12 2.68 0.09 | 0.37 | 0.00 |
| H8 | 4.15 | −2.00 −3.22 −1.68 | 0.28 | 0.12 |
| Rb81 | 6.20 | 0.23 −5.01 3.64 | 0.46 | 0.00 |
| H35 | 6.37 | −2.16 5.81 −1.45 | 0.32 | 0.00 |
| H41 | 7.03 | 2.58 6.10 −2.35 | 0.53 | 0.00 |

VASP's levels round the last filled one were these, in eV.

```
 spin component 1
 k-point     1 :       0.2300   -0.2300   -0.2920
  band No.  band energies     occupation
    119      -1.7403      1.00000
    120      -1.6380      1.00000
    121      -1.6002      1.00000
    122      -1.5144      1.00000
    123      -0.7458      1.00000
    124      -0.6480      1.00000
    125       1.8698      0.00000
    126       2.0572      0.00000
    127       2.1530      0.00000
    128       2.3333      0.00000
    129       2.6158      0.00000
    130       2.7427      0.00000
 spin component 2
 k-point     1 :       0.2300   -0.2300   -0.2920
  band No.  band energies     occupation
    118      -1.7922      1.00000
    119      -1.7267      1.00000
    120      -1.6312      1.00000
    121      -1.5829      1.00000
    122      -1.5117      1.00000
    123      -0.6549      1.00000
    124       0.5546      0.00000
    125       1.8901      0.00000
    126       2.0760      0.00000
    127       2.1658      0.00000
    128       2.3516      0.00000
    129       2.6577      0.00000
```

The mean potential at the atoms differs from the perfect cell's so that +0.085 eV is added to each, and the perfect cell's highest filled level, −0.614 eV, is taken away. The shares are from VASP's projections on the atoms.

| Spin | Band | Level (eV) | Filling | Atoms spanned | Largest shares |
|---|---|---|---|---|---|
| up | 124 | 0.05 | 1.00 | 4.2 | Au87 44%, H35 19%, Au83 5% |
| up | 125 | 2.57 | 0.00 | 15.6 | Rb74 14%, Au85 11%, Au88 8% |
| down | 123 | 0.04 | 1.00 | 3.6 | Au87 48%, H35 21%, K72 4% |
| down | 124 | 1.25 | 0.00 | 2.7 | Au83 58%, H8 16%, K73 4% |

VASP's potentials at the atoms were these, in eV.

```
       1 -36.8734       2 -38.3209       3 -36.5238       4 -36.8074       5 -38.2241
       6 -36.7895       7 -37.0179       8 -38.7680       9 -36.4880      10 -36.6656
      11 -38.3144      12 -37.0429      13 -36.5721      14 -38.1807      15 -36.7785
      16 -36.4680      17 -38.1349      18 -36.9785      19 -36.4906      20 -38.4319
      21 -36.5347      22 -36.3070      23 -38.2946      24 -36.4446      25 -37.3240
      26 -38.3943      27 -37.1232      28 -36.6045      29 -38.2562      30 -36.7535
      31 -37.0651      32 -38.4890      33 -36.4200      34 -37.0395      35 -36.8277
      36 -36.5966      37 -36.4531      38 -37.9847      39 -36.7986      40 -36.7405
      41 -38.2397      42 -37.0825      43 -36.5473      44 -38.0918      45 -36.9497
      46 -37.2798      47 -38.2292      48 -37.2416      49 -37.4881      50 -38.6494
      51 -37.4823      52 -37.1802      53 -38.3507      54 -37.2329      55 -44.0042
      56 -44.1054      57 -43.8917      58 -43.9347      59 -43.7255      60 -43.7479
      61 -44.2279      62 -44.1996      63 -43.7906      64 -43.6929      65 -44.0136
      66 -43.8682      67 -44.0273      68 -44.0747      69 -44.5767      70 -44.7380
      71 -44.7227      72 -17.0925      73 -17.2956      74 -18.1374      75 -17.6153
      76 -17.4766      77 -17.7659      78 -17.6329      79 -17.3595      80 -17.4431
      81 -17.7396      82 -78.4525      83 -79.3707      84 -78.5325      85 -78.7063
      86 -78.4851      87 -78.7963      88 -78.4836      89 -78.4369
```

The point-charge model gives +0.227 eV for the images. Beyond 4.80 Å the 55 far atoms' potentials differ from the model's by +0.067 V, with a scatter of 0.083 V. So E_corr = 0.227 − (−1)(0.067) = +0.294 eV.

E_defect − E_perfect = −794.1639 − (−801.5057) = 7.342 eV.

With the second sampling of k the same atoms gave this.

```
   1 F= -.79404192E+03 E0= -.79404192E+03  d E =-.153430E-18  mag=     1.0000
```

There the difference is −794.0419 − (−801.3666) = 7.325 eV. The error bar is √(0.017² + 0.083² + 0.002²), which is rounded to 0.09 eV.

Against the pure elements, with E_F = 0, E_f = 7.342 + (0.294) + (−4.028) + (−1)(−0.929) = 4.54 ± 0.09 eV. It becomes 4.54 + (−0.84) = 3.70 eV when K-rich and 4.54 + (−0.78) = 3.76 eV when K-poor.

##### Charge −2

VASP printed this energy after each step of the relaxation, in eV, and then these last iterations.

```
   1 F= -.79263748E+03 E0= -.79263748E+03  d E =-.282107E-11
   1 F= -.79359138E+03 E0= -.79359138E+03  d E =-.793591E+03
   2 F= -.79369637E+03 E0= -.79369637E+03  d E =-.793696E+03
   3 F= -.79383111E+03 E0= -.79383111E+03  d E =-.793831E+03
   4 F= -.79387887E+03 E0= -.79387887E+03  d E =-.793879E+03
   5 F= -.79393492E+03 E0= -.79393492E+03  d E =-.793935E+03
   6 F= -.79395860E+03 E0= -.79395860E+03  d E =-.793959E+03
   7 F= -.79399199E+03 E0= -.79399199E+03  d E =-.793992E+03
   8 F= -.79400857E+03 E0= -.79400857E+03  d E =-.794009E+03
   9 F= -.79402468E+03 E0= -.79402468E+03  d E =-.794025E+03
  10 F= -.79403885E+03 E0= -.79403885E+03  d E =-.794039E+03
  11 F= -.79404714E+03 E0= -.79404714E+03  d E =-.794047E+03
  12 F= -.79405422E+03 E0= -.79405422E+03  d E =-.794054E+03
  13 F= -.79405945E+03 E0= -.79405945E+03  d E =-.794059E+03
  14 F= -.79406335E+03 E0= -.79406335E+03  d E =-.794063E+03
  15 F= -.79406547E+03 E0= -.79406547E+03  d E =-.794065E+03
  16 F= -.79406741E+03 E0= -.79406741E+03  d E =-.794067E+03
  17 F= -.79406920E+03 E0= -.79406920E+03  d E =-.794069E+03
  18 F= -.79407016E+03 E0= -.79407016E+03  d E =-.794070E+03
   1 F= -.79407132E+03 E0= -.79407132E+03  d E =-.915537E-12

       N       E                     dE             d eps       ncg     rms          rms(c)
DAV:   1    -0.794102946413E+03   -0.79410E+03   -0.21127E+00   280   0.346E+00    0.866E-01
DAV:   2    -0.794074692540E+03    0.28254E-01   -0.11082E-01   272   0.768E-01    0.472E-01
DAV:   3    -0.794071243452E+03    0.34491E-02   -0.28826E-02   280   0.442E-01    0.242E-01
DAV:   4    -0.794071350845E+03   -0.10739E-03   -0.36951E-03   288   0.180E-01    0.105E-01
DAV:   5    -0.794071319225E+03    0.31620E-04   -0.33868E-04   176   0.618E-02
   1 F= -.79407132E+03 E0= -.79407132E+03  d E =-.915537E-12

  free  energy   TOTEN  =      -794.07131922 eV
  energy  without entropy=     -794.07131922  energy(sigma->0) =     -794.07131922
```

At this charge every ion could keep its nominal one. It started from the perfect crystal's positions, slightly shaken. In 20 steps F fell by 1.43 eV, E0 ended at −794.0713 eV, and the largest force ended at 0.030 eV/Å. Its electrons are even in number, and this run had no unpaired spins. The relaxation and the second sampling of k took 12 min of wall time on 16 CPU cores.

Its atoms are H 1 to 54, Mg 55 to 71, K 72 to 73, Rb 74 to 81 and Au 82 to 89. These are the relaxed atoms nearest to the defect, and any others that moved far.

| Atom | From the defect (Å) | Offset x, y, z (Å) | Moved (Å) |
|---|---|---|---|
| H19 | 2.16 | −1.48 0.82 1.35 | 0.23 |
| H2 | 2.18 | −0.47 −2.07 −0.48 | 0.48 |
| H22 | 2.25 | 1.55 0.88 1.37 | 0.44 |
| H21 | 2.30 | −1.48 1.18 −1.30 | 0.32 |
| H24 | 2.31 | 1.60 1.10 −1.25 | 0.42 |
| Mg61 | 2.58 | −2.56 0.31 −0.08 | 0.38 |
| Mg62 | 2.92 | 2.83 0.73 0.06 | 0.13 |
| H5 | 2.93 | 2.64 −1.26 0.22 | 0.11 |
| Au83 | 3.17 | −2.05 −2.21 −0.97 | 0.49 |
| H28 | 3.20 | 0.06 −0.83 3.08 | 0.07 |
| Rb78 | 3.25 | −0.05 3.24 −0.26 | 0.97 |
| Mg63 | 3.48 | −1.37 0.50 3.16 | 0.07 |
| H13 | 3.54 | 0.12 0.09 −3.54 | 0.11 |
| Mg64 | 3.56 | 1.54 0.50 3.17 | 0.08 |
| H26 | 4.12 | −3.25 2.52 0.27 | 0.32 |
| H23 | 4.17 | 3.14 2.74 0.13 | 0.39 |
| H20 | 4.32 | −3.68 −1.95 −1.15 | 0.89 |
| H8 | 4.62 | −1.87 −3.70 −2.04 | 0.39 |

VASP's levels round the last filled one were these, in eV.

```
 k-point     1 :       0.2300   -0.2300   -0.2920
  band No.  band energies     occupation
    119      -1.6481      2.00000
    120      -1.5996      2.00000
    121      -1.5761      2.00000
    122      -1.3875      2.00000
    123      -0.7656      2.00000
    124      -0.3534      2.00000
    125       1.9170      0.00000
    126       2.0344      0.00000
    127       2.1539      0.00000
    128       2.2839      0.00000
    129       2.6028      0.00000
    130       2.7809      0.00000
```

The mean potential at the atoms differs from the perfect cell's so that +0.074 eV is added to each, and the perfect cell's highest filled level, −0.614 eV, is taken away. The shares are from VASP's projections on the atoms.

| Band | Level (eV) | Filling | Atoms spanned | Largest shares |
|---|---|---|---|---|
| 124 | 0.34 | 1.00 | 3.5 | Au83 48%, H8 21%, Mg61 5% |
| 125 | 2.61 | 0.00 | 17.7 | Rb74 9%, Rb78 9%, Au89 9% |

VASP's potentials at the atoms were these, in eV.

```
       1 -36.9559       2 -37.2525       3 -36.6137       4 -36.9430       5 -38.3616
       6 -36.8666       7 -37.1540       8 -36.4988       9 -36.5457      10 -36.7726
      11 -38.2613      12 -37.1418      13 -36.6928      14 -38.3162      15 -36.8820
      16 -36.6150      17 -38.2012      18 -37.1138      19 -36.3063      20 -37.7735
      21 -36.4599      22 -36.4226      23 -38.4260      24 -36.5722      25 -37.1971
      26 -37.9304      27 -37.2501      28 -36.6633      29 -38.4250      30 -36.8273
      31 -37.1112      32 -38.3797      33 -36.5445      34 -37.1291      35 -36.9573
      36 -36.7544      37 -36.5300      38 -38.1552      39 -36.8653      40 -36.8346
      41 -38.1741      42 -37.0452      43 -36.5579      44 -37.9268      45 -37.0203
      46 -37.3985      47 -38.3537      48 -37.3368      49 -37.4759      50 -38.5368
      51 -37.5099      52 -37.3080      53 -38.4475      54 -37.0329      55 -44.0988
      56 -44.1831      57 -44.0183      58 -44.0591      59 -43.7789      60 -43.8960
      61 -44.0591      62 -44.3314      63 -43.8176      64 -43.7832      65 -44.1007
      66 -43.9190      67 -44.1197      68 -44.1492      69 -44.6871      70 -44.8460
      71 -44.7998      72 -17.1524      73 -17.0338      74 -18.0534      75 -17.5390
      76 -17.4620      77 -17.8675      78 -17.7621      79 -17.5107      80 -17.6409
      81 -17.6828      82 -78.5636      83 -78.3972      84 -78.5726      85 -78.6184
      86 -78.4498      87 -78.9142      88 -78.3816      89 -78.5480
```

The point-charge model gives +0.907 eV for the images. Beyond 4.80 Å the 57 far atoms' potentials differ from the model's by +0.040 V, with a scatter of 0.079 V. So E_corr = 0.907 − (−2)(0.040) = +0.987 eV.

E_defect − E_perfect = −794.0713 − (−801.5057) = 7.434 eV.

With the second sampling of k the same atoms gave this.

```
   1 F= -.79392448E+03 E0= -.79392448E+03  d E =-.453932E-18
```

There the difference is −793.9245 − (−801.3666) = 7.442 eV. The error bar is √(0.008² + 0.158² + 0.001²), which is rounded to 0.16 eV.

Against the pure elements, with E_F = 0, E_f = 7.434 + (0.987) + (−4.028) + (−2)(−0.929) = 6.25 ± 0.16 eV. It becomes 6.25 + (−0.84) = 5.41 eV when K-rich and 6.25 + (−0.78) = 5.47 eV when K-poor.

##### Its transition levels

Its lowest states cross where E_F = (6.25 − (1.61))/2 = 2.32 eV, from 0 to −2.

#### The Mg interstitial, from void 5

##### Charge +2

VASP printed this energy after each step of the relaxation, in eV, and then these last iterations.

```
   1 F= -.80701258E+03 E0= -.80701258E+03  d E =-.140696E-18
   1 F= -.80743277E+03 E0= -.80743277E+03  d E =-.807433E+03
   2 F= -.80749050E+03 E0= -.80749050E+03  d E =-.807490E+03
   3 F= -.80760315E+03 E0= -.80760315E+03  d E =-.807603E+03
   4 F= -.80762176E+03 E0= -.80762176E+03  d E =-.807622E+03
   5 F= -.80767568E+03 E0= -.80767568E+03  d E =-.807676E+03
   6 F= -.80768616E+03 E0= -.80768616E+03  d E =-.807686E+03
   7 F= -.80773426E+03 E0= -.80773426E+03  d E =-.807734E+03
   8 F= -.80774558E+03 E0= -.80774558E+03  d E =-.807746E+03
   9 F= -.80776787E+03 E0= -.80776787E+03  d E =-.807768E+03
  10 F= -.80777871E+03 E0= -.80777871E+03  d E =-.807779E+03
  11 F= -.80779136E+03 E0= -.80779136E+03  d E =-.807791E+03
  12 F= -.80779953E+03 E0= -.80779953E+03  d E =-.807800E+03
  13 F= -.80780365E+03 E0= -.80780365E+03  d E =-.807804E+03
  14 F= -.80780523E+03 E0= -.80780523E+03  d E =-.807805E+03
  15 F= -.80780733E+03 E0= -.80780733E+03  d E =-.807807E+03
  16 F= -.80780976E+03 E0= -.80780976E+03  d E =-.807810E+03
  17 F= -.80781131E+03 E0= -.80781131E+03  d E =-.807811E+03
  18 F= -.80781218E+03 E0= -.80781218E+03  d E =-.807812E+03
   1 F= -.80781304E+03 E0= -.80781304E+03  d E =-.311305E-18

       N       E                     dE             d eps       ncg     rms          rms(c)
DAV:   1    -0.807853261949E+03   -0.80785E+03   -0.30326E+00   280   0.412E+00    0.976E-01
DAV:   2    -0.807815886580E+03    0.37375E-01   -0.16919E-01   280   0.967E-01    0.532E-01
DAV:   3    -0.807812878024E+03    0.30086E-02   -0.32763E-02   280   0.542E-01    0.270E-01
DAV:   4    -0.807813100054E+03   -0.22203E-03   -0.72915E-03   296   0.248E-01    0.116E-01
DAV:   5    -0.807813043515E+03    0.56540E-04   -0.71348E-04   224   0.875E-02
   1 F= -.80781304E+03 E0= -.80781304E+03  d E =-.311305E-18

  free  energy   TOTEN  =      -807.81304351 eV
  energy  without entropy=     -807.81304351  energy(sigma->0) =     -807.81304351
```

At this charge every ion could keep its nominal one. It started from PET-MAD's structure, slightly shaken. In 20 steps F fell by 0.80 eV, E0 ended at −807.8130 eV, and the largest force ended at 0.030 eV/Å. Its electrons are even in number, and this run had no unpaired spins. The relaxation and the second sampling of k took 13 min of wall time on 16 CPU cores.

Its atoms are H 1 to 54, Mg 55 to 73, K 74 to 75, Rb 76 to 83 and Au 84 to 91. These are the relaxed atoms nearest to the defect, and any others that moved far.

| Atom | From the defect (Å) | Offset x, y, z (Å) | Moved (Å) |
|---|---|---|---|
| Mg73 (the defect's) | 0.00 | 0.00 0.00 0.00 |  |
| H2 | 1.89 | −1.30 −0.06 −1.37 | 1.04 |
| H4 | 2.00 | 1.30 0.83 1.27 | 0.26 |
| H11 | 2.03 | 0.65 −1.85 0.49 | 1.14 |
| H28 | 2.03 | −1.33 0.83 1.29 | 0.32 |
| H5 | 2.07 | 1.50 0.41 −1.36 | 0.48 |
| H22 | 2.11 | −0.09 2.06 −0.44 | 0.40 |
| Au84 | 2.89 | 1.12 −0.67 −2.58 | 0.29 |
| Mg65 | 2.89 | −0.04 2.43 1.57 | 0.16 |
| Mg62 | 2.99 | −1.64 1.72 −1.82 | 0.25 |
| H37 | 3.05 | −0.08 −0.96 2.89 | 0.18 |
| Au87 | 3.31 | 1.05 −3.10 −0.53 | 0.91 |
| Mg63 | 3.34 | 1.37 2.52 −1.71 | 0.10 |
| Mg59 | 3.52 | 1.40 0.16 3.22 | 0.20 |
| Rb82 | 3.90 | 3.78 −0.96 −0.11 | 0.67 |
| Rb83 | 4.09 | −1.50 −3.24 2.00 | 0.40 |
| Rb76 | 4.51 | −1.69 −3.26 −2.61 | 0.39 |
| H20 | 4.71 | −4.37 0.74 −1.57 | 1.01 |
| H50 | 4.86 | 1.45 −4.41 −1.44 | 0.59 |
| H21 | 4.90 | −2.91 2.63 −2.94 | 0.48 |
| Au85 | 4.99 | −4.06 −0.21 −2.88 | 0.86 |
| H8 | 5.68 | −3.75 −1.29 −4.07 | 0.68 |
| Rb78 | 6.03 | −5.96 −0.94 0.03 | 0.38 |
| H44 | 6.21 | 5.27 −3.14 0.93 | 0.36 |

VASP's levels round the last filled one were these, in eV.

```
 k-point     1 :       0.2300   -0.2300   -0.2920
  band No.  band energies     occupation
    119      -1.6842      2.00000
    120      -1.6415      2.00000
    121      -1.4424      2.00000
    122      -1.4142      2.00000
    123      -1.2766      2.00000
    124      -0.4095      2.00000
    125       1.9807      0.00000
    126       2.1604      0.00000
    127       2.2866      0.00000
    128       2.4038      0.00000
    129       2.6377      0.00000
    130       2.7643      0.00000
```

The mean potential at the atoms differs from the perfect cell's so that −0.084 eV is added to each, and the perfect cell's highest filled level, −0.614 eV, is taken away. The shares are from VASP's projections on the atoms.

| Band | Level (eV) | Filling | Atoms spanned | Largest shares |
|---|---|---|---|---|
| 124 | 0.12 | 1.00 | 3.7 | Au89 48%, H35 20%, Mg71 4% |
| 125 | 2.51 | 0.00 | 16.7 | Au87 14%, Rb77 9%, Rb76 8% |

VASP's potentials at the atoms were these, in eV.

```
       1 -36.4587       2 -36.9826       3 -36.8033       4 -37.4239       5 -38.7462
       6 -36.2162       7 -36.9081       8 -37.8556       9 -36.3498      10 -36.1699
      11 -38.7335      12 -36.5274      13 -36.5627      14 -38.1235      15 -36.8201
      16 -36.1377      17 -37.6733      18 -36.6874      19 -37.2713      20 -38.2057
      21 -37.3335      22 -37.5297      23 -38.2862      24 -37.2923      25 -37.2155
      26 -38.3901      27 -36.9462      28 -37.2384      29 -37.9107      30 -36.3071
      31 -36.5992      32 -38.0497      33 -36.8301      34 -36.6992      35 -36.4800
      36 -36.2618      37 -36.5744      38 -37.7711      39 -36.9836      40 -36.3284
      41 -37.8375      42 -36.6172      43 -36.2938      44 -37.8575      45 -36.9203
      46 -36.8427      47 -37.7962      48 -36.8134      49 -37.0797      50 -38.2992
      51 -37.1233      52 -37.1087      53 -38.0246      54 -37.2924      55 -43.6046
      56 -43.6126      57 -43.9167      58 -43.5605      59 -43.9432      60 -43.8579
      61 -44.5006      62 -44.6820      63 -44.5418      64 -43.9796      65 -44.1218
      66 -43.5916      67 -43.8818      68 -43.5387      69 -43.7295      70 -44.1634
      71 -44.3807      72 -44.5876      73 -44.9631      74 -16.9658      75 -16.6773
      76 -17.6942      77 -17.3810      78 -16.9650      79 -17.1054      80 -17.5113
      81 -16.9974      82 -17.3112      83 -17.1205      84 -78.5275      85 -78.1877
      86 -78.1181      87 -78.6701      88 -78.0488      89 -78.4374      90 -78.2822
      91 -78.2351
```

The point-charge model gives +0.907 eV for the images. Beyond 4.80 Å the 56 far atoms' potentials differ from the model's by −0.011 V, with a scatter of 0.188 V. So E_corr = 0.907 − (+2)(−0.011) = +0.929 eV.

E_defect − E_perfect = −807.8130 − (−801.5057) = −6.307 eV.

With the second sampling of k the same atoms gave this.

```
   1 F= -.80769694E+03 E0= -.80769694E+03  d E =-.178346E-18
```

There the difference is −807.6969 − (−801.3666) = −6.330 eV. The error bar is √(0.023² + 0.376² + 0.001²), which is rounded to 0.38 eV.

Against the pure elements, with E_F = 0, E_f = −6.307 + (0.929) − (−4.028) + (+2)(−0.929) = −3.21 ± 0.38 eV. It becomes −3.21 − (−0.84) = −2.37 eV when K-rich and −3.21 − (−0.78) = −2.43 eV when K-poor.

##### Charge +1

VASP printed this energy after each step of the relaxation, in eV, and then these last iterations.

```
   1 F= -.80484376E+03 E0= -.80484376E+03  d E =-.709285E-15  mag=     1.0000
   1 F= -.80552483E+03 E0= -.80552483E+03  d E =-.805525E+03  mag=     1.0000
   2 F= -.80562075E+03 E0= -.80562075E+03  d E =-.805621E+03  mag=     1.0000
   3 F= -.80576780E+03 E0= -.80576780E+03  d E =-.805768E+03  mag=     1.0000
   4 F= -.80581683E+03 E0= -.80581683E+03  d E =-.805817E+03  mag=     1.0000
   5 F= -.80590001E+03 E0= -.80590001E+03  d E =-.805900E+03  mag=     1.0000
   6 F= -.80592244E+03 E0= -.80592244E+03  d E =-.805922E+03  mag=     1.0000
   7 F= -.80597282E+03 E0= -.80597282E+03  d E =-.805973E+03  mag=     1.0000
   8 F= -.80600870E+03 E0= -.80600870E+03  d E =-.806009E+03  mag=     1.0000
   9 F= -.80602642E+03 E0= -.80602642E+03  d E =-.806026E+03  mag=     1.0000
  10 F= -.80605723E+03 E0= -.80605723E+03  d E =-.806057E+03  mag=     1.0000
  11 F= -.80606054E+03 E0= -.80606054E+03  d E =-.806061E+03  mag=     1.0000
  12 F= -.80607946E+03 E0= -.80607946E+03  d E =-.806079E+03  mag=     1.0000
  13 F= -.80608073E+03 E0= -.80608073E+03  d E =-.806081E+03  mag=     1.0000
  14 F= -.80609693E+03 E0= -.80609693E+03  d E =-.806097E+03  mag=     1.0000
  15 F= -.80609846E+03 E0= -.80609846E+03  d E =-.806098E+03  mag=     1.0000
  16 F= -.80610740E+03 E0= -.80610740E+03  d E =-.806107E+03  mag=     1.0000
  17 F= -.80611044E+03 E0= -.80611044E+03  d E =-.806110E+03  mag=     1.0000
  18 F= -.80611755E+03 E0= -.80611755E+03  d E =-.806118E+03  mag=     1.0000
  19 F= -.80612107E+03 E0= -.80612107E+03  d E =-.806121E+03  mag=     1.0000
  20 F= -.80612633E+03 E0= -.80612633E+03  d E =-.806126E+03  mag=     1.0000
  21 F= -.80612982E+03 E0= -.80612982E+03  d E =-.806130E+03  mag=     1.0000
  22 F= -.80613335E+03 E0= -.80613335E+03  d E =-.806133E+03  mag=     1.0000
  23 F= -.80613594E+03 E0= -.80613594E+03  d E =-.806136E+03  mag=     1.0000
  24 F= -.80613802E+03 E0= -.80613802E+03  d E =-.806138E+03  mag=     1.0000
  25 F= -.80613988E+03 E0= -.80613988E+03  d E =-.806140E+03  mag=     1.0000
   1 F= -.80614080E+03 E0= -.80614080E+03  d E =-.183003E-11  mag=     1.0000

       N       E                     dE             d eps       ncg     rms          rms(c)
DAV:   1    -0.806303492181E+03   -0.80630E+03   -0.10799E+01   564   0.742E+00    0.187E+00
DAV:   2    -0.806142720429E+03    0.16077E+00   -0.63552E-01   564   0.166E+00    0.979E-01
DAV:   3    -0.806139093967E+03    0.36265E-02   -0.10474E-01   584   0.814E-01    0.507E-01
DAV:   4    -0.806140638123E+03   -0.15442E-02   -0.13152E-02   608   0.356E-01    0.183E-01
DAV:   5    -0.806140797482E+03   -0.15936E-03   -0.11872E-03   608   0.103E-01
   1 F= -.80614080E+03 E0= -.80614080E+03  d E =-.183003E-11  mag=     1.0000

  free  energy   TOTEN  =      -806.14079748 eV
  energy  without entropy=     -806.14079748  energy(sigma->0) =     -806.14079748
```

It has 1 electron more than the nominal charges would give. It started from PET-MAD's structure, with the bonds round one or two ions bent to hold the extra charge, slightly shaken. In 27 steps F fell by 1.30 eV, E0 ended at −806.1408 eV, and the largest force ended at 0.066 eV/Å. The cell's moment is 1.00 μB. The relaxation and the second sampling of k took 23 min of wall time on 16 CPU cores.

Its atoms are H 1 to 54, Mg 55 to 73, K 74 to 75, Rb 76 to 83 and Au 84 to 91. These are the relaxed atoms nearest to the defect, and any others that moved far or hold much spin, with the moments that VASP found in their spheres.

| Atom | From the defect (Å) | Offset x, y, z (Å) | Moved (Å) | Moment (μB) |
|---|---|---|---|---|
| Mg73 (the defect's) | 0.00 | 0.00 0.00 0.00 |  | 0.07 |
| H2 | 1.93 | −1.21 0.11 −1.51 | 0.81 | 0.00 |
| H28 | 2.04 | −1.24 0.91 1.34 | 0.23 | 0.00 |
| H5 | 2.13 | 1.60 0.51 −1.30 | 0.37 | 0.00 |
| H4 | 2.15 | 1.44 0.89 1.33 | 0.27 | 0.00 |
| H22 | 2.18 | 0.04 2.14 −0.39 | 0.33 | 0.00 |
| Au84 | 2.79 | 1.26 −0.70 −2.39 | 0.38 | 0.03 |
| Mg65 | 2.93 | 0.11 2.45 1.61 | 0.10 | 0.00 |
| Mg62 | 3.01 | −1.49 1.89 −1.80 | 0.17 | 0.01 |
| H37 | 3.11 | 0.08 −0.92 2.97 | 0.18 | 0.00 |
| H11 | 3.38 | 1.68 −2.78 0.92 | 0.38 | 0.00 |
| Mg63 | 3.40 | 1.53 2.55 −1.65 | 0.10 | 0.00 |
| Mg67 | 3.58 | −1.37 0.20 3.30 | 0.15 | 0.00 |
| Mg59 | 3.62 | 1.54 0.22 3.26 | 0.19 | 0.00 |
| Rb82 | 3.88 | 3.76 −0.96 −0.01 | 0.48 | 0.01 |
| Rb83 | 3.93 | −1.15 −3.19 1.99 | 0.42 | 0.02 |
| H14 | 4.12 | 1.07 −1.86 −3.52 | 0.37 | 0.00 |
| H20 | 4.55 | −4.21 0.79 −1.51 | 0.98 | 0.00 |
| Au85 | 4.78 | −3.87 −0.20 −2.79 | 0.85 | 0.00 |
| H21 | 4.87 | −2.79 2.76 −2.88 | 0.41 | 0.00 |
| H50 | 5.13 | 1.46 −4.57 −1.82 | 0.37 | 0.00 |
| H8 | 5.47 | −3.55 −1.30 −3.95 | 0.63 | 0.00 |
| Rb78 | 5.89 | −5.82 −0.88 0.08 | 0.40 | 0.00 |
| H26 | 6.41 | −4.06 4.65 −1.73 | 0.41 | 0.00 |

VASP's levels round the last filled one were these, in eV.

```
 spin component 1
 k-point     1 :       0.2300   -0.2300   -0.2920
  band No.  band energies     occupation
    120      -1.6698      1.00000
    121      -1.4879      1.00000
    122      -1.4143      1.00000
    123      -1.2648      1.00000
    124      -0.5107      1.00000
    125       1.1501      1.00000
    126       2.2025      0.00000
    127       2.2778      0.00000
    128       2.3543      0.00000
    129       2.7310      0.00000
    130       2.7614      0.00000
    131       2.8309      0.00000
 spin component 2
 k-point     1 :       0.2300   -0.2300   -0.2920
  band No.  band energies     occupation
    119      -1.7298      1.00000
    120      -1.6513      1.00000
    121      -1.4833      1.00000
    122      -1.3928      1.00000
    123      -1.2510      1.00000
    124      -0.5069      1.00000
    125       1.8485      0.00000
    126       2.2294      0.00000
    127       2.3174      0.00000
    128       2.4040      0.00000
    129       2.7766      0.00000
    130       2.8420      0.00000
```

The mean potential at the atoms differs from the perfect cell's so that −0.068 eV is added to each, and the perfect cell's highest filled level, −0.614 eV, is taken away. The shares are from VASP's projections on the atoms.

| Spin | Band | Level (eV) | Filling | Atoms spanned | Largest shares |
|---|---|---|---|---|---|
| up | 125 | 1.70 | 1.00 | 10.7 | Mg73 20%, Au84 16%, Au87 12% |
| up | 126 | 2.75 | 0.00 | 16.5 | Rb80 14%, Au91 10%, Au86 9% |
| down | 124 | 0.04 | 1.00 | 3.7 | Au89 48%, H35 20%, Mg71 4% |
| down | 125 | 2.39 | 0.00 | 16.4 | Au84 13%, Au87 11%, Mg73 10% |

VASP's potentials at the atoms were these, in eV.

```
       1 -36.5547       2 -36.8940       3 -36.8288       4 -37.3335       5 -38.7472
       6 -36.2023       7 -36.9770       8 -37.7972       9 -36.4164      10 -36.2730
      11 -37.7005      12 -36.6426      13 -36.6225      14 -38.0866      15 -36.8994
      16 -36.2572      17 -37.7212      18 -36.7973      19 -37.2659      20 -38.1439
      21 -37.3883      22 -37.5488      23 -38.3617      24 -37.4101      25 -37.1665
      26 -38.3878      27 -37.0688      28 -37.3390      29 -38.0240      30 -36.4169
      31 -36.6828      32 -37.9083      33 -36.8947      34 -36.7450      35 -36.6011
      36 -36.3563      37 -36.6210      38 -37.8611      39 -37.0309      40 -36.4191
      41 -37.8124      42 -36.6800      43 -36.3311      44 -37.7987      45 -36.9410
      46 -36.9433      47 -37.9014      48 -36.9144      49 -37.1279      50 -38.2000
      51 -37.0888      52 -37.2160      53 -38.0626      54 -37.2353      55 -43.7214
      56 -43.7010      57 -43.9808      58 -43.6757      59 -43.9990      60 -43.9159
      61 -44.4365      62 -44.5087      63 -44.6323      64 -44.0081      65 -44.1507
      66 -43.6624      67 -43.9310      68 -43.6560      69 -43.8057      70 -44.2724
      71 -44.4345      72 -44.4212      73 -44.6953      74 -16.8988      75 -16.7466
      76 -17.6398      77 -17.1875      78 -17.0747      79 -17.2746      80 -17.7073
      81 -17.1161      82 -17.1766      83 -17.0820      84 -78.4369      85 -78.1014
      86 -78.1797      87 -78.1550      88 -78.0185      89 -78.5386      90 -78.2250
      91 -78.3343
```

The point-charge model gives +0.227 eV for the images. Beyond 4.80 Å the 56 far atoms' potentials differ from the model's by −0.036 V, with a scatter of 0.167 V. So E_corr = 0.227 − (+1)(−0.036) = +0.262 eV.

E_defect − E_perfect = −806.1408 − (−801.5057) = −4.635 eV.

With the second sampling of k the same atoms gave this.

```
   1 F= -.80600424E+03 E0= -.80600424E+03  d E =-.470026E-12  mag=     1.0000
```

There the difference is −806.0042 − (−801.3666) = −4.638 eV. The error bar is √(0.003² + 0.167² + 0.002²), which is rounded to 0.17 eV.

Against the pure elements, with E_F = 0, E_f = −4.635 + (0.262) − (−4.028) + (+1)(−0.929) = −1.27 ± 0.17 eV. It becomes −1.27 − (−0.84) = −0.43 eV when K-rich and −1.27 − (−0.78) = −0.50 eV when K-poor.

##### Charge 0

VASP printed this energy after each step of the relaxation, in eV, and then these last iterations.

```
   1 F= -.80298304E+03 E0= -.80298304E+03  d E =-.798026E-05
   1 F= -.80358320E+03 E0= -.80358320E+03  d E =-.803583E+03
   2 F= -.80373320E+03 E0= -.80373320E+03  d E =-.803733E+03
   3 F= -.80400442E+03 E0= -.80400442E+03  d E =-.804004E+03
   4 F= -.80410394E+03 E0= -.80410394E+03  d E =-.804104E+03
   5 F= -.80419458E+03 E0= -.80419458E+03  d E =-.804195E+03
   6 F= -.80421512E+03 E0= -.80421512E+03  d E =-.804215E+03
   7 F= -.80429024E+03 E0= -.80429024E+03  d E =-.804290E+03
   8 F= -.80428051E+03 E0= -.80428051E+03  d E =-.804281E+03
   9 F= -.80434013E+03 E0= -.80434013E+03  d E =-.804340E+03
  10 F= -.80431870E+03 E0= -.80431870E+03  d E =-.804319E+03
  11 F= -.80438488E+03 E0= -.80438488E+03  d E =-.804385E+03
  12 F= -.80442812E+03 E0= -.80442812E+03  d E =-.804428E+03
  13 F= -.80433906E+03 E0= -.80433906E+03  d E =-.804339E+03
  14 F= -.80446819E+03 E0= -.80446819E+03  d E =-.804468E+03
  15 F= -.80447755E+03 E0= -.80447755E+03  d E =-.804478E+03
  16 F= -.80450171E+03 E0= -.80450171E+03  d E =-.804502E+03
  17 F= -.80450812E+03 E0= -.80450812E+03  d E =-.804508E+03
  18 F= -.80452314E+03 E0= -.80452314E+03  d E =-.804523E+03
  19 F= -.80452661E+03 E0= -.80452661E+03  d E =-.804527E+03
  20 F= -.80454100E+03 E0= -.80454100E+03  d E =-.804541E+03
  21 F= -.80454413E+03 E0= -.80454413E+03  d E =-.804544E+03
  22 F= -.80455377E+03 E0= -.80455377E+03  d E =-.804554E+03
  23 F= -.80455340E+03 E0= -.80455340E+03  d E =-.804553E+03
  24 F= -.80456293E+03 E0= -.80456293E+03  d E =-.804563E+03
  25 F= -.80456506E+03 E0= -.80456506E+03  d E =-.804565E+03
  26 F= -.80456927E+03 E0= -.80456927E+03  d E =-.804569E+03
  27 F= -.80457156E+03 E0= -.80457156E+03  d E =-.804572E+03
  28 F= -.80457415E+03 E0= -.80457415E+03  d E =-.804574E+03
  29 F= -.80457625E+03 E0= -.80457625E+03  d E =-.804576E+03
  30 F= -.80457834E+03 E0= -.80457834E+03  d E =-.804578E+03
   1 F= -.80457966E+03 E0= -.80457966E+03  d E =-.715067E-24

       N       E                     dE             d eps       ncg     rms          rms(c)
DAV:   1    -0.804638926802E+03   -0.80464E+03   -0.41984E+00   296   0.479E+00    0.115E+00
DAV:   2    -0.804583574136E+03    0.55353E-01   -0.23265E-01   292   0.112E+00    0.629E-01
DAV:   3    -0.804579110531E+03    0.44636E-02   -0.52188E-02   296   0.640E-01    0.333E-01
DAV:   4    -0.804579716802E+03   -0.60627E-03   -0.85579E-03   312   0.268E-01    0.147E-01
DAV:   5    -0.804579664825E+03    0.51976E-04   -0.78416E-04   264   0.886E-02
   1 F= -.80457966E+03 E0= -.80457966E+03  d E =-.715067E-24

  free  energy   TOTEN  =      -804.57966483 eV
  energy  without entropy=     -804.57966483  energy(sigma->0) =     -804.57966483
```

It has 2 electrons more than the nominal charges would give. It started from PET-MAD's structure, slightly shaken. In 32 steps F fell by 1.60 eV, E0 ended at −804.5797 eV, and the largest force ended at 0.036 eV/Å. Its electrons are even in number, and this run had no unpaired spins. The relaxation and the second sampling of k took 49 min of wall time on 16 CPU cores.

Its atoms are H 1 to 54, Mg 55 to 73, K 74 to 75, Rb 76 to 83 and Au 84 to 91. These are the relaxed atoms nearest to the defect, and any others that moved far.

| Atom | From the defect (Å) | Offset x, y, z (Å) | Moved (Å) |
|---|---|---|---|
| Mg73 (the defect's) | 0.00 | 0.00 0.00 0.00 |  |
| H2 | 1.95 | −1.03 0.92 −1.37 | 0.58 |
| H5 | 2.37 | 1.76 1.27 −0.94 | 0.20 |
| H28 | 2.42 | −0.92 1.54 1.63 | 0.32 |
| Au84 | 2.71 | 1.62 0.16 −2.16 | 0.18 |
| H22 | 3.10 | 0.37 3.08 −0.09 | 0.10 |
| H4 | 3.11 | 1.94 1.67 1.77 | 0.14 |
| Mg62 | 3.25 | −1.08 2.74 −1.37 | 0.09 |
| H11 | 3.28 | 2.00 −2.24 1.31 | 0.36 |
| Au87 | 3.30 | 1.68 −2.83 −0.18 | 0.48 |
| H37 | 3.51 | 0.46 −0.25 3.47 | 0.17 |
| Mg65 | 3.57 | 0.48 3.02 1.85 | 0.11 |
| Rb83 | 3.65 | −0.86 −2.54 2.47 | 0.36 |
| Rb76 | 3.73 | −1.24 −2.66 −2.30 | 0.55 |
| H50 | 4.18 | 1.45 −3.56 −1.64 | 0.89 |
| H17 | 4.21 | −3.44 −2.08 1.24 | 0.30 |
| Au85 | 4.34 | −3.55 0.51 −2.44 | 0.90 |
| H20 | 4.42 | −3.95 1.55 −1.22 | 0.87 |
| H8 | 4.83 | −3.22 −0.65 −3.54 | 0.60 |
| H21 | 4.96 | −2.41 3.55 −2.49 | 0.32 |
| Rb78 | 5.46 | −5.44 −0.15 0.41 | 0.37 |
| Mg72 | 6.04 | 2.15 −5.52 −1.14 | 0.56 |
| H6 | 6.18 | 2.31 −5.19 2.44 | 0.42 |
| H25 | 6.38 | −5.43 3.34 0.01 | 0.30 |

VASP's levels round the last filled one were these, in eV.

```
 k-point     1 :       0.2300   -0.2300   -0.2920
  band No.  band energies     occupation
    120      -1.6856      2.00000
    121      -1.5290      2.00000
    122      -1.4583      2.00000
    123      -1.2035      2.00000
    124      -0.5186      2.00000
    125       0.9951      2.00000
    126       2.1589      0.00000
    127       2.2718      0.00000
    128       2.3748      0.00000
    129       2.6449      0.00000
    130       2.7907      0.00000
    131       2.8554      0.00000
```

The mean potential at the atoms differs from the perfect cell's so that −0.074 eV is added to each, and the perfect cell's highest filled level, −0.614 eV, is taken away. The shares are from VASP's projections on the atoms.

| Band | Level (eV) | Filling | Atoms spanned | Largest shares |
|---|---|---|---|---|
| 125 | 1.53 | 1.00 | 9.4 | Mg73 22%, Au87 16%, Au84 13% |
| 126 | 2.70 | 0.00 | 19.4 | Rb80 10%, Au91 9%, Au86 8% |

E_defect − E_perfect = −804.5797 − (−801.5057) = −3.074 eV.

With the second sampling of k the same atoms gave this.

```
   1 F= -.80442815E+03 E0= -.80442815E+03  d E =-.467273E-19
```

There the difference is −804.4281 − (−801.3666) = −3.062 eV. The error bar is √(0.012² + 0.001²), which is rounded to 0.01 eV.

Against the pure elements, with E_F = 0, E_f = −3.074 − (−4.028) = 0.95 ± 0.01 eV. It becomes 0.95 − (−0.84) = 1.79 eV when K-rich and 0.95 − (−0.78) = 1.73 eV when K-poor.

##### Its transition levels

Its lowest states cross where E_F = (−1.27 − (−3.21))/1 = 1.93 eV, from +2 to +1 and E_F = (0.95 − (−1.27))/1 = 2.23 eV, from +1 to 0.

#### The Mg-on-K antisite, on site K1

##### Charge +1

VASP printed this energy after each step of the relaxation, in eV, and then these last iterations.

```
   1 F= -.79788375E+03 E0= -.79788375E+03  d E =-.299577E-22
   1 F= -.79859955E+03 E0= -.79859955E+03  d E =-.798600E+03
   2 F= -.79905822E+03 E0= -.79905822E+03  d E =-.799058E+03
   3 F= -.79932517E+03 E0= -.79932517E+03  d E =-.799325E+03
   4 F= -.79928673E+03 E0= -.79928673E+03  d E =-.799287E+03
   5 F= -.79942830E+03 E0= -.79942830E+03  d E =-.799428E+03
   6 F= -.79946084E+03 E0= -.79946084E+03  d E =-.799461E+03
   7 F= -.79949531E+03 E0= -.79949531E+03  d E =-.799495E+03
   8 F= -.79951957E+03 E0= -.79951957E+03  d E =-.799520E+03
   9 F= -.79954660E+03 E0= -.79954660E+03  d E =-.799547E+03
  10 F= -.79956385E+03 E0= -.79956385E+03  d E =-.799564E+03
  11 F= -.79959469E+03 E0= -.79959469E+03  d E =-.799595E+03
  12 F= -.79959690E+03 E0= -.79959690E+03  d E =-.799597E+03
  13 F= -.79962257E+03 E0= -.79962257E+03  d E =-.799623E+03
  14 F= -.79962336E+03 E0= -.79962336E+03  d E =-.799623E+03
  15 F= -.79963913E+03 E0= -.79963913E+03  d E =-.799639E+03
  16 F= -.79964192E+03 E0= -.79964192E+03  d E =-.799642E+03
  17 F= -.79965099E+03 E0= -.79965099E+03  d E =-.799651E+03
  18 F= -.79965166E+03 E0= -.79965166E+03  d E =-.799652E+03
  19 F= -.79965834E+03 E0= -.79965834E+03  d E =-.799658E+03
  20 F= -.79965792E+03 E0= -.79965792E+03  d E =-.799658E+03
  21 F= -.79966235E+03 E0= -.79966235E+03  d E =-.799662E+03
  22 F= -.79966246E+03 E0= -.79966246E+03  d E =-.799662E+03
  23 F= -.79966460E+03 E0= -.79966460E+03  d E =-.799665E+03
   1 F= -.79966485E+03 E0= -.79966485E+03  d E =-.530234E-16

       N       E                     dE             d eps       ncg     rms          rms(c)
DAV:   1    -0.799798321478E+03   -0.79980E+03   -0.88749E+00   280   0.691E+00    0.167E+00
DAV:   2    -0.799672791995E+03    0.12553E+00   -0.52084E-01   280   0.166E+00    0.898E-01
DAV:   3    -0.799664018282E+03    0.87737E-02   -0.11032E-01   280   0.847E-01    0.461E-01
DAV:   4    -0.799665148410E+03   -0.11301E-02   -0.19662E-02   296   0.431E-01    0.214E-01
DAV:   5    -0.799664924895E+03    0.22351E-03   -0.18283E-03   296   0.142E-01    0.690E-02
DAV:   6    -0.799664850336E+03    0.74560E-04   -0.28396E-04   192   0.709E-02
   1 F= -.79966485E+03 E0= -.79966485E+03  d E =-.530234E-16

  free  energy   TOTEN  =      -799.66485034 eV
  energy  without entropy=     -799.66485034  energy(sigma->0) =     -799.66485034
```

At this charge every ion could keep its nominal one. It started from the perfect crystal's positions, slightly shaken. In 25 steps F fell by 1.78 eV, E0 ended at −799.6649 eV, and the largest force ended at 0.053 eV/Å. Its electrons are even in number, and this run had no unpaired spins. The relaxation and the second sampling of k took 13 min of wall time on 16 CPU cores.

Its atoms are H 1 to 54, Mg 55 to 73, K 74, Rb 75 to 82 and Au 83 to 90. These are the relaxed atoms nearest to the defect, and any others that moved far.

| Atom | From the defect (Å) | Offset x, y, z (Å) | Moved (Å) |
|---|---|---|---|
| Mg64 (the defect's) | 0.00 | 0.00 0.00 0.00 | 0.72 |
| H35 | 1.95 | 1.35 1.37 0.26 | 0.39 |
| H39 | 2.02 | 1.00 −1.56 −0.82 | 0.23 |
| H14 | 2.03 | −1.79 0.97 −0.02 | 0.99 |
| H26 | 2.05 | 0.36 −1.36 1.50 | 0.93 |
| H3 | 2.11 | −0.32 0.16 −2.08 | 0.32 |
| H45 | 2.47 | −1.72 −1.62 −0.71 | 0.28 |
| Au89 | 3.03 | 0.78 −0.56 2.87 | 0.78 |
| Mg66 | 3.21 | 1.07 −1.07 −2.83 | 0.06 |
| Au83 | 3.22 | −2.06 2.32 0.86 | 0.66 |
| Mg68 | 3.26 | −0.43 −3.09 −0.97 | 0.13 |
| Mg65 | 3.39 | −1.88 −0.95 −2.66 | 0.16 |
| H50 | 3.45 | −2.25 −1.67 2.02 | 0.20 |
| H54 | 3.58 | −0.50 −3.42 0.95 | 0.09 |
| Rb78 | 3.80 | −0.63 2.91 −2.36 | 0.50 |
| H44 | 4.42 | 1.29 0.21 4.22 | 0.51 |
| H5 | 4.76 | −2.53 3.63 1.76 | 0.60 |

VASP's levels round the last filled one were these, in eV.

```
 k-point     1 :       0.2300   -0.2300   -0.2920
  band No.  band energies     occupation
    116      -1.7179      2.00000
    117      -1.5591      2.00000
    118      -1.4166      2.00000
    119      -1.3226      2.00000
    120      -1.0475      2.00000
    121      -0.5990      2.00000
    122       2.0269      0.00000
    123       2.1512      0.00000
    124       2.2729      0.00000
    125       2.3616      0.00000
    126       2.7178      0.00000
    127       2.8779      0.00000
```

The mean potential at the atoms differs from the perfect cell's so that −0.040 eV is added to each, and the perfect cell's highest filled level, −0.614 eV, is taken away. The shares are from VASP's projections on the atoms.

| Band | Level (eV) | Filling | Atoms spanned | Largest shares |
|---|---|---|---|---|
| 121 | −0.02 | 1.00 | 3.7 | Au84 47%, H8 22%, Mg62 4% |
| 122 | 2.60 | 0.00 | 14.5 | Au89 15%, Rb81 12%, Au83 9% |

VASP's potentials at the atoms were these, in eV.

```
       1 -36.5537       2 -38.0897       3 -37.1616       4 -36.9568       5 -38.1077
       6 -36.3148       7 -36.8473       8 -36.6709       9 -36.3833      10 -36.2942
      11 -37.7122      12 -36.6830      13 -36.5438      14 -38.5127      15 -36.8143
      16 -36.3173      17 -37.7046      18 -36.7828      19 -37.0468      20 -37.9967
      21 -37.1437      22 -37.4443      23 -38.2723      24 -37.2592      25 -37.1993
      26 -38.5211      27 -37.1449      28 -36.9167      29 -38.2734      30 -36.3730
      31 -36.6649      32 -38.0719      33 -36.6417      34 -36.9055      35 -36.9023
      36 -36.4440      37 -36.5496      38 -37.8839      39 -37.3318      40 -36.4383
      41 -37.8681      42 -36.7492      43 -36.3738      44 -37.8832      45 -36.9421
      46 -37.0580      47 -38.0866      48 -36.9617      49 -37.0893      50 -38.0212
      51 -37.1827      52 -37.2268      53 -38.0604      54 -37.0878      55 -43.7752
      56 -43.7621      57 -43.8818      58 -43.7060      59 -43.8815      60 -43.8343
      61 -44.5681      62 -44.5566      63 -44.6243      64 -45.0993      65 -44.0624
      66 -44.1294      67 -43.7995      68 -43.7912      69 -43.7107      70 -43.9392
      71 -44.4003      72 -44.7470      73 -44.4301      74 -16.8443      75 -17.6412
      76 -17.3731      77 -17.2130      78 -17.6056      79 -17.7740      80 -17.2564
      81 -17.1794      82 -17.3209      83 -78.3618      84 -78.6725      85 -78.1400
      86 -78.1004      87 -78.1712      88 -78.6101      89 -78.4527      90 -78.3094
```

The point-charge model gives +0.227 eV for the images. Beyond 4.80 Å the 55 far atoms' potentials differ from the model's by −0.016 V, with a scatter of 0.077 V. So E_corr = 0.227 − (+1)(−0.016) = +0.243 eV.

E_defect − E_perfect = −799.6649 − (−801.5057) = 1.841 eV.

With the second sampling of k the same atoms gave this.

```
   1 F= -.79952714E+03 E0= -.79952714E+03  d E =-.151135E-15
```

There the difference is −799.5271 − (−801.3666) = 1.839 eV. The error bar is √(0.001² + 0.077² + 0.002²), which is rounded to 0.08 eV.

Against the pure elements, with E_F = 0, E_f = 1.841 + (0.243) + (−5.709) − (−4.028) + (+1)(−0.929) = −0.53 ± 0.08 eV. It becomes −0.53 + (−0.90) − (−0.84) = −0.59 eV when K-rich and −0.53 + (−0.97) − (−0.78) = −0.72 eV when K-poor.

##### Charge 0

VASP printed this energy after each step of the relaxation, in eV, and then these last iterations.

```
   1 F= -.79710113E+03 E0= -.79710113E+03  d E =-.453209E-17  mag=     1.0000
   1 F= -.79718269E+03 E0= -.79718269E+03  d E =-.797183E+03  mag=     1.0000
   2 F= -.79734024E+03 E0= -.79734024E+03  d E =-.797340E+03  mag=     1.0000
   3 F= -.79732783E+03 E0= -.79732783E+03  d E =-.797328E+03  mag=     1.0000
   4 F= -.79751466E+03 E0= -.79751466E+03  d E =-.797515E+03  mag=     1.0000
   5 F= -.79742095E+03 E0= -.79742095E+03  d E =-.797421E+03  mag=     1.0000
   6 F= -.79755012E+03 E0= -.79755012E+03  d E =-.797550E+03  mag=     1.0000
   7 F= -.79758627E+03 E0= -.79758627E+03  d E =-.797586E+03  mag=     1.0000
   8 F= -.79761761E+03 E0= -.79761761E+03  d E =-.797618E+03  mag=     1.0000
   9 F= -.79763592E+03 E0= -.79763592E+03  d E =-.797636E+03  mag=     1.0000
  10 F= -.79767551E+03 E0= -.79767551E+03  d E =-.797676E+03  mag=     1.0000
  11 F= -.79773729E+03 E0= -.79773729E+03  d E =-.797737E+03  mag=     1.0000
  12 F= -.79775641E+03 E0= -.79775641E+03  d E =-.797756E+03  mag=     1.0000
  13 F= -.79775864E+03 E0= -.79775864E+03  d E =-.797759E+03  mag=     1.0000
  14 F= -.79780641E+03 E0= -.79780641E+03  d E =-.797806E+03  mag=     1.0000
  15 F= -.79782784E+03 E0= -.79782784E+03  d E =-.797828E+03  mag=     1.0000
  16 F= -.79783285E+03 E0= -.79783285E+03  d E =-.797833E+03  mag=     1.0000
  17 F= -.79784853E+03 E0= -.79784853E+03  d E =-.797849E+03  mag=     1.0000
  18 F= -.79785123E+03 E0= -.79785123E+03  d E =-.797851E+03  mag=     1.0000
  19 F= -.79785959E+03 E0= -.79785959E+03  d E =-.797860E+03  mag=     1.0000
  20 F= -.79785930E+03 E0= -.79785930E+03  d E =-.797859E+03  mag=     1.0000
  21 F= -.79786473E+03 E0= -.79786473E+03  d E =-.797865E+03  mag=     1.0000
  22 F= -.79786553E+03 E0= -.79786553E+03  d E =-.797866E+03  mag=     1.0000
  23 F= -.79786818E+03 E0= -.79786818E+03  d E =-.797868E+03  mag=     1.0000
  24 F= -.79786813E+03 E0= -.79786813E+03  d E =-.797868E+03  mag=     1.0000
  25 F= -.79787031E+03 E0= -.79787031E+03  d E =-.797870E+03  mag=     1.0000
   1 F= -.79787070E+03 E0= -.79787070E+03  d E =-.115342E-11  mag=     1.0000

       N       E                     dE             d eps       ncg     rms          rms(c)
DAV:   1    -0.797891688852E+03   -0.79789E+03   -0.16766E+00   560   0.324E+00    0.749E-01
DAV:   2    -0.797873382377E+03    0.18306E-01   -0.76013E-02   560   0.666E-01    0.427E-01
DAV:   3    -0.797870697266E+03    0.26851E-02   -0.19943E-02   592   0.388E-01    0.205E-01
DAV:   4    -0.797870755156E+03   -0.57890E-04   -0.32795E-03   592   0.174E-01    0.893E-02
DAV:   5    -0.797870699367E+03    0.55789E-04   -0.32268E-04   392   0.585E-02
   1 F= -.79787070E+03 E0= -.79787070E+03  d E =-.115342E-11  mag=     1.0000

  free  energy   TOTEN  =      -797.87069937 eV
  energy  without entropy=     -797.87069937  energy(sigma->0) =     -797.87069937
```

It has 1 electron more than the nominal charges would give. It started from PET-MAD's structure, with the bonds round one or two ions bent to hold the extra charge, slightly shaken. In 27 steps F fell by 0.77 eV, E0 ended at −797.8707 eV, and the largest force ended at 0.042 eV/Å. The cell's moment is 1.00 μB. The relaxation and the second sampling of k took 18 min of wall time on 16 CPU cores.

Its atoms are H 1 to 54, Mg 55 to 73, K 74, Rb 75 to 82 and Au 83 to 90. These are the relaxed atoms nearest to the defect, and any others that moved far or hold much spin, with the moments that VASP found in their spheres.

| Atom | From the defect (Å) | Offset x, y, z (Å) | Moved (Å) | Moment (μB) |
|---|---|---|---|---|
| Mg64 (the defect's) | 0.00 | 0.00 0.00 0.00 | 0.63 | 0.07 |
| H35 | 2.00 | 1.27 1.50 −0.40 | 0.38 | 0.01 |
| H39 | 2.11 | 0.76 −1.31 −1.47 | 0.48 | 0.00 |
| H26 | 2.15 | 0.97 −1.55 1.13 | 0.25 | 0.00 |
| H50 | 2.38 | −1.83 −1.38 0.64 | 0.65 | 0.00 |
| Au89 | 2.76 | 1.11 −0.57 2.46 | 0.21 | 0.03 |
| Au86 | 2.88 | −2.03 −0.47 1.99 | 0.64 | 0.05 |
| H45 | 3.10 | −2.03 −1.60 −1.72 | 0.10 | 0.00 |
| H14 | 3.24 | −2.70 1.50 −0.96 | 0.15 | 0.00 |
| H54 | 3.29 | −0.53 −3.24 0.08 | 0.06 | 0.00 |
| H3 | 3.41 | −0.54 0.32 −3.35 | 0.14 | 0.00 |
| Mg68 | 3.48 | −0.57 −2.91 −1.83 | 0.18 | 0.00 |
| Au88 | 3.64 | 1.71 3.18 0.45 | 0.10 | 0.01 |
| Au83 | 3.71 | −2.60 2.64 0.20 | 0.19 | 0.01 |
| H11 | 4.14 | −2.43 0.39 3.33 | 0.43 | 0.00 |

VASP's levels round the last filled one were these, in eV.

```
 spin component 1
 k-point     1 :       0.2300   -0.2300   -0.2920
  band No.  band energies     occupation
    117      -1.5469      1.00000
    118      -1.4816      1.00000
    119      -1.3863      1.00000
    120      -1.1535      1.00000
    121      -0.5635      1.00000
    122       1.2825      1.00000
    123       2.0917      0.00000
    124       2.2239      0.00000
    125       2.2787      0.00000
    126       2.6576      0.00000
    127       2.7723      0.00000
    128       2.9213      0.00000
 spin component 2
 k-point     1 :       0.2300   -0.2300   -0.2920
  band No.  band energies     occupation
    116      -1.7147      1.00000
    117      -1.5127      1.00000
    118      -1.4645      1.00000
    119      -1.3792      1.00000
    120      -1.1118      1.00000
    121      -0.5569      1.00000
    122       1.8466      0.00000
    123       2.1294      0.00000
    124       2.2469      0.00000
    125       2.3160      0.00000
    126       2.7513      0.00000
    127       2.8365      0.00000
```

The mean potential at the atoms differs from the perfect cell's so that −0.036 eV is added to each, and the perfect cell's highest filled level, −0.614 eV, is taken away. The shares are from VASP's projections on the atoms.

| Spin | Band | Level (eV) | Filling | Atoms spanned | Largest shares |
|---|---|---|---|---|---|
| up | 122 | 1.86 | 1.00 | 9.2 | Au86 23%, Mg64 15%, Au89 12% |
| up | 123 | 2.67 | 0.00 | 16.5 | Rb79 10%, Rb75 10%, Au89 9% |
| down | 121 | 0.02 | 1.00 | 3.6 | Au84 48%, H8 20%, K74 4% |
| down | 122 | 2.42 | 0.00 | 12.2 | Au86 17%, Mg64 13%, Au89 12% |

E_defect − E_perfect = −797.8707 − (−801.5057) = 3.635 eV.

With the second sampling of k the same atoms gave this.

```
   1 F= -.79771799E+03 E0= -.79771799E+03  d E =-.181975E-15  mag=     1.0000
```

There the difference is −797.7180 − (−801.3666) = 3.649 eV. The error bar is √(0.014² + 0.001²), which is rounded to 0.02 eV.

Against the pure elements, with E_F = 0, E_f = 3.635 + (−5.709) − (−4.028) = 1.95 ± 0.02 eV. It becomes 1.95 + (−0.90) − (−0.84) = 1.89 eV when K-rich and 1.95 + (−0.97) − (−0.78) = 1.76 eV when K-poor.

##### Charge −1

VASP printed this energy after each step of the relaxation, in eV, and then these last iterations.

```
   1 F= -.79568571E+03 E0= -.79568571E+03  d E =-.352203E-13
   1 F= -.79573386E+03 E0= -.79573386E+03  d E =-.795734E+03
   2 F= -.79589163E+03 E0= -.79589163E+03  d E =-.795892E+03
   3 F= -.79592347E+03 E0= -.79592347E+03  d E =-.795923E+03
   4 F= -.79617313E+03 E0= -.79617313E+03  d E =-.796173E+03
   5 F= -.79616686E+03 E0= -.79616686E+03  d E =-.796167E+03
   6 F= -.79625881E+03 E0= -.79625881E+03  d E =-.796259E+03
   7 F= -.79625694E+03 E0= -.79625694E+03  d E =-.796257E+03
   8 F= -.79631584E+03 E0= -.79631584E+03  d E =-.796316E+03
   9 F= -.79633554E+03 E0= -.79633554E+03  d E =-.796336E+03
  10 F= -.79637486E+03 E0= -.79637486E+03  d E =-.796375E+03
  11 F= -.79636864E+03 E0= -.79636864E+03  d E =-.796369E+03
  12 F= -.79639806E+03 E0= -.79639806E+03  d E =-.796398E+03
  13 F= -.79639815E+03 E0= -.79639815E+03  d E =-.796398E+03
  14 F= -.79640815E+03 E0= -.79640815E+03  d E =-.796408E+03
  15 F= -.79640958E+03 E0= -.79640958E+03  d E =-.796410E+03
  16 F= -.79641572E+03 E0= -.79641572E+03  d E =-.796416E+03
  17 F= -.79641693E+03 E0= -.79641693E+03  d E =-.796417E+03
  18 F= -.79642046E+03 E0= -.79642046E+03  d E =-.796420E+03
  19 F= -.79642168E+03 E0= -.79642168E+03  d E =-.796422E+03
  20 F= -.79642369E+03 E0= -.79642369E+03  d E =-.796424E+03
   1 F= -.79642403E+03 E0= -.79642403E+03  d E =-.435213E-20

       N       E                     dE             d eps       ncg     rms          rms(c)
DAV:   1    -0.796565144565E+03   -0.79657E+03   -0.72630E+00   280   0.681E+00    0.166E+00
DAV:   2    -0.796442504029E+03    0.12264E+00   -0.54027E-01   280   0.180E+00    0.887E-01
DAV:   3    -0.796424427919E+03    0.18076E-01   -0.14197E-01   280   0.128E+00    0.536E-01
DAV:   4    -0.796425074479E+03   -0.64656E-03   -0.28049E-02   296   0.493E-01    0.271E-01
DAV:   5    -0.796424154147E+03    0.92033E-03   -0.39434E-03   296   0.214E-01    0.105E-01
DAV:   6    -0.796424028258E+03    0.12589E-03   -0.13552E-03   272   0.140E-01
   1 F= -.79642403E+03 E0= -.79642403E+03  d E =-.435213E-20

  free  energy   TOTEN  =      -796.42402826 eV
  energy  without entropy=     -796.42402826  energy(sigma->0) =     -796.42402826
```

It has 2 electrons more than the nominal charges would give. It started from the perfect crystal's positions, slightly shaken. In 22 steps F fell by 0.74 eV, E0 ended at −796.4240 eV, and the largest force ended at 0.036 eV/Å. Its electrons are even in number, and this run had no unpaired spins. The relaxation and the second sampling of k took 17 min of wall time on 16 CPU cores.

Its atoms are H 1 to 54, Mg 55 to 73, K 74, Rb 75 to 82 and Au 83 to 90. These are the relaxed atoms nearest to the defect, and any others that moved far.

| Atom | From the defect (Å) | Offset x, y, z (Å) | Moved (Å) |
|---|---|---|---|
| Mg64 (the defect's) | 0.00 | 0.00 0.00 0.00 | 0.94 |
| H35 | 2.13 | 1.60 0.95 −1.03 | 0.37 |
| H26 | 2.60 | 1.03 −2.29 0.70 | 0.34 |
| Au89 | 2.76 | 1.25 −1.36 2.04 | 0.35 |
| Au83 | 2.80 | −2.12 1.83 −0.12 | 0.32 |
| H14 | 2.82 | −2.27 0.86 −1.43 | 0.31 |
| H50 | 2.89 | −1.79 −2.20 0.52 | 0.41 |
| Au86 | 2.90 | −1.84 −1.25 1.86 | 0.48 |
| Au88 | 3.06 | 1.93 2.36 0.10 | 0.17 |
| H47 | 3.09 | 0.43 3.05 0.13 | 0.16 |
| H39 | 3.29 | 1.25 −2.30 −1.98 | 0.15 |
| Rb81 | 3.40 | −0.23 1.78 2.89 | 0.31 |
| H45 | 3.59 | −1.71 −2.45 −2.00 | 0.07 |
| H3 | 3.71 | −0.20 −0.52 −3.67 | 0.16 |

VASP's levels round the last filled one were these, in eV.

```
 k-point     1 :       0.2300   -0.2300   -0.2920
  band No.  band energies     occupation
    117      -1.5663      2.00000
    118      -1.4591      2.00000
    119      -1.4284      2.00000
    120      -1.0169      2.00000
    121      -0.5921      2.00000
    122       1.2336      2.00000
    123       2.0394      0.00000
    124       2.2045      0.00000
    125       2.2401      0.00000
    126       2.6432      0.00000
    127       2.6643      0.00000
    128       2.8940      0.00000
```

The mean potential at the atoms differs from the perfect cell's so that −0.032 eV is added to each, and the perfect cell's highest filled level, −0.614 eV, is taken away. The shares are from VASP's projections on the atoms.

| Band | Level (eV) | Filling | Atoms spanned | Largest shares |
|---|---|---|---|---|
| 122 | 1.82 | 1.00 | 10 | Mg64 16%, Au89 14%, Au86 14% |
| 123 | 2.62 | 0.00 | 15.3 | Rb79 12%, Au90 11%, Au85 10% |

VASP's potentials at the atoms were these, in eV.

```
       1 -36.7571       2 -38.0751       3 -36.4272       4 -36.8964       5 -38.0856
       6 -36.4221       7 -37.0744       8 -36.7692       9 -36.3132      10 -36.4548
      11 -37.6516      12 -36.8109      13 -36.5706      14 -37.9129      15 -36.9045
      16 -36.3659      17 -37.9474      18 -36.9239      19 -37.0165      20 -37.9449
      21 -37.0674      22 -37.2410      23 -38.2738      24 -37.3338      25 -37.1648
      26 -38.2431      27 -37.1995      28 -36.6079      29 -38.3346      30 -36.6115
      31 -36.7697      32 -38.0836      33 -36.6868      34 -36.8108      35 -37.1787
      36 -36.6168      37 -36.3728      38 -37.9892      39 -36.6778      40 -36.5864
      41 -38.0161      42 -36.8310      43 -36.2265      44 -37.7466      45 -36.6685
      46 -37.1602      47 -38.1805      48 -37.0937      49 -37.2463      50 -38.1539
      51 -37.1901      52 -37.3141      53 -38.2427      54 -36.9938      55 -43.9558
      56 -43.9131      57 -43.9937      58 -43.8023      59 -43.8130      60 -43.9607
      61 -44.4048      62 -44.5013      63 -44.6391      64 -44.2792      65 -43.7726
      66 -43.9002      67 -43.7129      68 -43.6951      69 -43.8228      70 -43.8412
      71 -44.5080      72 -44.8850      73 -44.5211      74 -16.9995      75 -17.7577
      76 -17.3382      77 -17.4111      78 -17.3275      79 -17.8944      80 -17.3938
      81 -17.0203      82 -17.5328      83 -78.2724      84 -78.5833      85 -78.3555
      86 -78.2122      87 -78.2963      88 -78.7879      89 -78.3725      90 -78.4001
```

The point-charge model gives +0.227 eV for the images. Beyond 4.80 Å the 61 far atoms' potentials differ from the model's by −0.093 V, with a scatter of 0.087 V. So E_corr = 0.227 − (−1)(−0.093) = +0.134 eV.

E_defect − E_perfect = −796.4240 − (−801.5057) = 5.082 eV.

With the second sampling of k the same atoms gave this.

```
   1 F= -.79628223E+03 E0= -.79628223E+03  d E =-.218056E-24
```

There the difference is −796.2822 − (−801.3666) = 5.084 eV. The error bar is √(0.003² + 0.087² + 0.001²), which is rounded to 0.09 eV.

Against the pure elements, with E_F = 0, E_f = 5.082 + (0.134) + (−5.709) − (−4.028) + (−1)(−0.929) = 4.46 ± 0.09 eV. It becomes 4.46 + (−0.90) − (−0.84) = 4.40 eV when K-rich and 4.46 + (−0.97) − (−0.78) = 4.27 eV when K-poor.

##### Its transition levels

Its lowest states cross where E_F = (1.95 − (−0.53))/1 = 2.48 eV, from +1 to 0 and E_F = (4.46 − (1.95))/1 = 2.51 eV, from 0 to −1.

#### The Mg-on-Rb antisite, on site Rb2

##### Charge +1

VASP printed this energy after each step of the relaxation, in eV, and then these last iterations.

```
   1 F= -.78928006E+03 E0= -.78928006E+03  d E =-.170300E-15
   1 F= -.79012361E+03 E0= -.79012361E+03  d E =-.790124E+03
   2 F= -.79067184E+03 E0= -.79067184E+03  d E =-.790672E+03
   3 F= -.79109344E+03 E0= -.79109344E+03  d E =-.791093E+03
   4 F= -.79137199E+03 E0= -.79137199E+03  d E =-.791372E+03
   5 F= -.79156265E+03 E0= -.79156265E+03  d E =-.791563E+03
   6 F= -.79164301E+03 E0= -.79164301E+03  d E =-.791643E+03
   7 F= -.79167435E+03 E0= -.79167435E+03  d E =-.791674E+03
   8 F= -.79173355E+03 E0= -.79173355E+03  d E =-.791734E+03
   9 F= -.79176620E+03 E0= -.79176620E+03  d E =-.791766E+03
  10 F= -.79176285E+03 E0= -.79176285E+03  d E =-.791763E+03
  11 F= -.79179590E+03 E0= -.79179590E+03  d E =-.791796E+03
  12 F= -.79178853E+03 E0= -.79178853E+03  d E =-.791789E+03
  13 F= -.79181517E+03 E0= -.79181517E+03  d E =-.791815E+03
  14 F= -.79181793E+03 E0= -.79181793E+03  d E =-.791818E+03
  15 F= -.79182513E+03 E0= -.79182513E+03  d E =-.791825E+03
  16 F= -.79182627E+03 E0= -.79182627E+03  d E =-.791826E+03
  17 F= -.79183075E+03 E0= -.79183075E+03  d E =-.791831E+03
  18 F= -.79183036E+03 E0= -.79183036E+03  d E =-.791830E+03
  19 F= -.79183319E+03 E0= -.79183319E+03  d E =-.791833E+03
  20 F= -.79183272E+03 E0= -.79183272E+03  d E =-.791833E+03
  21 F= -.79183471E+03 E0= -.79183471E+03  d E =-.791835E+03
   1 F= -.79183472E+03 E0= -.79183472E+03  d E =-.805238E-16

       N       E                     dE             d eps       ncg     rms          rms(c)
DAV:   1    -0.791879111338E+03   -0.79188E+03   -0.36492E+00   280   0.456E+00    0.110E+00
DAV:   2    -0.791835729092E+03    0.43382E-01   -0.17846E-01   280   0.974E-01    0.591E-01
DAV:   3    -0.791834351098E+03    0.13780E-02   -0.33479E-02   288   0.524E-01    0.307E-01
DAV:   4    -0.791834750800E+03   -0.39970E-03   -0.39624E-03   296   0.193E-01    0.120E-01
DAV:   5    -0.791834723517E+03    0.27283E-04   -0.35441E-04   184   0.668E-02
   1 F= -.79183472E+03 E0= -.79183472E+03  d E =-.805238E-16

  free  energy   TOTEN  =      -791.83472352 eV
  energy  without entropy=     -791.83472352  energy(sigma->0) =     -791.83472352
```

At this charge every ion could keep its nominal one. It started from the perfect crystal's positions, slightly shaken. In 23 steps F fell by 2.55 eV, E0 ended at −791.8347 eV, and the largest force ended at 0.044 eV/Å. Its electrons are even in number, and this run had no unpaired spins. The relaxation and the second sampling of k took 14 min of wall time on 16 CPU cores.

Its atoms are H 1 to 54, Mg 55 to 73, K 74 to 75, Rb 76 to 82 and Au 83 to 90. These are the relaxed atoms nearest to the defect, and any others that moved far.

| Atom | From the defect (Å) | Offset x, y, z (Å) | Moved (Å) |
|---|---|---|---|
| Mg64 (the defect's) | 0.00 | 0.00 0.00 0.00 | 0.49 |
| H8 | 1.95 | −1.40 −0.79 1.11 | 0.97 |
| H13 | 2.00 | 0.05 2.00 0.10 | 0.33 |
| H44 | 2.05 | 1.53 0.13 −1.37 | 0.94 |
| H11 | 2.06 | −1.40 0.18 −1.50 | 0.58 |
| H14 | 2.08 | 1.59 −0.91 0.97 | 1.14 |
| H2 | 2.89 | −0.05 0.48 2.85 | 0.23 |
| Au84 | 3.05 | −1.71 0.44 2.48 | 0.28 |
| Au83 | 3.05 | 2.16 0.09 2.15 | 0.64 |
| H6 | 3.07 | −1.03 −2.57 −1.34 | 0.20 |
| Au86 | 3.15 | −1.28 −0.95 −2.71 | 0.53 |
| Au89 | 3.27 | 1.71 −0.94 −2.63 | 0.56 |
| H9 | 3.47 | 1.93 −2.63 −1.19 | 0.14 |
| H37 | 3.68 | −2.87 2.28 0.29 | 0.08 |
| H20 | 4.28 | −3.34 0.65 2.60 | 0.40 |
| H5 | 4.54 | 2.89 0.92 3.38 | 0.44 |
| H50 | 4.73 | −1.38 −1.63 −4.22 | 0.40 |
| H26 | 4.84 | 1.99 −1.66 −4.09 | 0.48 |

VASP's levels round the last filled one were these, in eV.

```
 k-point     1 :       0.2300   -0.2300   -0.2920
  band No.  band energies     occupation
    116      -1.5128      2.00000
    117      -1.4333      2.00000
    118      -1.3527      2.00000
    119      -0.9553      2.00000
    120      -0.9101      2.00000
    121      -0.4698      2.00000
    122       1.9330      0.00000
    123       2.0583      0.00000
    124       2.3714      0.00000
    125       2.3917      0.00000
    126       2.7055      0.00000
    127       2.7804      0.00000
```

The mean potential at the atoms differs from the perfect cell's so that −0.030 eV is added to each, and the perfect cell's highest filled level, −0.614 eV, is taken away. The shares are from VASP's projections on the atoms.

| Band | Level (eV) | Filling | Atoms spanned | Largest shares |
|---|---|---|---|---|
| 121 | 0.11 | 1.00 | 3.7 | Au88 48%, H35 19%, K74 4% |
| 122 | 2.52 | 0.00 | 17.9 | Rb76 11%, Au86 9%, Au89 9% |

VASP's potentials at the atoms were these, in eV.

```
       1 -36.5548       2 -38.4778       3 -36.4434       4 -36.7671       5 -38.2851
       6 -37.0174       7 -36.8079       8 -37.2818       9 -36.7472      10 -36.2426
      11 -38.3346      12 -36.7072      13 -37.2458      14 -38.4345      15 -36.9944
      16 -36.3596      17 -37.7620      18 -36.7002      19 -37.2077      20 -38.0747
      21 -37.2307      22 -37.2840      23 -38.2343      24 -37.2778      25 -37.2645
      26 -38.2276      27 -37.0308      28 -36.6559      29 -38.0016      30 -36.4056
      31 -36.7885      32 -38.0816      33 -36.4502      34 -36.8258      35 -36.6205
      36 -36.3288      37 -36.4897      38 -37.7686      39 -36.7709      40 -36.4278
      41 -37.8278      42 -36.7192      43 -36.2837      44 -38.2465      45 -36.8440
      46 -36.9185      47 -37.8729      48 -36.8534      49 -37.1626      50 -38.4670
      51 -37.1596      52 -37.1368      53 -38.0804      54 -37.2463      55 -43.7285
      56 -43.8445      57 -43.8014      58 -43.6130      59 -44.0624      60 -44.0463
      61 -44.6409      62 -44.6362      63 -44.5303      64 -45.2250      65 -43.7777
      66 -43.8273      67 -43.9245      68 -43.7439      69 -43.6787      70 -43.7718
      71 -44.2466      72 -44.4139      73 -44.6005      74 -17.2495      75 -17.0411
      76 -17.8235      77 -17.1806      78 -17.4016      79 -17.7493      80 -17.1149
      81 -17.3462      82 -17.3148      83 -78.4641      84 -78.7557      85 -78.2116
      86 -78.5015      87 -78.0958      88 -78.4766      89 -78.3526      90 -78.2356
```

The point-charge model gives +0.227 eV for the images. Beyond 4.80 Å the 58 far atoms' potentials differ from the model's by −0.028 V, with a scatter of 0.085 V. So E_corr = 0.227 − (+1)(−0.028) = +0.255 eV.

E_defect − E_perfect = −791.8347 − (−801.5057) = 9.671 eV.

With the second sampling of k the same atoms gave this.

```
   1 F= -.79168361E+03 E0= -.79168361E+03  d E =-.723644E-14
```

There the difference is −791.6836 − (−801.3666) = 9.683 eV. The error bar is √(0.012² + 0.085² + 0.001²), which is rounded to 0.09 eV.

Against the pure elements, with E_F = 0, E_f = 9.671 + (0.255) + (−13.635) − (−4.028) + (+1)(−0.929) = −0.61 ± 0.09 eV. It becomes −0.61 + (−0.80) − (−0.84) = −0.57 eV when K-rich and −0.61 + (−0.86) − (−0.78) = −0.70 eV when K-poor.

##### Charge 0

VASP printed this energy after each step of the relaxation, in eV, and then these last iterations.

```
   1 F= -.78926751E+03 E0= -.78926751E+03  d E =-.121808E-07  mag=     1.0001
   1 F= -.78978329E+03 E0= -.78978329E+03  d E =-.789783E+03  mag=     1.0000
   2 F= -.78975027E+03 E0= -.78975027E+03  d E =-.789750E+03  mag=     1.0000
   3 F= -.78993922E+03 E0= -.78993922E+03  d E =-.789939E+03  mag=     1.0000
   4 F= -.78998747E+03 E0= -.78998747E+03  d E =-.789987E+03  mag=     1.0000
   5 F= -.79000401E+03 E0= -.79000401E+03  d E =-.790004E+03  mag=     1.0000
   6 F= -.79002564E+03 E0= -.79002564E+03  d E =-.790026E+03  mag=     1.0000
   7 F= -.79003161E+03 E0= -.79003161E+03  d E =-.790032E+03  mag=     1.0000
   8 F= -.79004542E+03 E0= -.79004542E+03  d E =-.790045E+03  mag=     1.0000
   9 F= -.79005153E+03 E0= -.79005153E+03  d E =-.790052E+03  mag=     1.0000
  10 F= -.79006022E+03 E0= -.79006022E+03  d E =-.790060E+03  mag=     1.0000
  11 F= -.79006578E+03 E0= -.79006578E+03  d E =-.790066E+03  mag=     1.0000
  12 F= -.79007136E+03 E0= -.79007136E+03  d E =-.790071E+03  mag=     1.0000
  13 F= -.79007572E+03 E0= -.79007572E+03  d E =-.790076E+03  mag=     1.0000
  14 F= -.79008140E+03 E0= -.79008140E+03  d E =-.790081E+03  mag=     1.0000
  15 F= -.79008895E+03 E0= -.79008895E+03  d E =-.790089E+03  mag=     1.0000
  16 F= -.79010170E+03 E0= -.79010170E+03  d E =-.790102E+03  mag=     1.0000
  17 F= -.79011810E+03 E0= -.79011810E+03  d E =-.790118E+03  mag=     1.0000
  18 F= -.79014297E+03 E0= -.79014297E+03  d E =-.790143E+03  mag=     1.0000
  19 F= -.79014186E+03 E0= -.79014186E+03  d E =-.790142E+03  mag=     1.0000
  20 F= -.79019640E+03 E0= -.79019640E+03  d E =-.790196E+03  mag=     1.0000
  21 F= -.79020225E+03 E0= -.79020225E+03  d E =-.790202E+03  mag=     1.0000
  22 F= -.79019863E+03 E0= -.79019863E+03  d E =-.790199E+03  mag=     1.0000
  23 F= -.79018721E+03 E0= -.79018721E+03  d E =-.790187E+03  mag=     1.0000
  24 F= -.79024749E+03 E0= -.79024749E+03  d E =-.790247E+03  mag=     1.0000
  25 F= -.79026129E+03 E0= -.79026129E+03  d E =-.790261E+03  mag=     1.0000
  26 F= -.79027976E+03 E0= -.79027976E+03  d E =-.790280E+03  mag=     1.0000
  27 F= -.79028368E+03 E0= -.79028368E+03  d E =-.790284E+03  mag=     1.0000
  28 F= -.79029124E+03 E0= -.79029124E+03  d E =-.790291E+03  mag=     1.0000
  29 F= -.79029330E+03 E0= -.79029330E+03  d E =-.790293E+03  mag=     1.0000
  30 F= -.79029730E+03 E0= -.79029730E+03  d E =-.790297E+03  mag=     1.0000
  31 F= -.79029813E+03 E0= -.79029813E+03  d E =-.790298E+03  mag=     1.0000
  32 F= -.79030000E+03 E0= -.79030000E+03  d E =-.790300E+03  mag=     1.0000
  33 F= -.79030018E+03 E0= -.79030018E+03  d E =-.790300E+03  mag=     1.0000
   1 F= -.79030152E+03 E0= -.79030152E+03  d E =-.458689E-22  mag=     1.0000

       N       E                     dE             d eps       ncg     rms          rms(c)
DAV:   1    -0.790311568077E+03   -0.79031E+03   -0.96991E-01   568   0.250E+00    0.592E-01
DAV:   2    -0.790302991497E+03    0.85766E-02   -0.38854E-02   560   0.500E-01    0.334E-01
DAV:   3    -0.790301543917E+03    0.14476E-02   -0.94725E-03   576   0.345E-01    0.159E-01
DAV:   4    -0.790301519869E+03    0.24048E-04   -0.15674E-03   560   0.127E-01
   1 F= -.79030152E+03 E0= -.79030152E+03  d E =-.458689E-22  mag=     1.0000

  free  energy   TOTEN  =      -790.30151987 eV
  energy  without entropy=     -790.30151987  energy(sigma->0) =     -790.30151987
```

It has 1 electron more than the nominal charges would give. It started from PET-MAD's structure, with the bonds round one or two ions bent to hold the extra charge, slightly shaken. In 35 steps F fell by 1.03 eV, E0 ended at −790.3015 eV, and the largest force ended at 0.040 eV/Å. The cell's moment is 1.00 μB. The relaxation and the second sampling of k took 25 min of wall time on 16 CPU cores.

Its atoms are H 1 to 54, Mg 55 to 73, K 74 to 75, Rb 76 to 82 and Au 83 to 90. These are the relaxed atoms nearest to the defect, and any others that moved far or hold much spin, with the moments that VASP found in their spheres.

| Atom | From the defect (Å) | Offset x, y, z (Å) | Moved (Å) | Moment (μB) |
|---|---|---|---|---|
| Mg64 (the defect's) | 0.00 | 0.00 0.00 0.00 | 0.62 | 0.03 |
| H13 | 2.02 | −0.04 2.01 −0.21 | 0.22 | 0.01 |
| H11 | 2.07 | −1.41 −0.02 −1.52 | 0.76 | 0.00 |
| H44 | 2.10 | 1.47 0.01 −1.51 | 0.93 | 0.00 |
| H8 | 2.21 | −1.80 −0.94 0.88 | 0.90 | 0.00 |
| H14 | 2.30 | 1.73 −1.24 0.85 | 0.86 | 0.00 |
| Au84 | 2.75 | −1.42 −0.25 2.34 | 0.62 | 0.06 |
| Au83 | 2.78 | 1.82 −0.16 2.09 | 0.77 | 0.03 |
| Au86 | 3.26 | −1.33 −1.14 −2.75 | 0.68 | 0.00 |
| H6 | 3.33 | −1.14 −2.77 −1.44 | 0.11 | 0.00 |
| Au89 | 3.40 | 1.66 −1.06 −2.77 | 0.56 | 0.00 |
| H16 | 3.58 | 2.89 2.11 −0.02 | 0.03 | 0.00 |
| Mg60 | 3.58 | 1.44 3.26 0.25 | 0.08 | 0.00 |
| H9 | 3.62 | 1.83 −2.79 −1.41 | 0.17 | 0.00 |
| Mg62 | 3.79 | 0.02 1.87 3.29 | 0.32 | 0.02 |
| Rb81 | 3.84 | −0.06 2.14 −3.20 | 0.35 | 0.02 |
| H2 | 3.93 | −0.74 −0.06 3.86 | 1.25 | 0.01 |
| H20 | 4.08 | −2.93 0.86 2.72 | 0.42 | 0.00 |
| H5 | 4.12 | 2.19 0.80 3.39 | 0.47 | 0.00 |
| H50 | 4.85 | −1.43 −1.79 −4.27 | 0.50 | 0.00 |
| H26 | 4.98 | 1.94 −1.82 −4.22 | 0.53 | 0.00 |
| H19 | 5.39 | −1.39 2.50 4.57 | 0.34 | 0.00 |

VASP's levels round the last filled one were these, in eV.

```
 spin component 1
 k-point     1 :       0.2300   -0.2300   -0.2920
  band No.  band energies     occupation
    117      -1.4722      1.00000
    118      -1.4082      1.00000
    119      -0.9200      1.00000
    120      -0.5941      1.00000
    121      -0.3961      1.00000
    122       1.1050      1.00000
    123       2.0308      0.00000
    124       2.2739      0.00000
    125       2.4109      0.00000
    126       2.6615      0.00000
    127       2.7505      0.00000
    128       2.8757      0.00000
 spin component 2
 k-point     1 :       0.2300   -0.2300   -0.2920
  band No.  band energies     occupation
    116      -1.6475      1.00000
    117      -1.4660      1.00000
    118      -1.4022      1.00000
    119      -0.9152      1.00000
    120      -0.5908      1.00000
    121      -0.3262      1.00000
    122       1.6350      0.00000
    123       2.0558      0.00000
    124       2.3277      0.00000
    125       2.4287      0.00000
    126       2.7491      0.00000
    127       2.7978      0.00000
```

The mean potential at the atoms differs from the perfect cell's so that −0.013 eV is added to each, and the perfect cell's highest filled level, −0.614 eV, is taken away. The shares are from VASP's projections on the atoms.

| Spin | Band | Level (eV) | Filling | Atoms spanned | Largest shares |
|---|---|---|---|---|---|
| up | 121 | 0.20 | 1.00 | 3.9 | Au84 45%, H20 16%, Au83 15% |
| up | 122 | 1.71 | 1.00 | 8.7 | Au84 26%, Au83 16%, Mg64 7% |
| up | 123 | 2.63 | 0.00 | 13.3 | Au89 16%, Au86 15%, Rb79 9% |
| down | 121 | 0.27 | 1.00 | 3.7 | Au84 46%, H20 16%, Au83 16% |
| down | 122 | 2.24 | 0.00 | 11.8 | Au84 20%, Au83 14%, Mg64 7% |

E_defect − E_perfect = −790.3015 − (−801.5057) = 11.204 eV.

With the second sampling of k the same atoms gave this.

```
   1 F= -.79019576E+03 E0= -.79019576E+03  d E =-.148342E-12  mag=     1.0000
```

There the difference is −790.1958 − (−801.3666) = 11.171 eV. The error bar is √(0.033² + 0.001²), which is rounded to 0.04 eV.

Against the pure elements, with E_F = 0, E_f = 11.204 + (−13.635) − (−4.028) = 1.60 ± 0.04 eV. It becomes 1.60 + (−0.80) − (−0.84) = 1.64 eV when K-rich and 1.60 + (−0.86) − (−0.78) = 1.51 eV when K-poor.

##### Charge −1

VASP printed this energy after each step of the relaxation, in eV, and then these last iterations.

```
   1 F= -.78769262E+03 E0= -.78769262E+03  d E =-.334416E-18
   1 F= -.78764550E+03 E0= -.78764550E+03  d E =-.787646E+03
   2 F= -.78782845E+03 E0= -.78782845E+03  d E =-.787828E+03
   3 F= -.78793569E+03 E0= -.78793569E+03  d E =-.787936E+03
   4 F= -.78800392E+03 E0= -.78800392E+03  d E =-.788004E+03
   5 F= -.78811429E+03 E0= -.78811429E+03  d E =-.788114E+03
   6 F= -.78829741E+03 E0= -.78829741E+03  d E =-.788297E+03
   7 F= -.78842725E+03 E0= -.78842725E+03  d E =-.788427E+03
   8 F= -.78855294E+03 E0= -.78855294E+03  d E =-.788553E+03
   9 F= -.78864939E+03 E0= -.78864939E+03  d E =-.788649E+03
  10 F= -.78874043E+03 E0= -.78874043E+03  d E =-.788740E+03
  11 F= -.78884991E+03 E0= -.78884991E+03  d E =-.788850E+03
  12 F= -.78889369E+03 E0= -.78889369E+03  d E =-.788894E+03
  13 F= -.78892689E+03 E0= -.78892689E+03  d E =-.788927E+03
  14 F= -.78894201E+03 E0= -.78894201E+03  d E =-.788942E+03
  15 F= -.78895187E+03 E0= -.78895187E+03  d E =-.788952E+03
  16 F= -.78896600E+03 E0= -.78896600E+03  d E =-.788966E+03
  17 F= -.78897606E+03 E0= -.78897606E+03  d E =-.788976E+03
  18 F= -.78897882E+03 E0= -.78897882E+03  d E =-.788979E+03
  19 F= -.78898456E+03 E0= -.78898456E+03  d E =-.788985E+03
  20 F= -.78898680E+03 E0= -.78898680E+03  d E =-.788987E+03
  21 F= -.78899044E+03 E0= -.78899044E+03  d E =-.788990E+03
  22 F= -.78899168E+03 E0= -.78899168E+03  d E =-.788992E+03
   1 F= -.78899301E+03 E0= -.78899301E+03  d E =-.552258E-16

       N       E                     dE             d eps       ncg     rms          rms(c)
DAV:   1    -0.789016603071E+03   -0.78902E+03   -0.16580E+00   280   0.322E+00    0.771E-01
DAV:   2    -0.788995657499E+03    0.20946E-01   -0.90655E-02   280   0.740E-01    0.421E-01
DAV:   3    -0.788992968375E+03    0.26891E-02   -0.24214E-02   296   0.472E-01    0.227E-01
DAV:   4    -0.788993061881E+03   -0.93506E-04   -0.37220E-03   288   0.192E-01    0.104E-01
DAV:   5    -0.788993007918E+03    0.53963E-04   -0.47301E-04   200   0.694E-02
   1 F= -.78899301E+03 E0= -.78899301E+03  d E =-.552258E-16

  free  energy   TOTEN  =      -788.99300792 eV
  energy  without entropy=     -788.99300792  energy(sigma->0) =     -788.99300792
```

It has 2 electrons more than the nominal charges would give. It started from the perfect crystal's positions, slightly shaken. In 24 steps F fell by 1.30 eV, E0 ended at −788.9930 eV, and the largest force ended at 0.067 eV/Å. Its electrons are even in number, and this run had no unpaired spins. The relaxation and the second sampling of k took 13 min of wall time on 16 CPU cores.

Its atoms are H 1 to 54, Mg 55 to 73, K 74 to 75, Rb 76 to 82 and Au 83 to 90. These are the relaxed atoms nearest to the defect, and any others that moved far.

| Atom | From the defect (Å) | Offset x, y, z (Å) | Moved (Å) |
|---|---|---|---|
| Mg64 (the defect's) | 0.00 | 0.00 0.00 0.00 | 0.82 |
| H13 | 2.05 | −0.02 2.02 −0.39 | 0.24 |
| H44 | 2.09 | 1.50 −0.09 −1.45 | 1.02 |
| H11 | 2.14 | −1.38 −0.24 −1.61 | 0.75 |
| Au84 | 2.62 | −1.36 −0.36 2.21 | 0.61 |
| Au83 | 2.82 | 1.89 −0.46 2.04 | 0.72 |
| H8 | 2.90 | −1.86 −1.77 1.36 | 0.36 |
| H14 | 3.03 | 2.18 −1.78 1.12 | 0.36 |
| Au89 | 3.41 | 1.65 −1.12 −2.77 | 0.66 |
| Au86 | 3.44 | −1.32 −1.31 −2.89 | 0.62 |
| Mg60 | 3.48 | 1.45 3.16 0.17 | 0.07 |
| H16 | 3.50 | 2.89 1.97 −0.07 | 0.05 |
| Mg59 | 3.55 | −1.49 3.22 0.19 | 0.08 |
| H6 | 3.57 | −1.12 −2.99 −1.60 | 0.17 |
| Mg62 | 3.63 | 0.14 1.46 3.32 | 0.56 |
| H20 | 3.79 | −2.86 0.62 2.41 | 0.49 |
| Rb81 | 3.84 | −0.10 2.00 −3.27 | 0.42 |
| H5 | 3.96 | 2.21 0.73 3.21 | 0.55 |
| H2 | 3.97 | −0.77 −0.53 3.86 | 1.43 |
| Rb78 | 4.44 | 4.40 −0.37 −0.51 | 0.31 |
| H26 | 4.98 | 1.89 −1.89 −4.20 | 0.59 |
| H50 | 5.03 | −1.41 −2.00 −4.40 | 0.46 |
| H19 | 5.19 | −1.35 2.36 4.42 | 0.33 |
| K74 | 6.03 | 4.62 −3.29 2.04 | 0.32 |

VASP's levels round the last filled one were these, in eV.

```
 k-point     1 :       0.2300   -0.2300   -0.2920
  band No.  band energies     occupation
    117      -1.3490      2.00000
    118      -0.9323      2.00000
    119      -0.8339      2.00000
    120      -0.7000      2.00000
    121      -0.3241      2.00000
    122       0.7345      2.00000
    123       2.0441      0.00000
    124       2.2326      0.00000
    125       2.3534      0.00000
    126       2.6494      0.00000
    127       2.7121      0.00000
    128       2.8662      0.00000
```

The mean potential at the atoms differs from the perfect cell's so that −0.005 eV is added to each, and the perfect cell's highest filled level, −0.614 eV, is taken away. The shares are from VASP's projections on the atoms.

| Band | Level (eV) | Filling | Atoms spanned | Largest shares |
|---|---|---|---|---|
| 121 | 0.28 | 1.00 | 3.3 | Au84 52%, Au83 13%, H20 12% |
| 122 | 1.34 | 1.00 | 7.7 | Au84 29%, Au83 16%, Mg64 11% |
| 123 | 2.65 | 0.00 | 15.4 | Au89 13%, Au86 12%, Rb79 10% |

VASP's potentials at the atoms were these, in eV.

```
       1 -36.8116       2 -36.8304       3 -36.5630       4 -36.9260       5 -38.1643
       6 -37.0903       7 -36.9183       8 -36.8260       9 -36.7668      10 -36.5109
      11 -38.2430      12 -36.9637      13 -37.1380      14 -37.7210      15 -36.9496
      16 -36.4835      17 -37.7680      18 -36.9561      19 -36.9573      20 -37.0780
      21 -36.6847      22 -37.2297      23 -38.3967      24 -36.9136      25 -37.1941
      26 -37.9873      27 -37.2857      28 -36.7878      29 -38.2965      30 -36.5799
      31 -36.8678      32 -38.2569      33 -36.6309      34 -36.9929      35 -36.8671
      36 -36.6141      37 -36.5147      38 -37.9183      39 -36.7827      40 -36.6352
      41 -38.0142      42 -36.8943      43 -36.4239      44 -38.0728      45 -36.8973
      46 -37.2301      47 -38.2183      48 -37.1411      49 -37.3683      50 -38.4761
      51 -37.4039      52 -37.3357      53 -38.2413      54 -37.2480      55 -43.9392
      56 -44.0108      57 -43.9245      58 -43.8830      59 -43.9153      60 -44.0296
      61 -44.3448      62 -44.3385      63 -44.6392      64 -44.3880      65 -43.9146
      66 -43.8724      67 -44.0437      68 -43.8170      69 -43.9651      70 -43.9979
      71 -44.5867      72 -44.7312      73 -44.8192      74 -17.2713      75 -16.9763
      76 -17.3634      77 -17.2309      78 -17.5482      79 -17.8267      80 -17.3501
      81 -17.4365      82 -17.3631      83 -78.2021      84 -78.0919      85 -78.1927
      86 -78.4456      87 -78.3191      88 -78.7456      89 -78.2616      90 -78.3454
```

The point-charge model gives +0.227 eV for the images. Beyond 4.80 Å the 60 far atoms' potentials differ from the model's by −0.048 V, with a scatter of 0.095 V. So E_corr = 0.227 − (−1)(−0.048) = +0.179 eV.

E_defect − E_perfect = −788.9930 − (−801.5057) = 12.513 eV.

With the second sampling of k the same atoms gave this.

```
   1 F= -.78886587E+03 E0= -.78886587E+03  d E =-.481330E-18
```

There the difference is −788.8659 − (−801.3666) = 12.501 eV. The error bar is √(0.012² + 0.095² + 0.002²), which is rounded to 0.10 eV.

Against the pure elements, with E_F = 0, E_f = 12.513 + (0.179) + (−13.635) − (−4.028) + (−1)(−0.929) = 4.01 ± 0.10 eV. It becomes 4.01 + (−0.80) − (−0.84) = 4.05 eV when K-rich and 4.01 + (−0.86) − (−0.78) = 3.93 eV when K-poor.

##### Its transition levels

Its lowest states cross where E_F = (1.60 − (−0.61))/1 = 2.21 eV, from +1 to 0 and E_F = (4.01 − (1.60))/1 = 2.42 eV, from 0 to −1.

#### The Mg-on-Au antisite, on site Au2

##### Charge +1

VASP printed this energy after each step of the relaxation, in eV, and then these last iterations.

```
   1 F= -.75426323E+03 E0= -.75426323E+03  d E =-.201870E-13
   1 F= -.75530573E+03 E0= -.75530573E+03  d E =-.755306E+03
   2 F= -.75573040E+03 E0= -.75573040E+03  d E =-.755730E+03
   3 F= -.75579609E+03 E0= -.75579609E+03  d E =-.755796E+03
   4 F= -.75594048E+03 E0= -.75594048E+03  d E =-.755940E+03
   5 F= -.75602713E+03 E0= -.75602713E+03  d E =-.756027E+03
   6 F= -.75618949E+03 E0= -.75618949E+03  d E =-.756189E+03
   7 F= -.75627739E+03 E0= -.75627739E+03  d E =-.756277E+03
   8 F= -.75632761E+03 E0= -.75632761E+03  d E =-.756328E+03
   9 F= -.75637370E+03 E0= -.75637370E+03  d E =-.756374E+03
  10 F= -.75639794E+03 E0= -.75639794E+03  d E =-.756398E+03
  11 F= -.75640380E+03 E0= -.75640380E+03  d E =-.756404E+03
  12 F= -.75641472E+03 E0= -.75641472E+03  d E =-.756415E+03
  13 F= -.75642038E+03 E0= -.75642038E+03  d E =-.756420E+03
  14 F= -.75642382E+03 E0= -.75642382E+03  d E =-.756424E+03
  15 F= -.75642536E+03 E0= -.75642536E+03  d E =-.756425E+03
  16 F= -.75642814E+03 E0= -.75642814E+03  d E =-.756428E+03
  17 F= -.75642810E+03 E0= -.75642810E+03  d E =-.756428E+03
  18 F= -.75642961E+03 E0= -.75642961E+03  d E =-.756430E+03
   1 F= -.75642947E+03 E0= -.75642947E+03  d E =-.415201E-15

       N       E                     dE             d eps       ncg     rms          rms(c)
DAV:   1    -0.756452997409E+03   -0.75645E+03   -0.16360E+00   280   0.306E+00    0.752E-01
DAV:   2    -0.756430988633E+03    0.22009E-01   -0.91136E-02   276   0.683E-01    0.402E-01
DAV:   3    -0.756429570350E+03    0.14183E-02   -0.14477E-02   280   0.349E-01    0.201E-01
DAV:   4    -0.756429436163E+03    0.13419E-03   -0.31281E-03   288   0.184E-01    0.627E-02
DAV:   5    -0.756429467847E+03   -0.31684E-04   -0.65391E-04   224   0.697E-02
   1 F= -.75642947E+03 E0= -.75642947E+03  d E =-.415201E-15

  free  energy   TOTEN  =      -756.42946785 eV
  energy  without entropy=     -756.42946785  energy(sigma->0) =     -756.42946785
```

At this charge every ion could keep its nominal one. It started from the perfect crystal's positions, slightly shaken. In 20 steps F fell by 2.17 eV, E0 ended at −756.4295 eV, and the largest force ended at 0.046 eV/Å. Its electrons are even in number, and this run had no unpaired spins. The relaxation and the second sampling of k took 8 min of wall time on 16 CPU cores.

Its atoms are H 1 to 54, Mg 55 to 73, K 74 to 75, Rb 76 to 83 and Au 84 to 90. These are the relaxed atoms nearest to the defect, and any others that moved far.

| Atom | From the defect (Å) | Offset x, y, z (Å) | Moved (Å) |
|---|---|---|---|
| Mg64 (the defect's) | 0.00 | 0.00 0.00 0.00 | 1.01 |
| H20 | 1.80 | −0.97 0.39 1.47 | 0.71 |
| H8 | 1.81 | −0.17 −1.62 −0.78 | 0.84 |
| H2 | 1.92 | 1.71 −0.26 0.84 | 0.50 |
| H37 | 2.02 | −0.72 1.19 −1.46 | 0.38 |
| H21 | 2.21 | 0.68 2.06 0.42 | 0.52 |
| Mg61 | 2.98 | −0.80 2.23 1.81 | 0.33 |
| Mg62 | 3.03 | 2.18 1.35 1.62 | 0.15 |
| Mg59 | 3.08 | 0.71 2.61 −1.48 | 0.04 |
| H13 | 3.09 | 2.10 1.38 −1.80 | 0.11 |
| H54 | 3.43 | −2.28 2.52 0.48 | 0.18 |
| Rb77 | 3.52 | 2.49 −1.36 −2.09 | 0.19 |
| H19 | 3.53 | 0.80 1.90 2.87 | 0.20 |
| Mg68 | 3.66 | −2.26 2.48 −1.46 | 0.15 |
| Rb83 | 3.76 | −2.13 −0.89 −2.97 | 0.56 |
| Au87 | 3.98 | −3.90 −0.76 0.35 | 0.37 |
| H25 | 4.27 | −2.34 2.05 2.92 | 0.32 |
| H26 | 4.42 | −0.52 4.13 1.50 | 0.48 |
| H41 | 4.42 | −3.91 −1.90 −0.82 | 0.45 |
| H17 | 5.20 | −0.30 −3.30 4.01 | 0.34 |
| Rb80 | 6.26 | 2.15 5.82 0.87 | 0.36 |

VASP's levels round the last filled one were these, in eV.

```
 k-point     1 :       0.2300   -0.2300   -0.2920
  band No.  band energies     occupation
    114      -1.9330      2.00000
    115      -1.8656      2.00000
    116      -1.6822      2.00000
    117      -1.6366      2.00000
    118      -1.5499      2.00000
    119      -0.5885      2.00000
    120       1.8961      0.00000
    121       2.1350      0.00000
    122       2.1838      0.00000
    123       2.2922      0.00000
    124       2.6305      0.00000
    125       2.7718      0.00000
```

The mean potential at the atoms differs from the perfect cell's so that +0.028 eV is added to each, and the perfect cell's highest filled level, −0.614 eV, is taken away. The shares are from VASP's projections on the atoms.

| Band | Level (eV) | Filling | Atoms spanned | Largest shares |
|---|---|---|---|---|
| 119 | 0.05 | 1.00 | 3.5 | Au88 49%, H35 20%, K74 4% |
| 120 | 2.54 | 0.00 | 13.6 | Rb76 13%, Au86 12%, Au89 11% |

VASP's potentials at the atoms were these, in eV.

```
       1 -36.6713       2 -36.8897       3 -36.6583       4 -37.0087       5 -38.2821
       6 -36.4266       7 -37.0164       8 -36.1759       9 -36.5384      10 -36.4239
      11 -38.0462      12 -36.7949      13 -36.7766      14 -38.0798      15 -37.0092
      16 -36.3894      17 -37.9998      18 -36.8703      19 -37.3875      20 -36.7808
      21 -37.5460      22 -37.4093      23 -38.4480      24 -37.3855      25 -37.3934
      26 -38.6419      27 -37.1574      28 -36.7959      29 -38.1590      30 -36.5161
      31 -36.8328      32 -38.2338      33 -36.5955      34 -36.9514      35 -36.7321
      36 -36.4661      37 -37.3633      38 -37.9911      39 -37.2380      40 -36.6039
      41 -38.0533      42 -36.9116      43 -36.5634      44 -38.1113      45 -36.9944
      46 -37.0887      47 -38.0352      48 -37.0346      49 -37.2994      50 -38.5088
      51 -37.2736      52 -37.2899      53 -38.2401      54 -37.2503      55 -43.8625
      56 -43.8687      57 -43.9577      58 -43.7818      59 -44.1657      60 -44.0146
      61 -44.4012      62 -44.7312      63 -44.5959      64 -44.1626      65 -43.9735
      66 -44.0160      67 -43.8154      68 -44.1780      69 -43.8065      70 -43.9517
      71 -44.3909      72 -44.5595      73 -44.5287      74 -17.0203      75 -16.9585
      76 -18.1068      77 -17.4443      78 -17.2760      79 -17.4755      80 -17.8409
      81 -17.2579      82 -17.3414      83 -17.4900      84 -78.3208      85 -78.4425
      86 -78.5241      87 -78.3065      88 -78.6179      89 -78.5628      90 -78.4765
```

The point-charge model gives +0.227 eV for the images. Beyond 4.80 Å the 58 far atoms' potentials differ from the model's by +0.099 V, with a scatter of 0.058 V. So E_corr = 0.227 − (+1)(0.099) = +0.127 eV.

E_defect − E_perfect = −756.4295 − (−801.5057) = 45.076 eV.

With the second sampling of k the same atoms gave this.

```
   1 F= -.75631398E+03 E0= -.75631398E+03  d E =-.499636E-25
```

There the difference is −756.3140 − (−801.3666) = 45.053 eV. The error bar is √(0.024² + 0.058² + 0.001²), which is rounded to 0.06 eV.

Against the pure elements, with E_F = 0, E_f = 45.076 + (0.127) − (−4.028) + (−50.386) + (+1)(−0.929) = −2.08 ± 0.06 eV. It becomes −2.08 − (−0.84) + (−0.26) = −1.51 eV when K-rich and −2.08 − (−0.78) + (−0.33) = −1.63 eV when K-poor.

##### Charge 0

VASP printed this energy after each step of the relaxation, in eV, and then these last iterations.

```
   1 F= -.75380986E+03 E0= -.75380986E+03  d E =-.744850E-10  mag=     1.0001
   1 F= -.75420877E+03 E0= -.75420877E+03  d E =-.754209E+03  mag=     1.0000
   2 F= -.75406724E+03 E0= -.75406724E+03  d E =-.754067E+03  mag=     1.0000
   3 F= -.75445551E+03 E0= -.75445551E+03  d E =-.754456E+03  mag=     1.0000
   4 F= -.75450699E+03 E0= -.75450699E+03  d E =-.754507E+03  mag=     1.0000
   5 F= -.75451190E+03 E0= -.75451190E+03  d E =-.754512E+03  mag=     1.0000
   6 F= -.75454773E+03 E0= -.75454773E+03  d E =-.754548E+03  mag=     1.0000
   7 F= -.75456052E+03 E0= -.75456052E+03  d E =-.754561E+03  mag=     1.0000
   8 F= -.75457334E+03 E0= -.75457334E+03  d E =-.754573E+03  mag=     1.0000
   9 F= -.75458025E+03 E0= -.75458025E+03  d E =-.754580E+03  mag=     1.0000
  10 F= -.75458952E+03 E0= -.75458952E+03  d E =-.754590E+03  mag=     1.0000
  11 F= -.75459059E+03 E0= -.75459059E+03  d E =-.754591E+03  mag=     1.0000
  12 F= -.75459586E+03 E0= -.75459586E+03  d E =-.754596E+03  mag=     1.0000
  13 F= -.75459545E+03 E0= -.75459545E+03  d E =-.754595E+03  mag=     1.0000
  14 F= -.75459895E+03 E0= -.75459895E+03  d E =-.754599E+03  mag=     1.0000
   1 F= -.75459918E+03 E0= -.75459918E+03  d E =-.749056E-15  mag=     1.0000

       N       E                     dE             d eps       ncg     rms          rms(c)
DAV:   1    -0.754690746485E+03   -0.75469E+03   -0.56572E+00   556   0.574E+00    0.138E+00
DAV:   2    -0.754607291838E+03    0.83455E-01   -0.35006E-01   536   0.141E+00    0.742E-01
DAV:   3    -0.754599504541E+03    0.77873E-02   -0.71412E-02   568   0.872E-01    0.390E-01
DAV:   4    -0.754599428499E+03    0.76042E-04   -0.14266E-02   592   0.364E-01    0.178E-01
DAV:   5    -0.754599236278E+03    0.19222E-03   -0.18595E-03   584   0.151E-01    0.820E-02
DAV:   6    -0.754599178284E+03    0.57994E-04   -0.35209E-04   368   0.812E-02
   1 F= -.75459918E+03 E0= -.75459918E+03  d E =-.749056E-15  mag=     1.0000

  free  energy   TOTEN  =      -754.59917828 eV
  energy  without entropy=     -754.59917828  energy(sigma->0) =     -754.59917828
```

It started from PET-MAD's structure, with the bonds round one or two ions bent to hold the extra charge, slightly shaken. In 16 steps F fell by 0.79 eV, E0 ended at −754.5992 eV, and the largest force ended at 0.052 eV/Å. The cell's moment is 1.00 μB. The relaxation and the second sampling of k took 30 min of wall time on 16 CPU cores.

Its atoms are H 1 to 54, Mg 55 to 73, K 74 to 75, Rb 76 to 83 and Au 84 to 90. These are the relaxed atoms nearest to the defect, and any others that moved far or hold much spin, with the moments that VASP found in their spheres.

| Atom | From the defect (Å) | Offset x, y, z (Å) | Moved (Å) | Moment (μB) |
|---|---|---|---|---|
| Mg64 (the defect's) | 0.00 | 0.00 0.00 0.00 | 1.01 | 0.00 |
| H20 | 1.79 | −0.96 0.40 1.46 | 0.74 | 0.00 |
| H8 | 1.80 | −0.17 −1.62 −0.78 | 0.84 | 0.00 |
| H2 | 1.92 | 1.71 −0.25 0.84 | 0.52 | 0.00 |
| H37 | 2.02 | −0.71 1.19 −1.47 | 0.38 | 0.00 |
| H21 | 2.21 | 0.69 2.06 0.40 | 0.50 | 0.00 |
| Mg61 | 3.00 | −0.80 2.27 1.80 | 0.39 | 0.00 |
| Mg62 | 3.02 | 2.17 1.36 1.59 | 0.12 | 0.00 |
| Mg59 | 3.08 | 0.72 2.60 −1.49 | 0.06 | 0.00 |
| H13 | 3.10 | 2.10 1.36 −1.83 | 0.11 | 0.00 |
| H54 | 3.42 | −2.27 2.52 0.47 | 0.21 | 0.00 |
| H19 | 3.51 | 0.80 1.88 2.85 | 0.20 | 0.00 |
| Rb77 | 3.55 | 2.49 −1.40 −2.11 | 0.19 | 0.01 |
| Mg68 | 3.64 | −2.25 2.46 −1.47 | 0.16 | 0.00 |
| Rb83 | 3.79 | −2.07 −0.91 −3.04 | 0.60 | 0.02 |
| Au87 | 3.92 | −3.84 −0.76 0.29 | 0.42 | 0.00 |
| H41 | 4.37 | −3.84 −1.91 −0.87 | 0.50 | 0.00 |
| H26 | 4.39 | −0.40 4.14 1.43 | 0.61 | 0.00 |
| H17 | 5.17 | −0.29 −3.30 3.97 | 0.35 | 0.00 |
| H50 | 6.04 | −4.11 4.20 1.35 | 0.33 | 0.00 |
| Rb80 | 6.28 | 2.16 5.84 0.84 | 0.39 | 0.04 |

VASP's levels round the last filled one were these, in eV.

```
 spin component 1
 k-point     1 :       0.2300   -0.2300   -0.2920
  band No.  band energies     occupation
    115      -1.8983      1.00000
    116      -1.7404      1.00000
    117      -1.6775      1.00000
    118      -1.5990      1.00000
    119      -0.6051      1.00000
    120       1.7476      1.00000
    121       2.0590      0.00000
    122       2.1350      0.00000
    123       2.2567      0.00000
    124       2.5662      0.00000
    125       2.6996      0.00000
    126       2.8736      0.00000
 spin component 2
 k-point     1 :       0.2300   -0.2300   -0.2920
  band No.  band energies     occupation
    114      -1.9749      1.00000
    115      -1.8831      1.00000
    116      -1.7176      1.00000
    117      -1.6518      1.00000
    118      -1.5883      1.00000
    119      -0.5975      1.00000
    120       1.9680      0.00000
    121       2.1600      0.00000
    122       2.2123      0.00000
    123       2.3331      0.00000
    124       2.6384      0.00000
    125       2.7445      0.00000
```

The mean potential at the atoms differs from the perfect cell's so that +0.066 eV is added to each, and the perfect cell's highest filled level, −0.614 eV, is taken away. The shares are from VASP's projections on the atoms.

| Spin | Band | Level (eV) | Filling | Atoms spanned | Largest shares |
|---|---|---|---|---|---|
| up | 120 | 2.43 | 1.00 | 13.1 | Rb76 13%, Au86 12%, Au89 12% |
| up | 121 | 2.74 | 0.00 | 18.2 | Rb80 10%, Rb76 9%, Au90 9% |
| down | 119 | 0.08 | 1.00 | 3.5 | Au88 49%, H35 20%, K74 4% |
| down | 120 | 2.65 | 0.00 | 16.5 | Rb80 11%, Rb76 11%, Au90 9% |

The orbital that holds the electron, or part of it, spans 13.1 atoms and lies near the conduction band's edge, so the electron has gone to the band. From this start the defect doesn't localise that carrier, so this isn't counted as a charge state of its own. The carrier is taken as free, which leaves out any weaker binding.

##### Its transition levels

Only charge +1 counts as a state of its own, so no level is found.

#### The Au vacancy, on site Au1

##### Charge +1

VASP printed this energy after each step of the relaxation, in eV, and then these last iterations.

```
   1 F= -.74715672E+03 E0= -.74715573E+03  d E =-.198606E-02  mag=     2.0000
   1 F= -.74744318E+03 E0= -.74744312E+03  d E =-.747443E+03  mag=     2.0000
   2 F= -.74772302E+03 E0= -.74772302E+03  d E =-.747723E+03  mag=     2.0000
   3 F= -.74786654E+03 E0= -.74786654E+03  d E =-.747867E+03  mag=     2.0000
   4 F= -.74799788E+03 E0= -.74799788E+03  d E =-.747998E+03  mag=     2.0000
   5 F= -.74810122E+03 E0= -.74810122E+03  d E =-.748101E+03  mag=     2.0000
   6 F= -.74817635E+03 E0= -.74817635E+03  d E =-.748176E+03  mag=     2.0000
   7 F= -.74826684E+03 E0= -.74826684E+03  d E =-.748267E+03  mag=     2.0000
   8 F= -.74825410E+03 E0= -.74825410E+03  d E =-.748254E+03  mag=     2.0000
   9 F= -.74837790E+03 E0= -.74837790E+03  d E =-.748378E+03  mag=     2.0000
  10 F= -.74837520E+03 E0= -.74837520E+03  d E =-.748375E+03  mag=     2.0000
  11 F= -.74843519E+03 E0= -.74843519E+03  d E =-.748435E+03  mag=     2.0000
  12 F= -.74844534E+03 E0= -.74844534E+03  d E =-.748445E+03  mag=     2.0000
  13 F= -.74846623E+03 E0= -.74846623E+03  d E =-.748466E+03  mag=     2.0000
  14 F= -.74846597E+03 E0= -.74846597E+03  d E =-.748466E+03  mag=     2.0000
  15 F= -.74848029E+03 E0= -.74848029E+03  d E =-.748480E+03  mag=     2.0000
  16 F= -.74848149E+03 E0= -.74848149E+03  d E =-.748481E+03  mag=     2.0000
  17 F= -.74849417E+03 E0= -.74849417E+03  d E =-.748494E+03  mag=     2.0000
  18 F= -.74848804E+03 E0= -.74848804E+03  d E =-.748488E+03  mag=     2.0000
  19 F= -.74850186E+03 E0= -.74850186E+03  d E =-.748502E+03  mag=     2.0000
  20 F= -.74848569E+03 E0= -.74848569E+03  d E =-.748486E+03  mag=     2.0000
  21 F= -.74850938E+03 E0= -.74850938E+03  d E =-.748509E+03  mag=     2.0000
  22 F= -.74847362E+03 E0= -.74847362E+03  d E =-.748474E+03  mag=     2.0000
  23 F= -.74851277E+03 E0= -.74851277E+03  d E =-.748513E+03  mag=     2.0000
  24 F= -.74850754E+03 E0= -.74850754E+03  d E =-.748508E+03  mag=     2.0000
  25 F= -.74851251E+03 E0= -.74851251E+03  d E =-.748513E+03  mag=     2.0000
  26 F= -.74851146E+03 E0= -.74851146E+03  d E =-.748511E+03  mag=     2.0000
  27 F= -.74851152E+03 E0= -.74851152E+03  d E =-.748512E+03  mag=     2.0000
  28 F= -.74850752E+03 E0= -.74850752E+03  d E =-.748508E+03  mag=     2.0000
   1 F= -.74850820E+03 E0= -.74850820E+03  d E =-.205979E-21  mag=     2.0000

       N       E                     dE             d eps       ncg     rms          rms(c)
DAV:   1    -0.748508199384E+03   -0.74851E+03   -0.26565E-06   276   0.435E-03    0.151E-03
DAV:   2    -0.748508199384E+03    0.43656E-10   -0.41743E-07   264   0.178E-03    0.161E-03
DAV:   3    -0.748508199400E+03   -0.16234E-07   -0.93549E-08   264   0.842E-04
   1 F= -.74850820E+03 E0= -.74850820E+03  d E =-.205979E-21  mag=     2.0000

  free  energy   TOTEN  =      -748.50819940 eV
  energy  without entropy=     -748.50819940  energy(sigma->0) =     -748.50819940
```

It has 2 holes more than the nominal charges would give. It started from the perfect crystal's positions, with the bonds round one or two ions bent to hold the extra charge, slightly shaken. In 30 steps F fell by 1.35 eV, E0 ended at −748.5082 eV, and the largest force ended at 0.146 eV/Å. The cell's moment is 2.00 μB. The relaxation and the second sampling of k took 46 min of wall time on 16 CPU cores.

Its atoms are H 1 to 54, Mg 55 to 72, K 73 to 74, Rb 75 to 82 and Au 83 to 89. These are the relaxed atoms nearest to the defect, and any others that moved far or hold much spin, with the moments that VASP found in their spheres.

| Atom | From the defect (Å) | Offset x, y, z (Å) | Moved (Å) | Moment (μB) |
|---|---|---|---|---|
| H14 | 1.34 | 0.12 −1.18 −0.62 | 0.56 | 0.00 |
| H5 | 1.98 | −0.64 1.56 1.04 | 0.90 | 0.01 |
| Rb81 | 2.53 | 1.18 −0.26 2.22 | 1.03 | 0.00 |
| H47 | 2.78 | 2.70 0.65 0.05 | 0.49 | 0.01 |
| H2 | 2.91 | −2.83 0.46 0.51 | 0.24 | 0.00 |
| Rb76 | 3.04 | −1.90 −0.19 −2.37 | 0.52 | 0.01 |
| H16 | 3.27 | 0.29 2.37 −2.24 | 0.19 | 0.00 |
| Mg63 | 3.44 | 0.20 3.27 1.07 | 0.24 | 0.00 |
| Rb75 | 3.49 | −1.99 −2.85 0.33 | 0.38 | 0.01 |
| Rb78 | 3.51 | 1.80 0.07 −3.01 | 0.28 | 0.00 |
| K73 | 3.53 | 2.10 −2.78 −0.54 | 0.06 | 0.01 |
| Mg62 | 3.56 | −2.40 2.40 1.08 | 0.24 | 0.00 |
| H27 | 3.83 | 1.76 3.39 −0.17 | 0.06 | 0.00 |
| H24 | 3.87 | −1.33 3.63 −0.13 | 0.52 | 0.00 |
| Au87 | 4.34 | 4.31 0.50 0.24 | 0.16 | 0.24 |
| H22 | 4.42 | −1.34 3.48 2.37 | 0.63 | 0.00 |
| H35 | 4.46 | 4.32 −0.99 −0.51 | 0.27 | 0.13 |
| Au85 | 4.49 | 0.55 −3.65 2.54 | 0.35 | 0.00 |
| Au83 | 4.49 | −4.46 0.46 0.14 | 0.16 | 0.23 |
| H8 | 4.49 | −4.33 −0.94 −0.78 | 0.24 | 0.13 |
| H11 | 4.63 | 0.33 −2.62 3.80 | 0.43 | 0.00 |
| H44 | 4.81 | −0.66 0.78 −4.70 | 0.56 | 0.00 |
| H21 | 5.05 | −3.93 3.17 −0.17 | 0.39 | 0.02 |
| H23 | 5.33 | 0.61 5.19 1.03 | 0.49 | 0.00 |
| Au88 | 5.42 | 3.71 −3.22 2.29 | 0.30 | 0.01 |
| H48 | 5.76 | 4.78 3.21 −0.18 | 0.36 | 0.02 |
| H26 | 5.84 | 3.83 −4.29 1.02 | 0.39 | 0.00 |
| H20 | 6.11 | −6.09 0.49 −0.07 | 0.69 | 0.01 |

VASP's levels round the last filled one were these, in eV.

```
 spin component 1
 k-point     1 :       0.2300   -0.2300   -0.2920
  band No.  band energies     occupation
    114      -1.6937      1.00000
    115      -1.6423      1.00000
    116      -1.5318      1.00000
    117      -1.1986      1.00000
    118      -1.0306      1.00000
    119      -0.6008      1.00000
    120       1.8573      0.00000
    121       2.0587      0.00000
    122       2.1337      0.00000
    123       2.2467      0.00000
    124       2.4776      0.00000
    125       2.6794      0.00000
 spin component 2
 k-point     1 :       0.2300   -0.2300   -0.2920
  band No.  band energies     occupation
    112      -1.9325      1.00000
    113      -1.8175      1.00000
    114      -1.6570      1.00000
    115      -1.6252      1.00000
    116      -1.4969      1.00000
    117      -0.5993      1.00000
    118       0.0308      0.00000
    119       0.2208      0.00000
    120       1.8892      0.00000
    121       2.0984      0.00000
    122       2.1925      0.00000
    123       2.3087      0.00000
```

The mean potential at the atoms differs from the perfect cell's so that +0.166 eV is added to each, and the perfect cell's highest filled level, −0.614 eV, is taken away. The shares are from VASP's projections on the atoms.

| Spin | Band | Level (eV) | Filling | Atoms spanned | Largest shares |
|---|---|---|---|---|---|
| up | 119 | 0.18 | 1.00 | 2.9 | H14 57%, K73 12%, Rb75 8% |
| up | 120 | 2.64 | 0.00 | 17.3 | Rb79 11%, Au89 8%, Au84 7% |
| down | 117 | 0.18 | 1.00 | 2.8 | H14 58%, K73 12%, Rb75 8% |
| down | 118 | 0.81 | 0.00 | 3.5 | Au87 50%, H35 17%, H48 3% |
| down | 119 | 1.00 | 0.00 | 3.5 | Au83 50%, H8 17%, Au87 3% |

VASP's potentials at the atoms were these, in eV.

```
       1 -36.7938       2 -38.6752       3 -36.5965       4 -36.9293       5 -36.2348
       6 -36.7106       7 -36.8042       8 -39.0103       9 -36.5959      10 -36.4867
      11 -37.9194      12 -37.0011      13 -36.5268      14 -34.4980      15 -36.9233
      16 -36.4528      17 -38.1887      18 -36.9712      19 -37.4258      20 -38.6002
      21 -37.4103      22 -36.9974      23 -38.5616      24 -37.0607      25 -37.5069
      26 -38.5542      27 -37.3335      28 -36.8176      29 -38.8671      30 -36.6900
      31 -37.0231      32 -38.6552      33 -36.6082      34 -37.0519      35 -39.1855
      36 -36.5916      37 -36.5174      38 -37.9535      39 -36.8918      40 -36.7702
      41 -38.2828      42 -36.9669      43 -36.5251      44 -38.0130      45 -37.0128
      46 -37.6260      47 -38.7645      48 -37.6541      49 -37.5670      50 -38.5610
      51 -37.5784      52 -37.4654      53 -38.7239      54 -37.3543      55 -43.9865
      56 -44.0370      57 -43.9005      58 -43.9213      59 -43.8948      60 -43.8681
      61 -44.7935      62 -44.8407      63 -44.4310      64 -44.0032      65 -43.9221
      66 -44.0312      67 -43.9363      68 -44.0253      69 -44.0499      70 -44.9255
      71 -45.1730      72 -44.8052      73 -16.8016      74 -17.2824      75 -17.8863
      76 -17.3161      77 -17.4705      78 -17.5804      79 -18.0249      80 -17.5408
      81 -17.3656      82 -17.5907      83 -79.7079      84 -78.6038      85 -78.4414
      86 -78.5951      87 -79.8423      88 -78.4700      89 -78.5068
```

The point-charge model gives +0.227 eV for the images. Beyond 4.80 Å the 58 far atoms' potentials differ from the model's by +0.279 V, with a scatter of 0.174 V. So E_corr = 0.227 − (+1)(0.279) = −0.052 eV.

E_defect − E_perfect = −748.5082 − (−801.5057) = 52.998 eV.

With the second sampling of k the same atoms gave this.

```
   1 F= -.74841535E+03 E0= -.74841535E+03  d E =-.184911E-19  mag=     2.0000
```

There the difference is −748.4153 − (−801.3666) = 52.951 eV. The error bar is √(0.046² + 0.174² + 0.011²), which is rounded to 0.18 eV.

Against the pure elements, with E_F = 0, E_f = 52.998 + (−0.052) + (−50.386) + (+1)(−0.929) = 1.63 ± 0.18 eV. It becomes 1.63 + (−0.26) = 1.37 eV when K-rich and 1.63 + (−0.33) = 1.30 eV when K-poor.

##### Charge 0

VASP printed this energy after each step of the relaxation, in eV, and then these last iterations.

```
   1 F= -.74843658E+03 E0= -.74843652E+03  d E =-.122049E-03  mag=     1.0000
   1 F= -.74854983E+03 E0= -.74854983E+03  d E =-.748550E+03  mag=     1.0000
   2 F= -.74875685E+03 E0= -.74875685E+03  d E =-.748757E+03  mag=     1.0000
   3 F= -.74879436E+03 E0= -.74879436E+03  d E =-.748794E+03  mag=     1.0000
   4 F= -.74887969E+03 E0= -.74887969E+03  d E =-.748880E+03  mag=     1.0000
   5 F= -.74887700E+03 E0= -.74887700E+03  d E =-.748877E+03  mag=     1.0000
   6 F= -.74891776E+03 E0= -.74891776E+03  d E =-.748918E+03  mag=     1.0000
   7 F= -.74891049E+03 E0= -.74891049E+03  d E =-.748910E+03  mag=     1.0000
   8 F= -.74893336E+03 E0= -.74893336E+03  d E =-.748933E+03  mag=     1.0000
   9 F= -.74892950E+03 E0= -.74892950E+03  d E =-.748929E+03  mag=     1.0000
  10 F= -.74894154E+03 E0= -.74894154E+03  d E =-.748942E+03  mag=     1.0000
  11 F= -.74893696E+03 E0= -.74893696E+03  d E =-.748937E+03  mag=     1.0000
  12 F= -.74894684E+03 E0= -.74894684E+03  d E =-.748947E+03  mag=     1.0000
  13 F= -.74894650E+03 E0= -.74894650E+03  d E =-.748947E+03  mag=     1.0000
  14 F= -.74895076E+03 E0= -.74895076E+03  d E =-.748951E+03  mag=     1.0000
  15 F= -.74895065E+03 E0= -.74895065E+03  d E =-.748951E+03  mag=     1.0000
  16 F= -.74895310E+03 E0= -.74895310E+03  d E =-.748953E+03  mag=     1.0000
   1 F= -.74895333E+03 E0= -.74895333E+03  d E =-.728167E-11  mag=     1.0000

       N       E                     dE             d eps       ncg     rms          rms(c)
DAV:   1    -0.748999628558E+03   -0.74900E+03   -0.30116E+00   560   0.431E+00    0.105E+00
DAV:   2    -0.748959982528E+03    0.39646E-01   -0.16971E-01   552   0.981E-01    0.579E-01
DAV:   3    -0.748953836531E+03    0.61460E-02   -0.38318E-02   560   0.569E-01    0.308E-01
DAV:   4    -0.748953623546E+03    0.21299E-03   -0.77528E-03   592   0.281E-01    0.154E-01
DAV:   5    -0.748953385434E+03    0.23811E-03   -0.98174E-04   528   0.117E-01    0.506E-02
DAV:   6    -0.748953331889E+03    0.53544E-04   -0.24230E-04   368   0.696E-02
   1 F= -.74895333E+03 E0= -.74895333E+03  d E =-.728167E-11  mag=     1.0000

  free  energy   TOTEN  =      -748.95333189 eV
  energy  without entropy=     -748.95333189  energy(sigma->0) =     -748.95333189
```

It has 1 hole more than the nominal charges would give. It started from PET-MAD's structure, with the bonds round one or two ions bent to hold the extra charge, slightly shaken. In 18 steps F fell by 0.52 eV, E0 ended at −748.9533 eV, and the largest force ended at 0.067 eV/Å. The cell's moment is 1.00 μB. The relaxation and the second sampling of k took 20 min of wall time on 16 CPU cores.

Its atoms are H 1 to 54, Mg 55 to 72, K 73 to 74, Rb 75 to 82 and Au 83 to 89. These are the relaxed atoms nearest to the defect, and any others that moved far or hold much spin, with the moments that VASP found in their spheres.

| Atom | From the defect (Å) | Offset x, y, z (Å) | Moved (Å) | Moment (μB) |
|---|---|---|---|---|
| H14 | 1.38 | 0.03 −1.28 −0.53 | 0.62 | 0.00 |
| H5 | 1.98 | −0.62 1.59 1.00 | 0.88 | 0.01 |
| Rb81 | 2.52 | 1.25 −0.26 2.17 | 0.96 | 0.00 |
| H2 | 2.89 | −2.81 0.48 0.48 | 0.18 | 0.00 |
| Rb76 | 3.00 | −1.89 −0.22 −2.31 | 0.57 | 0.01 |
| H47 | 3.06 | 2.84 1.11 0.33 | 0.07 | 0.00 |
| H16 | 3.30 | 0.27 2.41 −2.24 | 0.17 | 0.00 |
| Rb78 | 3.32 | 1.90 0.06 −2.72 | 0.33 | 0.00 |
| Mg63 | 3.49 | 0.20 3.32 1.07 | 0.26 | 0.00 |
| K73 | 3.55 | 2.10 −2.82 −0.48 | 0.12 | 0.00 |
| Mg62 | 3.57 | −2.40 2.42 1.07 | 0.27 | 0.00 |
| Rb75 | 3.70 | −2.10 −3.02 0.42 | 0.36 | 0.01 |
| H27 | 3.89 | 1.72 3.48 −0.17 | 0.11 | 0.00 |
| H24 | 3.90 | −1.37 3.65 −0.13 | 0.52 | 0.00 |
| H22 | 4.42 | −1.36 3.47 2.37 | 0.60 | 0.00 |
| Au83 | 4.47 | −4.44 0.52 0.15 | 0.13 | 0.23 |
| H8 | 4.51 | −4.35 −0.93 −0.69 | 0.24 | 0.12 |
| Au85 | 4.51 | 0.53 −3.64 2.62 | 0.41 | 0.00 |
| H11 | 4.65 | 0.32 −2.59 3.85 | 0.47 | 0.00 |
| H44 | 4.69 | −0.55 0.69 −4.61 | 0.37 | 0.00 |
| H21 | 5.06 | −3.97 3.13 −0.19 | 0.46 | 0.03 |
| H23 | 5.38 | 0.42 5.27 1.00 | 0.37 | 0.00 |
| H26 | 5.84 | 3.80 −4.31 1.06 | 0.38 | 0.00 |
| H20 | 6.10 | −6.07 0.61 −0.05 | 0.59 | 0.00 |

VASP's levels round the last filled one were these, in eV.

```
 spin component 1
 k-point     1 :       0.2300   -0.2300   -0.2920
  band No.  band energies     occupation
    114      -1.7337      1.00000
    115      -1.6667      1.00000
    116      -1.5137      1.00000
    117      -1.0465      1.00000
    118      -0.7581      1.00000
    119      -0.6406      1.00000
    120       1.8473      0.00000
    121       2.0352      0.00000
    122       2.1911      0.00000
    123       2.3121      0.00000
    124       2.4952      0.00000
    125       2.7108      0.00000
 spin component 2
 k-point     1 :       0.2300   -0.2300   -0.2920
  band No.  band energies     occupation
    113      -1.8751      1.00000
    114      -1.6909      1.00000
    115      -1.6580      1.00000
    116      -1.5009      1.00000
    117      -0.7591      1.00000
    118      -0.6404      1.00000
    119       0.1267      0.00000
    120       1.8705      0.00000
    121       2.0607      0.00000
    122       2.2112      0.00000
    123       2.3369      0.00000
    124       2.5414      0.00000
```

The mean potential at the atoms differs from the perfect cell's so that +0.149 eV is added to each, and the perfect cell's highest filled level, −0.614 eV, is taken away. The shares are from VASP's projections on the atoms.

| Spin | Band | Level (eV) | Filling | Atoms spanned | Largest shares |
|---|---|---|---|---|---|
| up | 119 | 0.12 | 1.00 | 6.3 | H14 26%, Au87 26%, H35 11% |
| up | 120 | 2.61 | 0.00 | 17.7 | Rb79 10%, Rb75 8%, Au89 8% |
| down | 118 | 0.12 | 1.00 | 6.2 | H14 27%, Au87 26%, H35 11% |
| down | 119 | 0.89 | 0.00 | 3.2 | Au83 52%, H8 17%, H21 4% |

E_defect − E_perfect = −748.9533 − (−801.5057) = 52.552 eV.

With the second sampling of k the same atoms gave this.

```
   1 F= -.74884929E+03 E0= -.74884929E+03  d E =-.138625E-15  mag=     1.0000
```

There the difference is −748.8493 − (−801.3666) = 52.517 eV. The error bar is √(0.035² + 0.001²), which is rounded to 0.04 eV.

Against the pure elements, with E_F = 0, E_f = 52.552 + (−50.386) = 2.17 ± 0.04 eV. It becomes 2.17 + (−0.26) = 1.90 eV when K-rich and 2.17 + (−0.33) = 1.84 eV when K-poor.

##### Charge −1

VASP printed this energy after each step of the relaxation, in eV, and then these last iterations.

```
   1 F= -.74843900E+03 E0= -.74843900E+03  d E =-.771305E-19
   1 F= -.74875034E+03 E0= -.74875034E+03  d E =-.748750E+03
   2 F= -.74888761E+03 E0= -.74888761E+03  d E =-.748888E+03
   3 F= -.74897856E+03 E0= -.74897856E+03  d E =-.748979E+03
   4 F= -.74904787E+03 E0= -.74904787E+03  d E =-.749048E+03
   5 F= -.74906226E+03 E0= -.74906226E+03  d E =-.749062E+03
   6 F= -.74910606E+03 E0= -.74910606E+03  d E =-.749106E+03
   7 F= -.74913262E+03 E0= -.74913262E+03  d E =-.749133E+03
   8 F= -.74918746E+03 E0= -.74918746E+03  d E =-.749187E+03
   9 F= -.74923383E+03 E0= -.74923383E+03  d E =-.749234E+03
  10 F= -.74925958E+03 E0= -.74925958E+03  d E =-.749260E+03
  11 F= -.74927721E+03 E0= -.74927721E+03  d E =-.749277E+03
  12 F= -.74927681E+03 E0= -.74927681E+03  d E =-.749277E+03
  13 F= -.74929419E+03 E0= -.74929419E+03  d E =-.749294E+03
  14 F= -.74929223E+03 E0= -.74929223E+03  d E =-.749292E+03
  15 F= -.74930011E+03 E0= -.74930011E+03  d E =-.749300E+03
  16 F= -.74929965E+03 E0= -.74929965E+03  d E =-.749300E+03
  17 F= -.74930188E+03 E0= -.74930188E+03  d E =-.749302E+03
  18 F= -.74930200E+03 E0= -.74930200E+03  d E =-.749302E+03
   1 F= -.74930343E+03 E0= -.74930343E+03  d E =-.721352E-22

       N       E                     dE             d eps       ncg     rms          rms(c)
DAV:   1    -0.749320606023E+03   -0.74932E+03   -0.13061E+00   280   0.280E+00    0.667E-01
DAV:   2    -0.749304599242E+03    0.16007E-01   -0.67693E-02   268   0.598E-01    0.365E-01
DAV:   3    -0.749303408475E+03    0.11908E-02   -0.12937E-02   280   0.339E-01    0.185E-01
DAV:   4    -0.749303459487E+03   -0.51012E-04   -0.20113E-03   296   0.142E-01    0.780E-02
DAV:   5    -0.749303425273E+03    0.34214E-04   -0.17497E-04   176   0.490E-02
   1 F= -.74930343E+03 E0= -.74930343E+03  d E =-.721352E-22

  free  energy   TOTEN  =      -749.30342527 eV
  energy  without entropy=     -749.30342527  energy(sigma->0) =     -749.30342527
```

At this charge every ion could keep its nominal one. It started from the perfect crystal's positions, slightly shaken. In 20 steps F fell by 0.86 eV, E0 ended at −749.3034 eV, and the largest force ended at 0.023 eV/Å. Its electrons are even in number, and this run had no unpaired spins. The relaxation and the second sampling of k took 11 min of wall time on 16 CPU cores.

Its atoms are H 1 to 54, Mg 55 to 72, K 73 to 74, Rb 75 to 82 and Au 83 to 89. These are the relaxed atoms nearest to the defect, and any others that moved far.

| Atom | From the defect (Å) | Offset x, y, z (Å) | Moved (Å) |
|---|---|---|---|
| H14 | 1.39 | 0.09 −1.26 −0.58 | 0.59 |
| H5 | 1.91 | −0.55 1.57 0.95 | 0.85 |
| Rb81 | 2.51 | 1.25 −0.28 2.16 | 0.99 |
| H2 | 2.77 | −2.70 0.33 0.55 | 0.19 |
| Rb76 | 3.05 | −1.97 −0.24 −2.31 | 0.48 |
| H47 | 3.09 | 2.88 1.08 0.31 | 0.05 |
| Rb78 | 3.28 | 1.87 0.05 −2.69 | 0.40 |
| H16 | 3.32 | 0.31 2.41 −2.26 | 0.16 |
| Mg63 | 3.44 | 0.21 3.28 1.04 | 0.24 |
| Mg62 | 3.52 | −2.42 2.34 1.04 | 0.23 |
| K73 | 3.60 | 2.11 −2.88 −0.46 | 0.17 |
| Rb75 | 3.63 | −2.18 −2.88 0.37 | 0.20 |
| H24 | 3.85 | −1.32 3.62 −0.16 | 0.50 |
| H27 | 3.91 | 1.76 3.48 −0.20 | 0.13 |
| H22 | 4.34 | −1.33 3.42 2.33 | 0.56 |
| Au85 | 4.49 | 0.46 −3.65 2.57 | 0.34 |
| H11 | 4.61 | 0.29 −2.59 3.80 | 0.40 |
| H44 | 4.67 | −0.52 0.71 −4.59 | 0.40 |
| H23 | 5.35 | 0.45 5.22 1.04 | 0.36 |

VASP's levels round the last filled one were these, in eV.

```
 k-point     1 :       0.2300   -0.2300   -0.2920
  band No.  band energies     occupation
    114      -1.7019      2.00000
    115      -1.6634      2.00000
    116      -1.5140      2.00000
    117      -0.8707      2.00000
    118      -0.7333      2.00000
    119      -0.6118      2.00000
    120       1.8894      0.00000
    121       2.0268      0.00000
    122       2.1691      0.00000
    123       2.3074      0.00000
    124       2.5666      0.00000
    125       2.7042      0.00000
```

The mean potential at the atoms differs from the perfect cell's so that +0.128 eV is added to each, and the perfect cell's highest filled level, −0.614 eV, is taken away. The shares are from VASP's projections on the atoms.

| Band | Level (eV) | Filling | Atoms spanned | Largest shares |
|---|---|---|---|---|
| 119 | 0.13 | 1.00 | 5.6 | Au83 37%, H8 15%, H14 9% |
| 120 | 2.63 | 0.00 | 16.7 | Rb79 11%, Au89 9%, Au85 8% |

VASP's potentials at the atoms were these, in eV.

```
       1 -36.9798       2 -38.3435       3 -36.7393       4 -37.0499       5 -36.1123
       6 -36.9546       7 -37.0022       8 -36.8457       9 -36.7130      10 -36.7056
      11 -38.1103      12 -37.1566      13 -36.6875      14 -34.6390      15 -37.0676
      16 -36.6501      17 -38.1515      18 -37.1335      19 -37.1529      20 -38.2379
      21 -37.0289      22 -37.0679      23 -38.6470      24 -37.0647      25 -37.4659
      26 -38.1697      27 -37.3764      28 -36.9737      29 -38.4343      30 -36.8083
      31 -37.1207      32 -38.5643      33 -36.7593      34 -37.1919      35 -36.9781
      36 -36.7389      37 -36.7259      38 -38.1253      39 -37.0587      40 -36.9046
      41 -38.3511      42 -37.1200      43 -36.6640      44 -37.9253      45 -37.1855
      46 -37.4198      47 -38.3615      48 -37.3445      49 -37.5656      50 -38.5710
      51 -37.5882      52 -37.4708      53 -38.4503      54 -37.3432      55 -44.1227
      56 -44.2069      57 -44.0443      58 -44.0962      59 -44.0005      60 -44.0624
      61 -44.5642      62 -44.8247      63 -44.4319      64 -44.0969      65 -44.0577
      66 -44.1612      67 -44.0967      68 -44.1705      69 -44.2377      70 -44.7728
      71 -44.8601      72 -44.8982      73 -16.8249      74 -17.2609      75 -17.9142
      76 -17.4239      77 -17.6674      78 -17.7017      79 -17.9776      80 -17.5865
      81 -17.5660      82 -17.7481      83 -78.8187      84 -78.5267      85 -78.5164
      86 -78.6424      87 -78.8096      88 -78.3691      89 -78.6046
```

The point-charge model gives +0.227 eV for the images. Beyond 4.80 Å the 57 far atoms' potentials differ from the model's by +0.146 V, with a scatter of 0.074 V. So E_corr = 0.227 − (−1)(0.146) = +0.372 eV.

E_defect − E_perfect = −749.3034 − (−801.5057) = 52.202 eV.

With the second sampling of k the same atoms gave this.

```
   1 F= -.74918019E+03 E0= -.74918019E+03  d E =-.223783E-13
```

There the difference is −749.1802 − (−801.3666) = 52.186 eV. The error bar is √(0.016² + 0.074² + 0.001²), which is rounded to 0.08 eV.

Against the pure elements, with E_F = 0, E_f = 52.202 + (0.372) + (−50.386) + (−1)(−0.929) = 3.12 ± 0.08 eV. It becomes 3.12 + (−0.26) = 2.85 eV when K-rich and 3.12 + (−0.33) = 2.79 eV when K-poor.

##### Its transition levels

Its lowest states cross where E_F = (2.17 − (1.63))/1 = 0.54 eV, from +1 to 0 and E_F = (3.12 − (2.17))/1 = 0.95 eV, from 0 to −1.

#### The Au interstitial, from void 1

##### Charge +1

VASP printed this energy after each step of the relaxation, in eV, and then these last iterations.

```
   1 F= -.85183535E+03 E0= -.85183535E+03  d E =-.225989E-19
   1 F= -.85223766E+03 E0= -.85223766E+03  d E =-.852238E+03
   2 F= -.85228135E+03 E0= -.85228135E+03  d E =-.852281E+03
   3 F= -.85235864E+03 E0= -.85235864E+03  d E =-.852359E+03
   4 F= -.85239850E+03 E0= -.85239850E+03  d E =-.852399E+03
   5 F= -.85240990E+03 E0= -.85240990E+03  d E =-.852410E+03
   6 F= -.85244533E+03 E0= -.85244533E+03  d E =-.852445E+03
   7 F= -.85245386E+03 E0= -.85245386E+03  d E =-.852454E+03
   8 F= -.85247135E+03 E0= -.85247135E+03  d E =-.852471E+03
   9 F= -.85247590E+03 E0= -.85247590E+03  d E =-.852476E+03
  10 F= -.85248954E+03 E0= -.85248954E+03  d E =-.852490E+03
  11 F= -.85249403E+03 E0= -.85249403E+03  d E =-.852494E+03
  12 F= -.85250110E+03 E0= -.85250110E+03  d E =-.852501E+03
  13 F= -.85250429E+03 E0= -.85250429E+03  d E =-.852504E+03
  14 F= -.85250793E+03 E0= -.85250793E+03  d E =-.852508E+03
  15 F= -.85250981E+03 E0= -.85250981E+03  d E =-.852510E+03
  16 F= -.85251154E+03 E0= -.85251154E+03  d E =-.852512E+03
  17 F= -.85251320E+03 E0= -.85251320E+03  d E =-.852513E+03
  18 F= -.85251371E+03 E0= -.85251371E+03  d E =-.852514E+03
   1 F= -.85251440E+03 E0= -.85251440E+03  d E =-.406023E-22

       N       E                     dE             d eps       ncg     rms          rms(c)
DAV:   1    -0.852581100442E+03   -0.85258E+03   -0.37369E+00   304   0.426E+00    0.111E+00
DAV:   2    -0.852516500083E+03    0.64600E-01   -0.26972E-01   304   0.109E+00    0.572E-01
DAV:   3    -0.852514480425E+03    0.20197E-02   -0.41788E-02   304   0.601E-01    0.306E-01
DAV:   4    -0.852514477814E+03    0.26118E-05   -0.78892E-03   320   0.285E-01    0.119E-01
DAV:   5    -0.852514397653E+03    0.80161E-04   -0.11568E-03   256   0.110E-01
   1 F= -.85251440E+03 E0= -.85251440E+03  d E =-.406023E-22

  free  energy   TOTEN  =      -852.51439765 eV
  energy  without entropy=     -852.51439765  energy(sigma->0) =     -852.51439765
```

At this charge every ion could keep its nominal one. It started from PET-MAD's structure, slightly shaken. In 20 steps F fell by 0.68 eV, E0 ended at −852.5144 eV, and the largest force ended at 0.036 eV/Å. Its electrons are even in number, and this run had no unpaired spins. The relaxation and the second sampling of k took 13 min of wall time on 16 CPU cores.

Its atoms are H 1 to 54, Mg 55 to 72, K 73 to 74, Rb 75 to 82 and Au 83 to 91. These are the relaxed atoms nearest to the defect, and any others that moved far.

| Atom | From the defect (Å) | Offset x, y, z (Å) | Moved (Å) |
|---|---|---|---|
| Au91 (the defect's) | 0.00 | 0.00 0.00 0.00 |  |
| H2 | 1.61 | −0.07 −0.73 −1.43 | 1.14 |
| H28 | 1.68 | 0.06 0.88 1.44 | 0.22 |
| Mg62 | 2.67 | 0.05 2.07 −1.68 | 0.10 |
| H19 | 2.97 | −1.32 2.62 −0.42 | 0.04 |
| H22 | 2.97 | 1.45 2.56 −0.43 | 0.12 |
| Mg64 | 3.20 | −1.47 2.41 1.50 | 0.10 |
| H5 | 3.20 | 2.75 0.69 −1.48 | 0.04 |
| Mg65 | 3.24 | 1.60 2.39 1.49 | 0.07 |
| H20 | 3.34 | −2.81 0.83 −1.60 | 0.94 |
| Mg67 | 3.37 | 0.06 0.14 3.36 | 0.26 |
| H34 | 3.37 | −2.87 1.07 1.42 | 0.06 |
| H43 | 3.47 | −1.42 −0.96 3.02 | 0.13 |
| H4 | 3.49 | 3.02 1.04 1.41 | 0.04 |
| Rb82 | 3.70 | 0.26 −3.16 1.90 | 0.47 |
| Au84 | 3.77 | −2.45 −0.18 −2.85 | 0.87 |
| H21 | 4.18 | −1.29 2.75 −2.87 | 0.39 |
| H8 | 4.70 | −2.11 −1.29 −3.99 | 0.63 |
| H26 | 5.72 | −2.68 4.70 −1.85 | 0.40 |
| H41 | 5.99 | −1.55 −4.18 4.00 | 0.40 |
| Au87 | 6.19 | −1.49 −3.05 5.17 | 0.34 |

VASP's levels round the last filled one were these, in eV.

```
 k-point     1 :       0.2300   -0.2300   -0.2920
  band No.  band energies     occupation
    124      -1.6729      2.00000
    125      -1.5422      2.00000
    126      -1.4422      2.00000
    127      -1.3516      2.00000
    128      -1.2082      2.00000
    129      -0.3764      2.00000
    130       1.7987      0.00000
    131       2.2339      0.00000
    132       2.4167      0.00000
    133       2.5052      0.00000
    134       2.7070      0.00000
    135       2.8419      0.00000
```

The mean potential at the atoms differs from the perfect cell's so that −0.119 eV is added to each, and the perfect cell's highest filled level, −0.614 eV, is taken away. The shares are from VASP's projections on the atoms.

| Band | Level (eV) | Filling | Atoms spanned | Largest shares |
|---|---|---|---|---|
| 129 | 0.12 | 1.00 | 3.6 | Au88 48%, H35 20%, K73 4% |
| 130 | 2.29 | 0.00 | 14.4 | Au91 18%, Mg62 9%, Rb82 7% |

VASP's potentials at the atoms were these, in eV.

```
       1 -36.4541       2 -38.3770       3 -36.7452       4 -36.7464       5 -38.0378
       6 -36.2776       7 -36.7668       8 -37.7856       9 -36.3950      10 -36.1877
      11 -37.7784      12 -36.5878      13 -36.4713      14 -37.8802      15 -36.6462
      16 -36.1381      17 -37.6550      18 -36.6479      19 -37.3366      20 -38.1106
      21 -37.2593      22 -37.2676      23 -38.2103      24 -37.2853      25 -37.1341
      26 -38.3414      27 -36.9336      28 -39.0043      29 -37.9253      30 -36.3108
      31 -36.6387      32 -38.0244      33 -36.4497      34 -36.7921      35 -36.4936
      36 -36.2038      37 -36.4116      38 -37.7682      39 -36.8661      40 -36.3977
      41 -37.7695      42 -36.6776      43 -36.3548      44 -37.8328      45 -36.9128
      46 -36.8611      47 -37.7965      48 -36.8355      49 -37.1194      50 -38.2994
      51 -37.0513      52 -37.0022      53 -37.9835      54 -37.3434      55 -43.6055
      56 -43.6385      57 -43.6823      58 -43.5468      59 -43.8146      60 -43.7229
      61 -44.3726      62 -44.9866      63 -44.3445      64 -44.0167      65 -44.0262
      66 -43.6392      67 -43.8971      68 -43.5933      69 -43.7791      70 -44.1455
      71 -44.3522      72 -44.3332      73 -16.8444      74 -16.6231      75 -17.6808
      76 -17.1560      77 -16.9648      78 -17.2963      79 -17.6408      80 -17.0069
      81 -17.0500      82 -17.0820      83 -78.1078      84 -78.0555      85 -78.0989
      86 -78.2547      87 -78.0360      88 -78.3946      89 -78.2766      90 -78.2215
      91 -78.7015
```

The point-charge model gives +0.227 eV for the images. Beyond 4.80 Å the 58 far atoms' potentials differ from the model's by −0.127 V, with a scatter of 0.076 V. So E_corr = 0.227 − (+1)(−0.127) = +0.353 eV.

E_defect − E_perfect = −852.5144 − (−801.5057) = −51.009 eV.

With the second sampling of k the same atoms gave this.

```
   1 F= -.85243228E+03 E0= -.85243228E+03  d E =-.479288E-15
```

There the difference is −852.4323 − (−801.3666) = −51.066 eV. The error bar is √(0.057² + 0.076² + 0.001²), which is rounded to 0.10 eV.

Against the pure elements, with E_F = 0, E_f = −51.009 + (0.353) − (−50.386) + (+1)(−0.929) = −1.20 ± 0.10 eV. It becomes −1.20 − (−0.26) = −0.93 eV when K-rich and −1.20 − (−0.33) = −0.87 eV when K-poor.

##### Charge 0

VASP printed this energy after each step of the relaxation, in eV, and then these last iterations.

```
   1 F= -.84998297E+03 E0= -.84998297E+03  d E =-.209919E-25  mag=     1.0000
   1 F= -.85045773E+03 E0= -.85045773E+03  d E =-.850458E+03  mag=     1.0000
   2 F= -.85037029E+03 E0= -.85037029E+03  d E =-.850370E+03  mag=     1.0000
   3 F= -.85074261E+03 E0= -.85074261E+03  d E =-.850743E+03  mag=     1.0000
   4 F= -.85078543E+03 E0= -.85078543E+03  d E =-.850785E+03  mag=     1.0000
   5 F= -.85084522E+03 E0= -.85084522E+03  d E =-.850845E+03  mag=     1.0000
   6 F= -.85088325E+03 E0= -.85088325E+03  d E =-.850883E+03  mag=     1.0000
   7 F= -.85095242E+03 E0= -.85095242E+03  d E =-.850952E+03  mag=     1.0000
   8 F= -.85097480E+03 E0= -.85097480E+03  d E =-.850975E+03  mag=     1.0000
   9 F= -.85100157E+03 E0= -.85100157E+03  d E =-.851002E+03  mag=     1.0000
  10 F= -.85101874E+03 E0= -.85101874E+03  d E =-.851019E+03  mag=     1.0000
  11 F= -.85102783E+03 E0= -.85102783E+03  d E =-.851028E+03  mag=     1.0000
  12 F= -.85103650E+03 E0= -.85103650E+03  d E =-.851037E+03  mag=     1.0000
  13 F= -.85104002E+03 E0= -.85104002E+03  d E =-.851040E+03  mag=     1.0000
  14 F= -.85104355E+03 E0= -.85104355E+03  d E =-.851044E+03  mag=     1.0000
  15 F= -.85104812E+03 E0= -.85104812E+03  d E =-.851048E+03  mag=     1.0000
  16 F= -.85104859E+03 E0= -.85104859E+03  d E =-.851049E+03  mag=     1.0000
  17 F= -.85105209E+03 E0= -.85105209E+03  d E =-.851052E+03  mag=     1.0000
  18 F= -.85105154E+03 E0= -.85105154E+03  d E =-.851052E+03  mag=     1.0000
  19 F= -.85105390E+03 E0= -.85105390E+03  d E =-.851054E+03  mag=     1.0000
   1 F= -.85105332E+03 E0= -.85105332E+03  d E =-.262486E-24  mag=     1.0000

       N       E                     dE             d eps       ncg     rms          rms(c)
DAV:   1    -0.851109293119E+03   -0.85111E+03   -0.50304E+00   608   0.534E+00    0.132E+00
DAV:   2    -0.851056359883E+03    0.52933E-01   -0.23200E-01   592   0.107E+00    0.726E-01
DAV:   3    -0.851053137509E+03    0.32224E-02   -0.40171E-02   624   0.630E-01    0.353E-01
DAV:   4    -0.851053323682E+03   -0.18617E-03   -0.63718E-03   632   0.246E-01    0.122E-01
DAV:   5    -0.851053322301E+03    0.13810E-05   -0.59741E-04   448   0.771E-02
   1 F= -.85105332E+03 E0= -.85105332E+03  d E =-.262486E-24  mag=     1.0000

  free  energy   TOTEN  =      -851.05332230 eV
  energy  without entropy=     -851.05332230  energy(sigma->0) =     -851.05332230
```

It has 1 electron more than the nominal charges would give. It started from PET-MAD's structure, with the bonds round one or two ions bent to hold the extra charge, slightly shaken. In 21 steps F fell by 1.07 eV, E0 ended at −851.0533 eV, and the largest force ended at 0.100 eV/Å. The cell's moment is 1.00 μB. The relaxation and the second sampling of k took 16 min of wall time on 16 CPU cores.

Its atoms are H 1 to 54, Mg 55 to 72, K 73 to 74, Rb 75 to 82 and Au 83 to 91. These are the relaxed atoms nearest to the defect, and any others that moved far or hold much spin, with the moments that VASP found in their spheres.

| Atom | From the defect (Å) | Offset x, y, z (Å) | Moved (Å) | Moment (μB) |
|---|---|---|---|---|
| Au91 (the defect's) | 0.00 | 0.00 0.00 0.00 |  | 0.04 |
| H2 | 1.61 | 0.05 −1.41 −0.78 | 2.40 | 0.00 |
| H28 | 1.68 | −0.02 1.33 1.03 | 0.09 | 0.00 |
| Mg62 | 2.86 | −0.04 2.03 −2.01 | 0.19 | 0.07 |
| Mg67 | 3.03 | 0.00 0.39 3.01 | 0.18 | 0.00 |
| H5 | 3.21 | 2.56 1.01 −1.67 | 0.18 | 0.00 |
| H22 | 3.23 | 1.33 2.86 −0.72 | 0.18 | 0.00 |
| H43 | 3.25 | −1.49 −0.73 2.79 | 0.14 | 0.00 |
| H37 | 3.28 | 1.51 −0.70 2.83 | 0.14 | 0.00 |
| Mg65 | 3.29 | 1.52 2.68 1.18 | 0.08 | 0.00 |
| Mg64 | 3.31 | −1.53 2.68 1.18 | 0.10 | 0.00 |
| H19 | 3.31 | −1.37 2.93 −0.71 | 0.06 | 0.00 |
| H4 | 3.42 | 2.94 1.31 1.15 | 0.01 | 0.00 |
| H34 | 3.42 | −2.93 1.33 1.16 | 0.05 | 0.00 |
| H20 | 3.44 | −2.71 1.11 −1.80 | 1.08 | 0.00 |
| Rb82 | 3.48 | 0.22 −2.97 1.81 | 0.30 | 0.01 |
| Au84 | 3.55 | −2.10 0.01 −2.86 | 0.43 | 0.04 |
| Au83 | 3.61 | 2.28 −0.16 −2.79 | 0.35 | 0.02 |
| H14 | 4.63 | 2.18 −1.43 −3.82 | 0.42 | 0.00 |

VASP's levels round the last filled one were these, in eV.

```
 spin component 1
 k-point     1 :       0.2300   -0.2300   -0.2920
  band No.  band energies     occupation
    125      -1.5563      1.00000
    126      -1.5168      1.00000
    127      -1.3763      1.00000
    128      -1.3073      1.00000
    129      -0.4697      1.00000
    130       1.1919      1.00000
    131       2.2334      0.00000
    132       2.3473      0.00000
    133       2.4950      0.00000
    134       2.6064      0.00000
    135       2.8591      0.00000
    136       2.9399      0.00000
 spin component 2
 k-point     1 :       0.2300   -0.2300   -0.2920
  band No.  band energies     occupation
    124      -1.6622      1.00000
    125      -1.5364      1.00000
    126      -1.5011      1.00000
    127      -1.3495      1.00000
    128      -1.2886      1.00000
    129      -0.4670      1.00000
    130       1.7433      0.00000
    131       2.2574      0.00000
    132       2.3923      0.00000
    133       2.5345      0.00000
    134       2.6684      0.00000
    135       2.8897      0.00000
```

The mean potential at the atoms differs from the perfect cell's so that −0.102 eV is added to each, and the perfect cell's highest filled level, −0.614 eV, is taken away. The shares are from VASP's projections on the atoms.

| Spin | Band | Level (eV) | Filling | Atoms spanned | Largest shares |
|---|---|---|---|---|---|
| up | 130 | 1.70 | 1.00 | 10.2 | Au84 18%, Au91 15%, Mg62 15% |
| up | 131 | 2.74 | 0.00 | 17.7 | Rb79 13%, Au89 10%, Au86 7% |
| down | 129 | 0.04 | 1.00 | 3.6 | Au88 48%, H35 20%, K73 4% |
| down | 130 | 2.25 | 0.00 | 14.3 | Au84 14%, Au91 14%, Mg62 12% |

E_defect − E_perfect = −851.0533 − (−801.5057) = −49.548 eV.

With the second sampling of k the same atoms gave this.

```
   1 F= -.85094811E+03 E0= -.85094811E+03  d E =-.835408E-13  mag=     1.0000
```

There the difference is −850.9481 − (−801.3666) = −49.582 eV. The error bar is √(0.034² + 0.003²), which is rounded to 0.04 eV.

Against the pure elements, with E_F = 0, E_f = −49.548 − (−50.386) = 0.84 ± 0.04 eV. It becomes 0.84 − (−0.26) = 1.10 eV when K-rich and 0.84 − (−0.33) = 1.16 eV when K-poor.

##### Charge −1

VASP printed this energy after each step of the relaxation, in eV, and then these last iterations.

```
   1 F= -.84812431E+03 E0= -.84812431E+03  d E =-.584979E-13
   1 F= -.84868223E+03 E0= -.84868223E+03  d E =-.848682E+03
   2 F= -.84879881E+03 E0= -.84879881E+03  d E =-.848799E+03
   3 F= -.84897396E+03 E0= -.84897396E+03  d E =-.848974E+03
   4 F= -.84912390E+03 E0= -.84912390E+03  d E =-.849124E+03
   5 F= -.84915655E+03 E0= -.84915655E+03  d E =-.849157E+03
   6 F= -.84931564E+03 E0= -.84931564E+03  d E =-.849316E+03
   7 F= -.84937799E+03 E0= -.84937799E+03  d E =-.849378E+03
   8 F= -.84940067E+03 E0= -.84940067E+03  d E =-.849401E+03
   9 F= -.84943827E+03 E0= -.84943827E+03  d E =-.849438E+03
  10 F= -.84945244E+03 E0= -.84945244E+03  d E =-.849452E+03
  11 F= -.84948943E+03 E0= -.84948943E+03  d E =-.849489E+03
  12 F= -.84948749E+03 E0= -.84948749E+03  d E =-.849487E+03
  13 F= -.84951551E+03 E0= -.84951551E+03  d E =-.849516E+03
  14 F= -.84951601E+03 E0= -.84951601E+03  d E =-.849516E+03
  15 F= -.84952870E+03 E0= -.84952870E+03  d E =-.849529E+03
  16 F= -.84953264E+03 E0= -.84953264E+03  d E =-.849533E+03
  17 F= -.84954190E+03 E0= -.84954190E+03  d E =-.849542E+03
  18 F= -.84956122E+03 E0= -.84956122E+03  d E =-.849561E+03
  19 F= -.84957854E+03 E0= -.84957854E+03  d E =-.849579E+03
  20 F= -.84960544E+03 E0= -.84960544E+03  d E =-.849605E+03
  21 F= -.84961957E+03 E0= -.84961957E+03  d E =-.849620E+03
  22 F= -.84963404E+03 E0= -.84963404E+03  d E =-.849634E+03
  23 F= -.84961976E+03 E0= -.84961976E+03  d E =-.849620E+03
  24 F= -.84961341E+03 E0= -.84961341E+03  d E =-.849613E+03
  25 F= -.84961730E+03 E0= -.84961730E+03  d E =-.849617E+03
  26 F= -.84964165E+03 E0= -.84964165E+03  d E =-.849642E+03
  27 F= -.84964005E+03 E0= -.84964005E+03  d E =-.849640E+03
  28 F= -.84964974E+03 E0= -.84964974E+03  d E =-.849650E+03
  29 F= -.84964690E+03 E0= -.84964690E+03  d E =-.849647E+03
  30 F= -.84965164E+03 E0= -.84965164E+03  d E =-.849652E+03
   1 F= -.84965114E+03 E0= -.84965114E+03  d E =-.270660E-20

       N       E                     dE             d eps       ncg     rms          rms(c)
DAV:   1    -0.849689084138E+03   -0.84969E+03   -0.24619E+00   304   0.379E+00    0.927E-01
DAV:   2    -0.849655346395E+03    0.33738E-01   -0.14633E-01   296   0.932E-01    0.508E-01
DAV:   3    -0.849651092915E+03    0.42535E-02   -0.38937E-02   312   0.634E-01    0.288E-01
DAV:   4    -0.849651260315E+03   -0.16740E-03   -0.60615E-03   304   0.226E-01    0.136E-01
DAV:   5    -0.849651136396E+03    0.12392E-03   -0.92630E-04   280   0.871E-02
   1 F= -.84965114E+03 E0= -.84965114E+03  d E =-.270660E-20

  free  energy   TOTEN  =      -849.65113640 eV
  energy  without entropy=     -849.65113640  energy(sigma->0) =     -849.65113640
```

It has 2 electrons more than the nominal charges would give. It started from PET-MAD's structure, slightly shaken. In 32 steps F fell by 1.53 eV, E0 ended at −849.6511 eV, and the largest force ended at 0.057 eV/Å. Its electrons are even in number, and this run had no unpaired spins. The relaxation and the second sampling of k took 20 min of wall time on 16 CPU cores.

Its atoms are H 1 to 54, Mg 55 to 72, K 73 to 74, Rb 75 to 82 and Au 83 to 91. These are the relaxed atoms nearest to the defect, and any others that moved far.

| Atom | From the defect (Å) | Offset x, y, z (Å) | Moved (Å) |
|---|---|---|---|
| Au91 (the defect's) | 0.00 | 0.00 0.00 0.00 |  |
| H2 | 1.64 | 0.54 −1.54 −0.19 | 2.91 |
| H28 | 1.74 | −0.23 1.34 1.08 | 0.26 |
| Mg62 | 2.83 | −0.16 2.22 −1.74 | 0.10 |
| Au84 | 2.92 | −1.64 0.13 −2.41 | 0.37 |
| H5 | 2.99 | 2.32 1.18 −1.48 | 0.31 |
| Mg67 | 3.11 | −0.16 0.45 3.08 | 0.18 |
| Au83 | 3.13 | 1.91 −0.08 −2.47 | 0.56 |
| Mg65 | 3.32 | 1.32 2.72 1.38 | 0.09 |
| H22 | 3.32 | 1.16 3.07 −0.50 | 0.36 |
| H4 | 3.39 | 2.78 1.37 1.37 | 0.05 |
| H43 | 3.43 | −1.67 −0.68 2.92 | 0.09 |
| H37 | 3.45 | 1.37 −0.61 3.11 | 0.15 |
| Mg64 | 3.49 | −1.69 2.74 1.34 | 0.13 |
| H11 | 3.98 | 2.72 −2.80 0.80 | 0.33 |
| H20 | 3.99 | −3.19 1.02 −2.17 | 0.43 |
| H14 | 4.19 | 1.93 −1.40 −3.44 | 0.58 |

VASP's levels round the last filled one were these, in eV.

```
 k-point     1 :       0.2300   -0.2300   -0.2920
  band No.  band energies     occupation
    125      -1.4179      2.00000
    126      -1.3643      2.00000
    127      -0.8708      2.00000
    128      -0.5935      2.00000
    129      -0.1428      2.00000
    130       0.7646      2.00000
    131       2.2157      0.00000
    132       2.3657      0.00000
    133       2.4885      0.00000
    134       2.6219      0.00000
    135       2.8832      0.00000
    136       2.9795      0.00000
```

The mean potential at the atoms differs from the perfect cell's so that −0.120 eV is added to each, and the perfect cell's highest filled level, −0.614 eV, is taken away. The shares are from VASP's projections on the atoms.

| Band | Level (eV) | Filling | Atoms spanned | Largest shares |
|---|---|---|---|---|
| 129 | 0.35 | 1.00 | 3.2 | Au84 54%, H8 11%, Au91 9% |
| 130 | 1.26 | 1.00 | 7.2 | Au84 28%, Au91 18%, Au83 11% |
| 131 | 2.71 | 0.00 | 18.1 | Rb79 12%, Au88 9%, Au90 9% |

VASP's potentials at the atoms were these, in eV.

```
       1 -36.7159       2 -37.3549       3 -36.6647       4 -36.7901       5 -38.0004
       6 -36.3983       7 -36.8736       8 -36.6040       9 -36.4394      10 -36.4479
      11 -37.7796      12 -36.8452      13 -36.4849      14 -37.6854      15 -36.7926
      16 -36.3802      17 -37.7160      18 -36.8548      19 -36.8108      20 -36.8504
      21 -36.8063      22 -37.0483      23 -38.3662      24 -37.0752      25 -37.0302
      26 -38.1011      27 -37.1630      28 -38.4676      29 -38.1920      30 -36.5286
      31 -36.7653      32 -38.1047      33 -36.5345      34 -36.9205      35 -36.7384
      36 -36.4514      37 -36.3186      38 -37.8622      39 -36.8698      40 -36.5650
      41 -37.9577      42 -36.7902      43 -36.3657      44 -37.7617      45 -36.9318
      46 -37.1159      47 -38.0624      48 -37.0382      49 -37.2476      50 -38.2586
      51 -37.2043      52 -37.1760      53 -38.1204      54 -36.9442      55 -43.8374
      56 -43.8554      57 -43.7790      58 -43.7896      59 -43.7729      60 -43.8465
      61 -44.0365      62 -43.9026      63 -44.3960      64 -43.9374      65 -44.0294
      66 -43.7838      67 -43.9102      68 -43.8513      69 -43.9513      70 -44.4056
      71 -44.6019      72 -44.4354      73 -17.0266      74 -16.9596      75 -17.1742
      76 -16.9321      77 -17.1160      78 -17.6783      79 -17.7844      80 -17.2454
      81 -17.1751      82 -17.1667      83 -77.8626      84 -77.4302      85 -78.1622
      86 -78.2023      87 -78.2105      88 -78.6372      89 -78.1711      90 -78.3377
      91 -77.8404
```

The point-charge model gives +0.227 eV for the images. Beyond 4.80 Å the 55 far atoms' potentials differ from the model's by −0.152 V, with a scatter of 0.067 V. So E_corr = 0.227 − (−1)(−0.152) = +0.075 eV.

E_defect − E_perfect = −849.6511 − (−801.5057) = −48.145 eV.

With the second sampling of k the same atoms gave this.

```
   1 F= -.84946457E+03 E0= -.84946457E+03  d E =-.195090E-25
```

There the difference is −849.4646 − (−801.3666) = −48.098 eV. The error bar is √(0.047² + 0.067² + 0.002²), which is rounded to 0.08 eV.

Against the pure elements, with E_F = 0, E_f = −48.145 + (0.075) − (−50.386) + (−1)(−0.929) = 3.24 ± 0.08 eV. It becomes 3.24 − (−0.26) = 3.51 eV when K-rich and 3.24 − (−0.33) = 3.57 eV when K-poor.

##### Its transition levels

Its lowest states cross where E_F = (0.84 − (−1.20))/1 = 2.04 eV, from +1 to 0 and E_F = (3.24 − (0.84))/1 = 2.41 eV, from 0 to −1.

#### The Au-on-K antisite, on site K1

##### Charge 0

VASP printed this energy after each step of the relaxation, in eV, and then these last iterations.

```
   1 F= -.84324183E+03 E0= -.84324183E+03  d E =-.346985E-12
   1 F= -.84327432E+03 E0= -.84327432E+03  d E =-.843274E+03
   2 F= -.84336319E+03 E0= -.84336319E+03  d E =-.843363E+03
   3 F= -.84339550E+03 E0= -.84339550E+03  d E =-.843396E+03
   4 F= -.84351263E+03 E0= -.84351263E+03  d E =-.843513E+03
   5 F= -.84353955E+03 E0= -.84353955E+03  d E =-.843540E+03
   6 F= -.84358743E+03 E0= -.84358743E+03  d E =-.843587E+03
   7 F= -.84366305E+03 E0= -.84366305E+03  d E =-.843663E+03
   8 F= -.84365128E+03 E0= -.84365128E+03  d E =-.843651E+03
   9 F= -.84357768E+03 E0= -.84357768E+03  d E =-.843578E+03
  10 F= -.84374414E+03 E0= -.84374414E+03  d E =-.843744E+03
  11 F= -.84362025E+03 E0= -.84362025E+03  d E =-.843620E+03
  12 F= -.84378444E+03 E0= -.84378444E+03  d E =-.843784E+03
  13 F= -.84380064E+03 E0= -.84380064E+03  d E =-.843801E+03
  14 F= -.84382467E+03 E0= -.84382467E+03  d E =-.843825E+03
  15 F= -.84383621E+03 E0= -.84383621E+03  d E =-.843836E+03
  16 F= -.84386195E+03 E0= -.84386195E+03  d E =-.843862E+03
  17 F= -.84387405E+03 E0= -.84387405E+03  d E =-.843874E+03
  18 F= -.84389979E+03 E0= -.84389979E+03  d E =-.843900E+03
  19 F= -.84390870E+03 E0= -.84390870E+03  d E =-.843909E+03
  20 F= -.84391942E+03 E0= -.84391942E+03  d E =-.843919E+03
  21 F= -.84393110E+03 E0= -.84393110E+03  d E =-.843931E+03
  22 F= -.84393906E+03 E0= -.84393906E+03  d E =-.843939E+03
  23 F= -.84394918E+03 E0= -.84394918E+03  d E =-.843949E+03
  24 F= -.84395395E+03 E0= -.84395395E+03  d E =-.843954E+03
  25 F= -.84396168E+03 E0= -.84396168E+03  d E =-.843962E+03
  26 F= -.84396399E+03 E0= -.84396399E+03  d E =-.843964E+03
  27 F= -.84396918E+03 E0= -.84396918E+03  d E =-.843969E+03
  28 F= -.84397319E+03 E0= -.84397319E+03  d E =-.843973E+03
  29 F= -.84397804E+03 E0= -.84397804E+03  d E =-.843978E+03
  30 F= -.84398141E+03 E0= -.84398141E+03  d E =-.843981E+03
  31 F= -.84398622E+03 E0= -.84398622E+03  d E =-.843986E+03
  32 F= -.84399653E+03 E0= -.84399653E+03  d E =-.843997E+03
  33 F= -.84399706E+03 E0= -.84399706E+03  d E =-.843997E+03
  34 F= -.84400518E+03 E0= -.84400518E+03  d E =-.844005E+03
  35 F= -.84399433E+03 E0= -.84399433E+03  d E =-.843994E+03
  36 F= -.84401677E+03 E0= -.84401677E+03  d E =-.844017E+03
  37 F= -.84401451E+03 E0= -.84401451E+03  d E =-.844015E+03
  38 F= -.84402324E+03 E0= -.84402324E+03  d E =-.844023E+03
  39 F= -.84402138E+03 E0= -.84402138E+03  d E =-.844021E+03
  40 F= -.84402680E+03 E0= -.84402680E+03  d E =-.844027E+03
  41 F= -.84402430E+03 E0= -.84402430E+03  d E =-.844024E+03
  42 F= -.84403207E+03 E0= -.84403207E+03  d E =-.844032E+03
  43 F= -.84403203E+03 E0= -.84403203E+03  d E =-.844032E+03
  44 F= -.84403547E+03 E0= -.84403547E+03  d E =-.844035E+03
  45 F= -.84403635E+03 E0= -.84403635E+03  d E =-.844036E+03
   1 F= -.84403804E+03 E0= -.84403804E+03  d E =-.417316E-18

       N       E                     dE             d eps       ncg     rms          rms(c)
DAV:   1    -0.844079998561E+03   -0.84408E+03   -0.35903E+00   292   0.446E+00    0.105E+00
DAV:   2    -0.844039022034E+03    0.40977E-01   -0.18703E-01   292   0.101E+00    0.577E-01
DAV:   3    -0.844037623804E+03    0.13982E-02   -0.35747E-02   292   0.628E-01    0.314E-01
DAV:   4    -0.844038111610E+03   -0.48781E-03   -0.59479E-03   312   0.230E-01    0.147E-01
DAV:   5    -0.844038037793E+03    0.73817E-04   -0.65783E-04   272   0.919E-02
   1 F= -.84403804E+03 E0= -.84403804E+03  d E =-.417316E-18

  free  energy   TOTEN  =      -844.03803779 eV
  energy  without entropy=     -844.03803779  energy(sigma->0) =     -844.03803779
```

At this charge every ion could keep its nominal one. It started from PET-MAD's structure, slightly shaken. In 47 steps F fell by 0.80 eV, E0 ended at −844.0380 eV, and the largest force ended at 0.060 eV/Å. Its electrons are even in number, and this run had no unpaired spins. The relaxation and the second sampling of k took 19 min of wall time on 16 CPU cores.

Its atoms are H 1 to 54, Mg 55 to 72, K 73, Rb 74 to 81 and Au 82 to 90. These are the relaxed atoms nearest to the defect, and any others that moved far.

| Atom | From the defect (Å) | Offset x, y, z (Å) | Moved (Å) |
|---|---|---|---|
| Au82 (the defect's) | 0.00 | 0.00 0.00 0.00 | 1.31 |
| H35 | 1.63 | 1.48 0.67 −0.15 | 0.62 |
| H50 | 1.73 | −1.65 −0.44 −0.24 | 2.68 |
| Au86 | 2.76 | −2.10 −1.36 1.17 | 1.70 |
| H26 | 2.83 | 0.52 −2.42 1.38 | 0.32 |
| H39 | 2.93 | 0.44 −2.39 −1.65 | 0.07 |
| Au88 | 3.00 | 1.26 2.62 0.75 | 0.24 |
| Au89 | 3.06 | 0.53 −1.39 2.67 | 0.14 |
| H47 | 3.18 | −0.32 3.08 0.69 | 0.05 |
| Rb77 | 3.51 | −1.37 2.01 −2.53 | 0.25 |
| H3 | 3.55 | −1.06 −0.52 −3.35 | 0.25 |
| Rb80 | 3.60 | −1.29 1.64 2.93 | 0.18 |
| Rb78 | 3.65 | 3.34 −1.23 0.83 | 0.47 |
| H45 | 3.88 | −2.55 −2.43 −1.64 | 0.06 |
| H14 | 3.99 | −3.72 1.15 −0.90 | 0.54 |
| Au83 | 4.16 | −3.51 2.21 0.33 | 0.34 |
| H11 | 4.31 | −2.94 −2.14 2.32 | 2.38 |
| Rb75 | 5.89 | −1.47 −1.04 5.60 | 0.37 |

These pairs are much closer than any of their kind in the perfect crystal: Au–Au at 2.76 Å.

VASP's levels round the last filled one were these, in eV.

```
 k-point     1 :       0.2300   -0.2300   -0.2920
  band No.  band energies     occupation
    121      -1.5508      2.00000
    122      -1.3498      2.00000
    123      -1.2967      2.00000
    124      -1.2311      2.00000
    125      -0.9753      2.00000
    126      -0.4461      2.00000
    127       2.1232      0.00000
    128       2.2620      0.00000
    129       2.3780      0.00000
    130       2.4815      0.00000
    131       2.7252      0.00000
    132       2.9102      0.00000
```

The mean potential at the atoms differs from the perfect cell's so that −0.099 eV is added to each, and the perfect cell's highest filled level, −0.614 eV, is taken away. The shares are from VASP's projections on the atoms.

| Band | Level (eV) | Filling | Atoms spanned | Largest shares |
|---|---|---|---|---|
| 126 | 0.07 | 1.00 | 3.8 | Au84 47%, H8 18%, Au83 4% |
| 127 | 2.64 | 0.00 | 17.1 | Rb74 12%, Au86 9%, Au83 8% |

E_defect − E_perfect = −844.0380 − (−801.5057) = −42.532 eV.

With the second sampling of k the same atoms gave this.

```
   1 F= -.84383987E+03 E0= -.84383987E+03  d E =-.174544E-20
```

There the difference is −843.8399 − (−801.3666) = −42.473 eV. The error bar is √(0.059² + 0.001²), which is rounded to 0.06 eV.

Against the pure elements, with E_F = 0, E_f = −42.532 + (−5.709) − (−50.386) = 2.14 ± 0.06 eV. It becomes 2.14 + (−0.90) − (−0.26) = 1.50 eV when K-rich and 2.14 + (−0.97) − (−0.33) = 1.50 eV when K-poor.

##### Charge −1

VASP printed this energy after each step of the relaxation, in eV, and then these last iterations.

```
   1 F= -.84102553E+03 E0= -.84102553E+03  d E =-.101409E-14  mag=     1.0000
   1 F= -.84131408E+03 E0= -.84131408E+03  d E =-.841314E+03  mag=     0.9999
   2 F= -.84172502E+03 E0= -.84172502E+03  d E =-.841725E+03  mag=     1.0000
   3 F= -.84173088E+03 E0= -.84173088E+03  d E =-.841731E+03  mag=     1.0000
   4 F= -.84193327E+03 E0= -.84193327E+03  d E =-.841933E+03  mag=     1.0000
   5 F= -.84195582E+03 E0= -.84195582E+03  d E =-.841956E+03  mag=     1.0000
   6 F= -.84210523E+03 E0= -.84210523E+03  d E =-.842105E+03  mag=     1.0000
   7 F= -.84212681E+03 E0= -.84212681E+03  d E =-.842127E+03  mag=     1.0000
   8 F= -.84218144E+03 E0= -.84218144E+03  d E =-.842181E+03  mag=     1.0000
   9 F= -.84219759E+03 E0= -.84219759E+03  d E =-.842198E+03  mag=     1.0001
  10 F= -.84223547E+03 E0= -.84223547E+03  d E =-.842235E+03  mag=     1.0000
  11 F= -.84224481E+03 E0= -.84224481E+03  d E =-.842245E+03  mag=     1.0000
  12 F= -.84227834E+03 E0= -.84227834E+03  d E =-.842278E+03  mag=     1.0000
  13 F= -.84227936E+03 E0= -.84227936E+03  d E =-.842279E+03  mag=     1.0000
  14 F= -.84229070E+03 E0= -.84229070E+03  d E =-.842291E+03  mag=     1.0000
  15 F= -.84228994E+03 E0= -.84228994E+03  d E =-.842290E+03  mag=     1.0000
  16 F= -.84229672E+03 E0= -.84229672E+03  d E =-.842297E+03  mag=     1.0000
  17 F= -.84229643E+03 E0= -.84229643E+03  d E =-.842296E+03  mag=     1.0000
  18 F= -.84230079E+03 E0= -.84230079E+03  d E =-.842301E+03  mag=     1.0000
  19 F= -.84230066E+03 E0= -.84230066E+03  d E =-.842301E+03  mag=     1.0000
  20 F= -.84230323E+03 E0= -.84230323E+03  d E =-.842303E+03  mag=     1.0000
   1 F= -.84230337E+03 E0= -.84230337E+03  d E =-.920333E-19  mag=     1.0000

       N       E                     dE             d eps       ncg     rms          rms(c)
DAV:   1    -0.842377584731E+03   -0.84238E+03   -0.49221E+00   576   0.529E+00    0.131E+00
DAV:   2    -0.842304272952E+03    0.73312E-01   -0.30361E-01   568   0.125E+00    0.679E-01
DAV:   3    -0.842302949715E+03    0.13232E-02   -0.53158E-02   600   0.641E-01    0.388E-01
DAV:   4    -0.842303398570E+03   -0.44886E-03   -0.57653E-03   600   0.281E-01    0.157E-01
DAV:   5    -0.842303370882E+03    0.27688E-04   -0.10353E-03   552   0.905E-02
   1 F= -.84230337E+03 E0= -.84230337E+03  d E =-.920333E-19  mag=     1.0000

  free  energy   TOTEN  =      -842.30337088 eV
  energy  without entropy=     -842.30337088  energy(sigma->0) =     -842.30337088
```

It has 1 electron more than the nominal charges would give. It started from the perfect crystal's positions, with the bonds round one or two ions bent to hold the extra charge, slightly shaken. In 22 steps F fell by 1.28 eV, E0 ended at −842.3034 eV, and the largest force ended at 0.060 eV/Å. The cell's moment is 1.00 μB. The relaxation and the second sampling of k took 36 min of wall time on 16 CPU cores.

Its atoms are H 1 to 54, Mg 55 to 72, K 73, Rb 74 to 81 and Au 82 to 90. These are the relaxed atoms nearest to the defect, and any others that moved far or hold much spin, with the moments that VASP found in their spheres.

| Atom | From the defect (Å) | Offset x, y, z (Å) | Moved (Å) | Moment (μB) |
|---|---|---|---|---|
| Au82 (the defect's) | 0.00 | 0.00 0.00 0.00 | 1.10 | 0.15 |
| H35 | 1.71 | 1.28 0.79 −0.82 | 0.40 | 0.04 |
| H26 | 2.87 | 0.98 −2.54 0.90 | 0.10 | 0.00 |
| Au86 | 2.88 | −1.94 −1.32 1.67 | 0.62 | 0.07 |
| H50 | 2.91 | −1.80 −2.26 0.33 | 0.57 | 0.00 |
| Au89 | 2.95 | 1.17 −1.56 2.21 | 0.09 | 0.02 |
| Au83 | 3.06 | −2.47 1.80 −0.10 | 0.14 | 0.02 |
| Au88 | 3.11 | 1.92 2.43 0.21 | 0.15 | 0.02 |
| H14 | 3.17 | −2.82 0.71 −1.27 | 0.23 | 0.00 |
| H47 | 3.18 | 0.42 3.14 0.31 | 0.21 | 0.00 |
| Rb80 | 3.21 | −0.35 1.65 2.73 | 0.22 | 0.03 |
| H39 | 3.45 | 1.14 −2.49 −2.09 | 0.07 | 0.00 |
| Rb77 | 3.58 | −0.61 1.86 −3.00 | 0.25 | 0.01 |
| H44 | 3.75 | 1.47 −0.50 3.41 | 0.07 | 0.00 |
| H5 | 3.79 | −2.16 2.90 1.10 | 0.31 | 0.00 |
| H11 | 3.80 | −2.29 −0.41 3.01 | 0.42 | 0.00 |

VASP's levels round the last filled one were these, in eV.

```
 spin component 1
 k-point     1 :       0.2300   -0.2300   -0.2920
  band No.  band energies     occupation
    122      -1.5246      1.00000
    123      -1.4595      1.00000
    124      -1.3404      1.00000
    125      -0.6219      1.00000
    126      -0.5088      1.00000
    127       1.0452      1.00000
    128       2.1275      0.00000
    129       2.2571      0.00000
    130       2.3627      0.00000
    131       2.7440      0.00000
    132       2.8270      0.00000
    133       2.9933      0.00000
 spin component 2
 k-point     1 :       0.2300   -0.2300   -0.2920
  band No.  band energies     occupation
    121      -1.5531      1.00000
    122      -1.4969      1.00000
    123      -1.4175      1.00000
    124      -1.3233      1.00000
    125      -0.5153      1.00000
    126      -0.4925      1.00000
    127       1.5323      0.00000
    128       2.1443      0.00000
    129       2.2736      0.00000
    130       2.3994      0.00000
    131       2.7874      0.00000
    132       2.8694      0.00000
```

The mean potential at the atoms differs from the perfect cell's so that −0.074 eV is added to each, and the perfect cell's highest filled level, −0.614 eV, is taken away. The shares are from VASP's projections on the atoms.

| Spin | Band | Level (eV) | Filling | Atoms spanned | Largest shares |
|---|---|---|---|---|---|
| up | 127 | 1.59 | 1.00 | 6.6 | Au82 31%, Au86 18%, Au89 8% |
| up | 128 | 2.67 | 0.00 | 13.9 | Au85 14%, Au90 13%, Rb78 10% |
| down | 126 | 0.05 | 1.00 | 7.3 | Au82 27%, Au89 17%, Au84 15% |
| down | 127 | 2.07 | 0.00 | 6.9 | Au82 30%, Au86 18%, Au88 7% |

VASP's potentials at the atoms were these, in eV.

```
       1 -36.7630       2 -38.0752       3 -36.2426       4 -36.7717       5 -38.0137
       6 -36.4330       7 -37.0254       8 -36.7080       9 -36.2617      10 -36.4392
      11 -37.5210      12 -36.8473      13 -36.5453      14 -37.5797      15 -36.8653
      16 -36.3660      17 -37.9998      18 -36.9188      19 -36.9310      20 -37.9442
      21 -36.9475      22 -37.1618      23 -38.3171      24 -37.2565      25 -37.1165
      26 -37.8717      27 -37.1720      28 -36.4736      29 -38.3955      30 -36.6192
      31 -36.7795      32 -38.0299      33 -36.5900      34 -36.7506      35 -38.1121
      36 -36.5364      37 -36.2813      38 -37.9221      39 -36.5338      40 -36.5987
      41 -37.9575      42 -36.8064      43 -36.1477      44 -37.6053      45 -36.5506
      46 -37.2189      47 -38.1821      48 -37.1332      49 -37.2820      50 -38.0520
      51 -37.2106      52 -37.2744      53 -38.4134      54 -36.9607      55 -43.9446
      56 -43.9087      57 -43.8883      58 -43.8389      59 -43.7164      60 -43.9216
      61 -44.2504      62 -44.5042      63 -44.5681      64 -43.6498      65 -43.7424
      66 -43.7097      67 -43.6116      68 -43.8555      69 -43.7899      70 -44.5214
      71 -44.8580      72 -44.4832      73 -17.0001      74 -17.6401      75 -17.2442
      76 -17.3886      77 -17.1739      78 -17.7901      79 -17.4819      80 -16.9637
      81 -17.5629      82 -77.4010      83 -77.9496      84 -78.5298      85 -78.4259
      86 -78.2053      87 -78.2378      88 -78.8272      89 -78.0048      90 -78.3777
```

The point-charge model gives +0.227 eV for the images. Beyond 4.80 Å the 63 far atoms' potentials differ from the model's by −0.116 V, with a scatter of 0.099 V. So E_corr = 0.227 − (−1)(−0.116) = +0.111 eV.

E_defect − E_perfect = −842.3034 − (−801.5057) = −40.798 eV.

With the second sampling of k the same atoms gave this.

```
   1 F= -.84211116E+03 E0= -.84211116E+03  d E =-.124434E-21  mag=     1.0001
```

There the difference is −842.1112 − (−801.3666) = −40.745 eV. The error bar is √(0.053² + 0.099² + 0.001²), which is rounded to 0.11 eV.

Against the pure elements, with E_F = 0, E_f = −40.798 + (0.111) + (−5.709) − (−50.386) + (−1)(−0.929) = 4.92 ± 0.11 eV. It becomes 4.92 + (−0.90) − (−0.26) = 4.28 eV when K-rich and 4.92 + (−0.97) − (−0.33) = 4.28 eV when K-poor.

##### Charge −2

VASP printed this energy after each step of the relaxation, in eV, and then these last iterations.

```
   1 F= -.83968381E+03 E0= -.83968381E+03  d E =-.185271E-21
   1 F= -.84021811E+03 E0= -.84021811E+03  d E =-.840218E+03
   2 F= -.84036359E+03 E0= -.84036359E+03  d E =-.840364E+03
   3 F= -.84060227E+03 E0= -.84060227E+03  d E =-.840602E+03
   4 F= -.84071918E+03 E0= -.84071918E+03  d E =-.840719E+03
   5 F= -.84083520E+03 E0= -.84083520E+03  d E =-.840835E+03
   6 F= -.84084410E+03 E0= -.84084410E+03  d E =-.840844E+03
   7 F= -.84090570E+03 E0= -.84090570E+03  d E =-.840906E+03
   8 F= -.84090489E+03 E0= -.84090489E+03  d E =-.840905E+03
   9 F= -.84093665E+03 E0= -.84093665E+03  d E =-.840937E+03
  10 F= -.84093592E+03 E0= -.84093592E+03  d E =-.840936E+03
  11 F= -.84095877E+03 E0= -.84095877E+03  d E =-.840959E+03
  12 F= -.84095523E+03 E0= -.84095523E+03  d E =-.840955E+03
  13 F= -.84096655E+03 E0= -.84096655E+03  d E =-.840967E+03
  14 F= -.84096459E+03 E0= -.84096459E+03  d E =-.840965E+03
  15 F= -.84097151E+03 E0= -.84097151E+03  d E =-.840972E+03
  16 F= -.84097136E+03 E0= -.84097136E+03  d E =-.840971E+03
  17 F= -.84097446E+03 E0= -.84097446E+03  d E =-.840974E+03
   1 F= -.84097450E+03 E0= -.84097450E+03  d E =-.293428E-17

       N       E                     dE             d eps       ncg     rms          rms(c)
DAV:   1    -0.841043228044E+03   -0.84104E+03   -0.47157E+00   296   0.529E+00    0.127E+00
DAV:   2    -0.840981230620E+03    0.61997E-01   -0.27222E-01   292   0.137E+00    0.703E-01
DAV:   3    -0.840974054352E+03    0.71763E-02   -0.77609E-02   296   0.941E-01    0.409E-01
DAV:   4    -0.840974715006E+03   -0.66065E-03   -0.12654E-02   304   0.337E-01    0.208E-01
DAV:   5    -0.840974498536E+03    0.21647E-03   -0.19499E-03   296   0.140E-01    0.844E-02
DAV:   6    -0.840974499856E+03   -0.13199E-05   -0.56357E-04   240   0.871E-02
   1 F= -.84097450E+03 E0= -.84097450E+03  d E =-.293428E-17

  free  energy   TOTEN  =      -840.97449986 eV
  energy  without entropy=     -840.97449986  energy(sigma->0) =     -840.97449986
```

It has 2 electrons more than the nominal charges would give. It started from the perfect crystal's positions, slightly shaken. In 19 steps F fell by 1.29 eV, E0 ended at −840.9745 eV, and the largest force ended at 0.064 eV/Å. Its electrons are even in number, and this run had no unpaired spins. The relaxation and the second sampling of k took 19 min of wall time on 16 CPU cores.

Its atoms are H 1 to 54, Mg 55 to 72, K 73, Rb 74 to 81 and Au 82 to 90. These are the relaxed atoms nearest to the defect, and any others that moved far.

| Atom | From the defect (Å) | Offset x, y, z (Å) | Moved (Å) |
|---|---|---|---|
| Au82 (the defect's) | 0.00 | 0.00 0.00 0.00 | 0.98 |
| H26 | 2.82 | 1.32 −2.38 0.74 | 0.17 |
| Au86 | 2.88 | −1.71 −1.19 1.99 | 0.22 |
| Au83 | 2.94 | −1.97 2.18 −0.11 | 0.14 |
| Au89 | 2.99 | 1.58 −1.46 2.08 | 0.17 |
| H50 | 3.02 | −1.79 −2.30 0.76 | 0.29 |
| H35 | 3.03 | 2.33 1.39 −1.35 | 0.58 |
| H14 | 3.09 | −2.40 1.31 −1.43 | 0.52 |
| Rb80 | 3.16 | 0.36 1.78 2.58 | 0.33 |
| H47 | 3.36 | 0.89 3.24 −0.03 | 0.18 |
| H45 | 3.51 | −1.37 −2.42 −2.14 | 0.07 |
| Rb77 | 3.53 | 0.00 1.98 −2.92 | 0.36 |
| H39 | 3.58 | 1.65 −2.31 −2.17 | 0.09 |
| Au88 | 3.59 | 2.43 2.64 −0.10 | 0.14 |
| H5 | 3.68 | −1.63 3.07 1.22 | 0.40 |
| Rb78 | 4.00 | 3.95 −0.64 0.04 | 0.40 |
| Rb74 | 4.26 | −4.21 −0.61 −0.09 | 0.35 |
| H17 | 7.30 | −6.57 −0.16 3.19 | 0.31 |

VASP's levels round the last filled one were these, in eV.

```
 k-point     1 :       0.2300   -0.2300   -0.2920
  band No.  band energies     occupation
    122      -1.2379      2.00000
    123      -1.1067      2.00000
    124      -0.8132      2.00000
    125      -0.5907      2.00000
    126      -0.3093      2.00000
    127       0.6039      2.00000
    128       2.0880      0.00000
    129       2.2077      0.00000
    130       2.3953      0.00000
    131       2.7449      0.00000
    132       2.8702      0.00000
    133       2.9667      0.00000
```

The mean potential at the atoms differs from the perfect cell's so that −0.043 eV is added to each, and the perfect cell's highest filled level, −0.614 eV, is taken away. The shares are from VASP's projections on the atoms.

| Band | Level (eV) | Filling | Atoms spanned | Largest shares |
|---|---|---|---|---|
| 126 | 0.26 | 1.00 | 6 | Au82 30%, Au88 22%, H35 11% |
| 127 | 1.18 | 1.00 | 5 | Au82 40%, Au83 12%, Au86 10% |
| 128 | 2.66 | 0.00 | 14.8 | Au85 13%, Au90 12%, Rb74 9% |

VASP's potentials at the atoms were these, in eV.

```
       1 -36.8618       2 -38.1804       3 -36.3252       4 -36.8269       5 -38.0869
       6 -36.5824       7 -37.1193       8 -36.8353       9 -36.3486      10 -36.4700
      11 -37.7247      12 -36.9222      13 -36.6550      14 -37.5505      15 -36.9463
      16 -36.4189      17 -38.1394      18 -37.0073      19 -37.0005      20 -38.0409
      21 -37.0380      22 -37.2094      23 -38.2619      24 -37.3135      25 -37.2579
      26 -37.9382      27 -37.2027      28 -36.5967      29 -38.1204      30 -36.7117
      31 -36.8581      32 -38.1717      33 -36.5983      34 -36.8642      35 -36.5099
      36 -36.6301      37 -36.4226      38 -37.9047      39 -36.6458      40 -36.6870
      41 -38.1373      42 -36.9287      43 -36.2799      44 -37.5275      45 -36.6800
      46 -37.2023      47 -37.9850      48 -37.1240      49 -37.3744      50 -38.0565
      51 -37.2413      52 -37.3085      53 -38.3946      54 -37.0997      55 -44.0136
      56 -44.0198      57 -43.9765      58 -43.8973      59 -43.8303      60 -44.0145
      61 -44.3518      62 -44.5886      63 -44.5973      64 -43.7990      65 -43.8621
      66 -43.8182      67 -43.7775      68 -43.9317      69 -43.8905      70 -44.4951
      71 -44.6099      72 -44.5250      73 -17.0650      74 -17.7337      75 -17.2832
      76 -17.5943      77 -16.9542      78 -17.6920      79 -17.3869      80 -16.9564
      81 -17.5933      82 -76.2725      83 -77.9247      84 -78.6541      85 -78.5057
      86 -77.9877      87 -78.3397      88 -78.5635      89 -77.9398      90 -78.3609
```

The point-charge model gives +0.907 eV for the images. Beyond 4.80 Å the 62 far atoms' potentials differ from the model's by −0.123 V, with a scatter of 0.076 V. So E_corr = 0.907 − (−2)(−0.123) = +0.662 eV.

E_defect − E_perfect = −840.9745 − (−801.5057) = −39.469 eV.

With the second sampling of k the same atoms gave this.

```
   1 F= -.84078479E+03 E0= -.84078479E+03  d E =-.546358E-23
```

There the difference is −840.7848 − (−801.3666) = −39.418 eV. The error bar is √(0.051² + 0.152² + 0.002²), which is rounded to 0.16 eV.

Against the pure elements, with E_F = 0, E_f = −39.469 + (0.662) + (−5.709) − (−50.386) + (−2)(−0.929) = 7.73 ± 0.16 eV. It becomes 7.73 + (−0.90) − (−0.26) = 7.09 eV when K-rich and 7.73 + (−0.97) − (−0.33) = 7.09 eV when K-poor.

##### Its transition levels

Its lowest states cross where E_F = (4.92 − (2.14))/1 = 2.77 eV, from 0 to −1 and E_F = (7.73 − (4.92))/1 = 2.81 eV, from −1 to −2.

#### The Au-on-Rb antisite, on site Rb3

##### Charge 0

VASP printed this energy after each step of the relaxation, in eV, and then these last iterations.

```
   1 F= -.83524540E+03 E0= -.83524540E+03  d E =-.479848E-18
   1 F= -.83521650E+03 E0= -.83521650E+03  d E =-.835217E+03
   2 F= -.83552434E+03 E0= -.83552434E+03  d E =-.835524E+03
   3 F= -.83547242E+03 E0= -.83547242E+03  d E =-.835472E+03
   4 F= -.83561824E+03 E0= -.83561824E+03  d E =-.835618E+03
   5 F= -.83563205E+03 E0= -.83563205E+03  d E =-.835632E+03
   6 F= -.83568368E+03 E0= -.83568368E+03  d E =-.835684E+03
   7 F= -.83567762E+03 E0= -.83567762E+03  d E =-.835678E+03
   8 F= -.83571351E+03 E0= -.83571351E+03  d E =-.835714E+03
   9 F= -.83571582E+03 E0= -.83571582E+03  d E =-.835716E+03
  10 F= -.83572825E+03 E0= -.83572825E+03  d E =-.835728E+03
  11 F= -.83572811E+03 E0= -.83572811E+03  d E =-.835728E+03
  12 F= -.83573622E+03 E0= -.83573622E+03  d E =-.835736E+03
  13 F= -.83573540E+03 E0= -.83573540E+03  d E =-.835735E+03
  14 F= -.83573953E+03 E0= -.83573953E+03  d E =-.835740E+03
  15 F= -.83573900E+03 E0= -.83573900E+03  d E =-.835739E+03
  16 F= -.83574192E+03 E0= -.83574192E+03  d E =-.835742E+03
  17 F= -.83574199E+03 E0= -.83574199E+03  d E =-.835742E+03
  18 F= -.83574357E+03 E0= -.83574357E+03  d E =-.835744E+03
   1 F= -.83574383E+03 E0= -.83574383E+03  d E =-.323475E-14

       N       E                     dE             d eps       ncg     rms          rms(c)
DAV:   1    -0.835827870439E+03   -0.83583E+03   -0.79061E+00   292   0.670E+00    0.157E+00
DAV:   2    -0.835744621151E+03    0.83249E-01   -0.37524E-01   284   0.141E+00    0.864E-01
DAV:   3    -0.835742897698E+03    0.17235E-02   -0.65026E-02   296   0.830E-01    0.455E-01
DAV:   4    -0.835743822432E+03   -0.92473E-03   -0.95220E-03   312   0.291E-01    0.185E-01
DAV:   5    -0.835743827546E+03   -0.51136E-05   -0.10639E-03   288   0.102E-01
   1 F= -.83574383E+03 E0= -.83574383E+03  d E =-.323475E-14

  free  energy   TOTEN  =      -835.74382755 eV
  energy  without entropy=     -835.74382755  energy(sigma->0) =     -835.74382755
```

At this charge every ion could keep its nominal one. It started from PET-MAD's structure, slightly shaken. In 20 steps F fell by 0.50 eV, E0 ended at −835.7438 eV, and the largest force ended at 0.067 eV/Å. Its electrons are even in number, and this run had no unpaired spins. The relaxation and the second sampling of k took 12 min of wall time on 16 CPU cores.

Its atoms are H 1 to 54, Mg 55 to 72, K 73 to 74, Rb 75 to 81 and Au 82 to 90. These are the relaxed atoms nearest to the defect, and any others that moved far.

| Atom | From the defect (Å) | Offset x, y, z (Å) | Moved (Å) |
|---|---|---|---|
| Au82 (the defect's) | 0.00 | 0.00 0.00 0.00 | 0.64 |
| H20 | 1.63 | 1.06 1.06 −0.66 | 1.27 |
| H38 | 1.78 | −1.18 −0.93 0.95 | 1.27 |
| Au90 | 2.77 | −1.45 −2.36 0.03 | 0.62 |
| H32 | 2.91 | −2.24 1.72 −0.72 | 0.30 |
| Au87 | 2.95 | −2.01 0.74 −2.03 | 0.17 |
| H17 | 3.03 | 2.20 −1.62 1.30 | 0.38 |
| H34 | 3.17 | 1.19 2.05 2.10 | 0.09 |
| Au85 | 3.17 | 1.72 −2.66 0.15 | 0.32 |
| Au84 | 3.34 | 2.83 0.47 −1.69 | 0.77 |
| K74 | 3.39 | 0.18 −1.95 −2.76 | 0.27 |
| H31 | 3.44 | −1.78 2.07 2.09 | 0.11 |
| H25 | 3.49 | −0.29 3.47 0.20 | 0.12 |
| H8 | 3.75 | 2.16 −0.19 −3.05 | 0.40 |
| H41 | 3.80 | −1.89 −0.30 −3.28 | 0.39 |
| H2 | 3.87 | 3.72 1.00 −0.40 | 1.29 |
| Rb79 | 3.98 | 0.12 −2.31 3.24 | 0.33 |
| H23 | 4.26 | −1.99 −3.69 −0.75 | 0.60 |
| H21 | 4.94 | 2.67 3.53 −2.20 | 0.65 |
| Rb78 | 5.15 | −4.35 −1.95 −1.96 | 0.42 |
| Rb75 | 5.49 | 4.56 −2.50 −1.75 | 0.36 |
| H26 | 5.93 | 1.40 5.64 −1.18 | 0.43 |

These pairs are much closer than any of their kind in the perfect crystal: Au–Au at 2.77 Å.

VASP's levels round the last filled one were these, in eV.

```
 k-point     1 :       0.2300   -0.2300   -0.2920
  band No.  band energies     occupation
    121      -1.6411      2.00000
    122      -1.4859      2.00000
    123      -1.3397      2.00000
    124      -1.2911      2.00000
    125      -0.6246      2.00000
    126      -0.4465      2.00000
    127       1.9253      0.00000
    128       2.0679      0.00000
    129       2.2901      0.00000
    130       2.3537      0.00000
    131       2.7068      0.00000
    132       2.8547      0.00000
```

The mean potential at the atoms differs from the perfect cell's so that −0.070 eV is added to each, and the perfect cell's highest filled level, −0.614 eV, is taken away. The shares are from VASP's projections on the atoms.

| Band | Level (eV) | Filling | Atoms spanned | Largest shares |
|---|---|---|---|---|
| 126 | 0.10 | 1.00 | 5.5 | Au88 38%, H35 15%, Au87 8% |
| 127 | 2.47 | 0.00 | 16.4 | Au82 11%, Au90 10%, Au84 8% |

E_defect − E_perfect = −835.7438 − (−801.5057) = −34.238 eV.

With the second sampling of k the same atoms gave this.

```
   1 F= -.83556328E+03 E0= -.83556328E+03  d E =-.582495E-24
```

There the difference is −835.5633 − (−801.3666) = −34.197 eV. The error bar is √(0.041² + 0.001²), which is rounded to 0.04 eV.

Against the pure elements, with E_F = 0, E_f = −34.238 + (−13.635) − (−50.386) = 2.51 ± 0.04 eV. It becomes 2.51 + (−0.80) − (−0.26) = 1.97 eV when K-rich and 2.51 + (−0.86) − (−0.33) = 1.98 eV when K-poor.

##### Charge −1

VASP printed this energy after each step of the relaxation, in eV, and then these last iterations.

```
   1 F= -.83300546E+03 E0= -.83300546E+03  d E =-.390333E-19  mag=     1.0000
   1 F= -.83318031E+03 E0= -.83318031E+03  d E =-.833180E+03  mag=     0.9999
   2 F= -.83341078E+03 E0= -.83341078E+03  d E =-.833411E+03  mag=     1.0000
   3 F= -.83361942E+03 E0= -.83361942E+03  d E =-.833619E+03  mag=     1.0000
   4 F= -.83374923E+03 E0= -.83374923E+03  d E =-.833749E+03  mag=     1.0000
   5 F= -.83383488E+03 E0= -.83383488E+03  d E =-.833835E+03  mag=     0.9999
   6 F= -.83386729E+03 E0= -.83386729E+03  d E =-.833867E+03  mag=     1.0000
   7 F= -.83388177E+03 E0= -.83388177E+03  d E =-.833882E+03  mag=     1.0000
   8 F= -.83389233E+03 E0= -.83389233E+03  d E =-.833892E+03  mag=     1.0000
   9 F= -.83389612E+03 E0= -.83389612E+03  d E =-.833896E+03  mag=     1.0001
  10 F= -.83390248E+03 E0= -.83390248E+03  d E =-.833902E+03  mag=     1.0000
  11 F= -.83390480E+03 E0= -.83390480E+03  d E =-.833905E+03  mag=     1.0000
  12 F= -.83390934E+03 E0= -.83390934E+03  d E =-.833909E+03  mag=     1.0000
  13 F= -.83391116E+03 E0= -.83391116E+03  d E =-.833911E+03  mag=     1.0000
  14 F= -.83391338E+03 E0= -.83391338E+03  d E =-.833913E+03  mag=     0.9999
  15 F= -.83391484E+03 E0= -.83391484E+03  d E =-.833915E+03  mag=     1.0000
  16 F= -.83391755E+03 E0= -.83391755E+03  d E =-.833918E+03  mag=     1.0000
  17 F= -.83392324E+03 E0= -.83392324E+03  d E =-.833923E+03  mag=     1.0000
  18 F= -.83393851E+03 E0= -.83393851E+03  d E =-.833939E+03  mag=     1.0000
  19 F= -.83394530E+03 E0= -.83394530E+03  d E =-.833945E+03  mag=     1.0000
  20 F= -.83396535E+03 E0= -.83396535E+03  d E =-.833965E+03  mag=     1.0001
  21 F= -.83398904E+03 E0= -.83398904E+03  d E =-.833989E+03  mag=     0.9999
  22 F= -.83399648E+03 E0= -.83399648E+03  d E =-.833996E+03  mag=     1.0000
  23 F= -.83400886E+03 E0= -.83400886E+03  d E =-.834009E+03  mag=     1.0000
  24 F= -.83402370E+03 E0= -.83402370E+03  d E =-.834024E+03  mag=     1.0000
  25 F= -.83403681E+03 E0= -.83403681E+03  d E =-.834037E+03  mag=     1.0000
  26 F= -.83404646E+03 E0= -.83404646E+03  d E =-.834046E+03  mag=     1.0001
  27 F= -.83405786E+03 E0= -.83405786E+03  d E =-.834058E+03  mag=     1.0000
  28 F= -.83406846E+03 E0= -.83406846E+03  d E =-.834068E+03  mag=     1.0000
  29 F= -.83408536E+03 E0= -.83408536E+03  d E =-.834085E+03  mag=     1.0000
  30 F= -.83410681E+03 E0= -.83410681E+03  d E =-.834107E+03  mag=     1.0000
  31 F= -.83412725E+03 E0= -.83412725E+03  d E =-.834127E+03  mag=     1.0000
  32 F= -.83412927E+03 E0= -.83412927E+03  d E =-.834129E+03  mag=     1.0000
  33 F= -.83412613E+03 E0= -.83412613E+03  d E =-.834126E+03  mag=     1.0000
  34 F= -.83413872E+03 E0= -.83413872E+03  d E =-.834139E+03  mag=     1.0000
  35 F= -.83414944E+03 E0= -.83414944E+03  d E =-.834149E+03  mag=     1.0000
  36 F= -.83415500E+03 E0= -.83415500E+03  d E =-.834155E+03  mag=     1.0000
  37 F= -.83415972E+03 E0= -.83415972E+03  d E =-.834160E+03  mag=     1.0000
  38 F= -.83416308E+03 E0= -.83416308E+03  d E =-.834163E+03  mag=     1.0000
  39 F= -.83416828E+03 E0= -.83416828E+03  d E =-.834168E+03  mag=     1.0000
  40 F= -.83416934E+03 E0= -.83416934E+03  d E =-.834169E+03  mag=     1.0000
  41 F= -.83417218E+03 E0= -.83417218E+03  d E =-.834172E+03  mag=     1.0000
   1 F= -.83417284E+03 E0= -.83417284E+03  d E =-.133289E-16  mag=     1.0000

       N       E                     dE             d eps       ncg     rms          rms(c)
DAV:   1    -0.834229205456E+03   -0.83423E+03   -0.36608E+00   608   0.459E+00    0.111E+00
DAV:   2    -0.834177825763E+03    0.51380E-01   -0.21886E-01   584   0.113E+00    0.598E-01
DAV:   3    -0.834173236405E+03    0.45894E-02   -0.52780E-02   624   0.696E-01    0.336E-01
DAV:   4    -0.834173338132E+03   -0.10173E-03   -0.84139E-03   624   0.308E-01    0.163E-01
DAV:   5    -0.834172972380E+03    0.36575E-03   -0.12094E-03   584   0.114E-01    0.674E-02
DAV:   6    -0.834172844183E+03    0.12820E-03   -0.37904E-04   384   0.886E-02
   1 F= -.83417284E+03 E0= -.83417284E+03  d E =-.133289E-16  mag=     1.0000

  free  energy   TOTEN  =      -834.17284418 eV
  energy  without entropy=     -834.17284418  energy(sigma->0) =     -834.17284418
```

It has 1 electron more than the nominal charges would give. It started from the perfect crystal's positions, with the bonds round one or two ions bent to hold the extra charge, slightly shaken. In 43 steps F fell by 1.17 eV, E0 ended at −834.1728 eV, and the largest force ended at 0.066 eV/Å. The cell's moment is 1.00 μB. The relaxation and the second sampling of k took 32 min of wall time on 16 CPU cores.

Its atoms are H 1 to 54, Mg 55 to 72, K 73 to 74, Rb 75 to 81 and Au 82 to 90. These are the relaxed atoms nearest to the defect, and any others that moved far or hold much spin, with the moments that VASP found in their spheres.

| Atom | From the defect (Å) | Offset x, y, z (Å) | Moved (Å) | Moment (μB) |
|---|---|---|---|---|
| Au82 (the defect's) | 0.00 | 0.00 0.00 0.00 | 1.08 | 0.15 |
| H20 | 2.62 | 1.52 2.12 −0.25 | 1.46 | 0.01 |
| Au84 | 2.73 | 2.07 1.08 −1.41 | 0.49 | 0.11 |
| Au90 | 2.83 | −1.83 −2.10 0.47 | 0.36 | 0.06 |
| Au87 | 2.84 | −2.03 1.07 −1.67 | 0.17 | 0.01 |
| Au85 | 2.87 | 1.71 −2.25 0.51 | 0.28 | 0.03 |
| H32 | 2.91 | −2.01 2.08 −0.37 | 0.21 | 0.00 |
| H38 | 2.95 | −2.15 −1.09 1.69 | 0.32 | 0.01 |
| H17 | 3.06 | 2.20 −1.26 1.71 | 0.34 | 0.00 |
| K74 | 3.07 | −0.01 −1.77 −2.50 | 0.18 | 0.01 |
| H8 | 3.39 | 2.19 −0.10 −2.59 | 0.13 | 0.00 |
| H53 | 3.57 | 1.33 −3.22 −0.77 | 0.18 | 0.00 |
| H34 | 3.61 | 1.16 2.50 2.34 | 0.07 | 0.00 |
| H41 | 3.62 | −2.13 0.01 −2.92 | 0.19 | 0.00 |
| Rb79 | 3.97 | −0.02 −1.91 3.49 | 0.30 | 0.00 |
| H21 | 5.37 | 2.68 4.23 −1.94 | 0.36 | 0.00 |

These pairs are much closer than any of their kind in the perfect crystal: Au–Au at 2.73 Å, Au–Au at 2.83 Å and Au–Au at 2.84 Å.

VASP's levels round the last filled one were these, in eV.

```
 spin component 1
 k-point     1 :       0.2300   -0.2300   -0.2920
  band No.  band energies     occupation
    122      -1.4366      1.00000
    123      -1.4046      1.00000
    124      -1.2241      1.00000
    125      -0.5485      1.00000
    126      -0.3059      1.00000
    127       0.8504      1.00000
    128       2.1053      0.00000
    129       2.2494      0.00000
    130       2.4007      0.00000
    131       2.7136      0.00000
    132       2.8348      0.00000
    133       3.0007      0.00000
 spin component 2
 k-point     1 :       0.2300   -0.2300   -0.2920
  band No.  band energies     occupation
    121      -1.5714      1.00000
    122      -1.4172      1.00000
    123      -1.3779      1.00000
    124      -1.0812      1.00000
    125      -0.5433      1.00000
    126      -0.1659      1.00000
    127       1.2132      0.00000
    128       2.1233      0.00000
    129       2.2705      0.00000
    130       2.4280      0.00000
    131       2.7836      0.00000
    132       2.8696      0.00000
```

The mean potential at the atoms differs from the perfect cell's so that −0.051 eV is added to each, and the perfect cell's highest filled level, −0.614 eV, is taken away. The shares are from VASP's projections on the atoms.

| Spin | Band | Level (eV) | Filling | Atoms spanned | Largest shares |
|---|---|---|---|---|---|
| up | 126 | 0.26 | 1.00 | 5.5 | Au82 33%, Au87 19%, Au84 14% |
| up | 127 | 1.41 | 1.00 | 6.7 | Au82 29%, Au84 20%, Au90 13% |
| up | 128 | 2.67 | 0.00 | 12.9 | Au86 14%, Au89 14%, Rb75 11% |
| down | 126 | 0.40 | 1.00 | 5.1 | Au82 35%, Au87 19%, Au85 14% |
| down | 127 | 1.78 | 0.00 | 6.6 | Au82 28%, Au84 21%, Au90 13% |

VASP's potentials at the atoms were these, in eV.

```
       1 -36.6586       2 -37.6470       3 -36.5591       4 -36.8510       5 -38.1193
       6 -36.3910       7 -36.9524       8 -37.7319       9 -36.3621      10 -36.4041
      11 -38.0377      12 -36.7830      13 -36.6531      14 -38.0809      15 -36.9035
      16 -36.4311      17 -37.5745      18 -36.9344      19 -37.1437      20 -38.3047
      21 -37.2135      22 -37.2544      23 -38.1991      24 -37.2751      25 -37.2273
      26 -38.4316      27 -37.1295      28 -36.7152      29 -38.0461      30 -36.5453
      31 -36.6164      32 -38.0294      33 -36.4745      34 -36.6521      35 -36.7590
      36 -36.3735      37 -36.5094      38 -37.7849      39 -36.9003      40 -36.4166
      41 -37.6661      42 -36.7000      43 -36.3060      44 -38.0445      45 -36.8458
      46 -37.0668      47 -37.9026      48 -36.9767      49 -37.1721      50 -38.3680
      51 -37.1393      52 -37.2137      53 -37.9709      54 -37.2014      55 -43.8803
      56 -43.8150      57 -43.8571      58 -43.8060      59 -43.9236      60 -43.9625
      61 -44.5482      62 -44.7546      63 -44.6210      64 -43.8481      65 -43.9396
      66 -43.7170      67 -43.8270      68 -43.7035      69 -43.7732      70 -44.4275
      71 -44.5078      72 -44.4747      73 -17.0786      74 -16.6011      75 -17.8362
      76 -17.4155      77 -17.4461      78 -17.7951      79 -17.0857      80 -17.4335
      81 -17.4416      82 -76.9879      83 -78.2638      84 -78.6349      85 -78.0175
      86 -78.4411      87 -78.0161      88 -78.5012      89 -78.4530      90 -78.2366
```

The point-charge model gives +0.227 eV for the images. Beyond 4.80 Å the 64 far atoms' potentials differ from the model's by −0.092 V, with a scatter of 0.078 V. So E_corr = 0.227 − (−1)(−0.092) = +0.134 eV.

E_defect − E_perfect = −834.1728 − (−801.5057) = −32.667 eV.

With the second sampling of k the same atoms gave this.

```
   1 F= -.83398783E+03 E0= -.83398783E+03  d E =-.221328E-16  mag=     1.0001
```

There the difference is −833.9878 − (−801.3666) = −32.621 eV. The error bar is √(0.046² + 0.078² + 0.001²), which is rounded to 0.09 eV.

Against the pure elements, with E_F = 0, E_f = −32.667 + (0.134) + (−13.635) − (−50.386) + (−1)(−0.929) = 5.15 ± 0.09 eV. It becomes 5.15 + (−0.80) − (−0.26) = 4.61 eV when K-rich and 5.15 + (−0.86) − (−0.33) = 4.61 eV when K-poor.

##### Charge −2

VASP printed this energy after each step of the relaxation, in eV, and then these last iterations.

```
   1 F= -.83205267E+03 E0= -.83205267E+03  d E =-.571821E-13
   1 F= -.83247447E+03 E0= -.83247447E+03  d E =-.832474E+03
   2 F= -.83281743E+03 E0= -.83281743E+03  d E =-.832817E+03
   3 F= -.83303473E+03 E0= -.83303473E+03  d E =-.833035E+03
   4 F= -.83315846E+03 E0= -.83315846E+03  d E =-.833158E+03
   5 F= -.83322777E+03 E0= -.83322777E+03  d E =-.833228E+03
   6 F= -.83328217E+03 E0= -.83328217E+03  d E =-.833282E+03
   7 F= -.83330550E+03 E0= -.83330550E+03  d E =-.833305E+03
   8 F= -.83331407E+03 E0= -.83331407E+03  d E =-.833314E+03
   9 F= -.83332665E+03 E0= -.83332665E+03  d E =-.833327E+03
  10 F= -.83332899E+03 E0= -.83332899E+03  d E =-.833329E+03
  11 F= -.83333692E+03 E0= -.83333692E+03  d E =-.833337E+03
  12 F= -.83334357E+03 E0= -.83334357E+03  d E =-.833344E+03
  13 F= -.83334771E+03 E0= -.83334771E+03  d E =-.833348E+03
  14 F= -.83335105E+03 E0= -.83335105E+03  d E =-.833351E+03
  15 F= -.83335304E+03 E0= -.83335304E+03  d E =-.833353E+03
  16 F= -.83335564E+03 E0= -.83335564E+03  d E =-.833356E+03
  17 F= -.83335626E+03 E0= -.83335626E+03  d E =-.833356E+03
  18 F= -.83335751E+03 E0= -.83335751E+03  d E =-.833358E+03
   1 F= -.83335803E+03 E0= -.83335803E+03  d E =-.959748E-17

       N       E                     dE             d eps       ncg     rms          rms(c)
DAV:   1    -0.833390066089E+03   -0.83339E+03   -0.19184E+00   296   0.331E+00    0.839E-01
DAV:   2    -0.833361124058E+03    0.28942E-01   -0.11310E-01   296   0.811E-01    0.442E-01
DAV:   3    -0.833357945301E+03    0.31788E-02   -0.27832E-02   304   0.468E-01    0.232E-01
DAV:   4    -0.833358032342E+03   -0.87041E-04   -0.42362E-03   312   0.205E-01    0.102E-01
DAV:   5    -0.833358030216E+03    0.21263E-05   -0.49590E-04   224   0.690E-02
   1 F= -.83335803E+03 E0= -.83335803E+03  d E =-.959748E-17

  free  energy   TOTEN  =      -833.35803022 eV
  energy  without entropy=     -833.35803022  energy(sigma->0) =     -833.35803022
```

It has 2 electrons more than the nominal charges would give. It started from the perfect crystal's positions, slightly shaken. In 20 steps F fell by 1.31 eV, E0 ended at −833.3580 eV, and the largest force ended at 0.044 eV/Å. Its electrons are even in number, and this run had no unpaired spins. The relaxation and the second sampling of k took 13 min of wall time on 16 CPU cores.

Its atoms are H 1 to 54, Mg 55 to 72, K 73 to 74, Rb 75 to 81 and Au 82 to 90. These are the relaxed atoms nearest to the defect, and any others that moved far.

| Atom | From the defect (Å) | Offset x, y, z (Å) | Moved (Å) |
|---|---|---|---|
| Au82 (the defect's) | 0.00 | 0.00 0.00 0.00 | 1.02 |
| Au85 | 2.91 | 1.54 −2.44 0.33 | 0.21 |
| Au87 | 2.95 | −2.14 1.10 −1.70 | 0.35 |
| Au90 | 2.98 | −2.03 −2.17 0.25 | 0.22 |
| Au84 | 3.00 | 2.03 1.43 −1.69 | 0.17 |
| H20 | 3.05 | 0.59 2.18 −2.05 | 0.38 |
| H32 | 3.06 | −2.15 2.13 −0.43 | 0.35 |
| K74 | 3.10 | −0.14 −1.63 −2.64 | 0.13 |
| H38 | 3.12 | −2.38 −1.28 1.56 | 0.15 |
| H17 | 3.25 | 2.31 −1.68 1.54 | 0.74 |
| H8 | 3.45 | 2.00 −0.01 −2.80 | 0.18 |
| H53 | 3.50 | 0.89 −3.24 −0.96 | 0.23 |
| H34 | 3.51 | 0.94 2.61 2.14 | 0.05 |
| Rb79 | 3.70 | −0.09 −1.77 3.25 | 0.43 |
| H2 | 3.98 | 3.60 1.30 −1.10 | 0.54 |

VASP's levels round the last filled one were these, in eV.

```
 k-point     1 :       0.2300   -0.2300   -0.2920
  band No.  band energies     occupation
    122      -1.2902      2.00000
    123      -1.1159      2.00000
    124      -0.6713      2.00000
    125      -0.6007      2.00000
    126      -0.3933      2.00000
    127       0.4159      2.00000
    128       2.1028      0.00000
    129       2.2128      0.00000
    130       2.3935      0.00000
    131       2.7406      0.00000
    132       2.7899      0.00000
    133       2.9674      0.00000
```

The mean potential at the atoms differs from the perfect cell's so that −0.035 eV is added to each, and the perfect cell's highest filled level, −0.614 eV, is taken away. The shares are from VASP's projections on the atoms.

| Band | Level (eV) | Filling | Atoms spanned | Largest shares |
|---|---|---|---|---|
| 126 | 0.19 | 1.00 | 4.3 | Au84 43%, H8 18%, Au82 10% |
| 127 | 0.99 | 1.00 | 4.7 | Au82 40%, Au85 17%, Au87 11% |
| 128 | 2.68 | 0.00 | 15 | Au89 12%, Au86 12%, Rb78 10% |

VASP's potentials at the atoms were these, in eV.

```
       1 -36.7405       2 -37.9601       3 -36.6266       4 -36.8885       5 -38.2173
       6 -36.5112       7 -37.0097       8 -36.4472       9 -36.4491      10 -36.5039
      11 -38.0876      12 -36.8842      13 -36.6976      14 -38.2297      15 -36.9950
      16 -36.5198      17 -37.4617      18 -36.9808      19 -37.0944      20 -37.8462
      21 -36.9873      22 -37.3607      23 -38.2150      24 -37.3320      25 -37.1927
      26 -38.1471      27 -37.1683      28 -36.7736      29 -38.1425      30 -36.6172
      31 -36.7203      32 -37.9479      33 -36.5305      34 -36.7182      35 -36.8775
      36 -36.4806      37 -36.5666      38 -37.6182      39 -36.9042      40 -36.4960
      41 -37.6015      42 -36.7487      43 -36.3536      44 -38.0129      45 -36.9367
      46 -37.1375      47 -38.0034      48 -37.0862      49 -37.2124      50 -38.3561
      51 -37.2063      52 -37.2770      53 -38.1032      54 -37.1525      55 -43.9947
      56 -43.9221      57 -43.8994      58 -43.8901      59 -43.9198      60 -44.0606
      61 -44.3998      62 -44.7462      63 -44.7175      64 -43.8791      65 -44.0084
      66 -43.8238      67 -43.8525      68 -43.8139      69 -43.8743      70 -44.4841
      71 -44.5758      72 -44.5355      73 -17.1384      74 -16.5321      75 -17.7468
      76 -17.4525      77 -17.5033      78 -17.8649      79 -17.1699      80 -17.5781
      81 -17.4089      82 -76.3439      83 -78.4443      84 -78.3616      85 -77.9366
      86 -78.4563      87 -77.9071      88 -78.6097      89 -78.3911      90 -78.0578
```

The point-charge model gives +0.907 eV for the images. Beyond 4.80 Å the 64 far atoms' potentials differ from the model's by −0.116 V, with a scatter of 0.071 V. So E_corr = 0.907 − (−2)(−0.116) = +0.674 eV.

E_defect − E_perfect = −833.3580 − (−801.5057) = −31.852 eV.

With the second sampling of k the same atoms gave this.

```
   1 F= -.83317921E+03 E0= -.83317921E+03  d E =-.189600E-21
```

There the difference is −833.1792 − (−801.3666) = −31.813 eV. The error bar is √(0.040² + 0.142² + 0.001²), which is rounded to 0.15 eV.

Against the pure elements, with E_F = 0, E_f = −31.852 + (0.674) + (−13.635) − (−50.386) + (−2)(−0.929) = 7.43 ± 0.15 eV. It becomes 7.43 + (−0.80) − (−0.26) = 6.89 eV when K-rich and 7.43 + (−0.86) − (−0.33) = 6.89 eV when K-poor.

##### Its transition levels

Its lowest states cross where E_F = (7.43 − (2.51))/2 = 2.46 eV, from 0 to −2.

#### The Au-on-Mg antisite, on site Mg8

##### Charge +1

VASP printed this energy after each step of the relaxation, in eV, and then these last iterations.

```
   1 F= -.84391957E+03 E0= -.84391938E+03  d E =-.384254E-03  mag=     2.0002
   1 F= -.84486468E+03 E0= -.84486468E+03  d E =-.844865E+03  mag=     2.0173
   2 F= -.84523512E+03 E0= -.84523512E+03  d E =-.845235E+03  mag=     2.0115
   3 F= -.84518686E+03 E0= -.84518686E+03  d E =-.845187E+03  mag=     1.9992
   4 F= -.84543171E+03 E0= -.84543171E+03  d E =-.845432E+03  mag=     2.0022
   5 F= -.84545202E+03 E0= -.84545202E+03  d E =-.845452E+03  mag=     1.9948
   6 F= -.84551163E+03 E0= -.84551163E+03  d E =-.845512E+03  mag=     1.9997
   7 F= -.84550712E+03 E0= -.84550712E+03  d E =-.845507E+03  mag=     2.0002
   8 F= -.84554367E+03 E0= -.84554367E+03  d E =-.845544E+03  mag=     1.9999
   9 F= -.84554530E+03 E0= -.84554530E+03  d E =-.845545E+03  mag=     2.0000
  10 F= -.84555881E+03 E0= -.84555881E+03  d E =-.845559E+03  mag=     2.0008
  11 F= -.84555762E+03 E0= -.84555762E+03  d E =-.845558E+03  mag=     1.9999
  12 F= -.84556854E+03 E0= -.84556854E+03  d E =-.845569E+03  mag=     1.9997
  13 F= -.84556767E+03 E0= -.84556767E+03  d E =-.845568E+03  mag=     1.9996
  14 F= -.84557569E+03 E0= -.84557569E+03  d E =-.845576E+03  mag=     1.9997
  15 F= -.84557727E+03 E0= -.84557727E+03  d E =-.845577E+03  mag=     2.0002
  16 F= -.84558176E+03 E0= -.84558176E+03  d E =-.845582E+03  mag=     1.9997
  17 F= -.84558227E+03 E0= -.84558227E+03  d E =-.845582E+03  mag=     1.9997
  18 F= -.84558639E+03 E0= -.84558639E+03  d E =-.845586E+03  mag=     1.9995
  19 F= -.84558537E+03 E0= -.84558537E+03  d E =-.845585E+03  mag=     1.9994
  20 F= -.84558916E+03 E0= -.84558916E+03  d E =-.845589E+03  mag=     2.0000
   1 F= -.84558838E+03 E0= -.84558838E+03  d E =-.107805E-16  mag=     2.0000

       N       E                     dE             d eps       ncg     rms          rms(c)
DAV:   1    -0.845692539850E+03   -0.84569E+03   -0.80099E+00   600   0.646E+00    0.165E+00
DAV:   2    -0.845595724939E+03    0.96815E-01   -0.36883E-01   592   0.133E+00    0.899E-01
DAV:   3    -0.845588091943E+03    0.76330E-02   -0.78707E-02   608   0.714E-01    0.459E-01
DAV:   4    -0.845588537148E+03   -0.44521E-03   -0.10261E-02   632   0.329E-01    0.194E-01
DAV:   5    -0.845588376668E+03    0.16048E-03   -0.10585E-03   600   0.102E-01
   1 F= -.84558838E+03 E0= -.84558838E+03  d E =-.107805E-16  mag=     2.0000

  free  energy   TOTEN  =      -845.58837667 eV
  energy  without entropy=     -845.58837667  energy(sigma->0) =     -845.58837667
```

It has 2 holes more than the nominal charges would give. It started from the perfect crystal's positions, with the bonds round one or two ions bent to hold the extra charge, slightly shaken. In 22 steps F fell by 1.67 eV, E0 ended at −845.5884 eV, and the largest force ended at 0.074 eV/Å. The cell's moment is 2.00 μB. The relaxation and the second sampling of k took 12 min of wall time on 16 CPU cores.

Its atoms are H 1 to 54, Mg 55 to 71, K 72 to 73, Rb 74 to 81 and Au 82 to 90. These are the relaxed atoms nearest to the defect, and any others that moved far or hold much spin, with the moments that VASP found in their spheres.

| Atom | From the defect (Å) | Offset x, y, z (Å) | Moved (Å) | Moment (μB) |
|---|---|---|---|---|
| Au82 (the defect's) | 0.00 | 0.00 0.00 0.00 | 0.66 | 0.33 |
| H22 | 1.73 | 1.25 −0.22 1.17 | 0.12 | 0.04 |
| H21 | 1.74 | −1.21 0.42 −1.18 | 0.11 | 0.04 |
| H19 | 1.75 | −1.21 0.13 1.26 | 0.19 | 0.05 |
| H24 | 1.76 | 1.25 0.03 −1.24 | 0.13 | 0.04 |
| Mg61 | 2.86 | −2.86 0.05 0.03 | 0.17 | 0.01 |
| Au84 | 2.92 | −1.32 −2.54 −0.55 | 0.54 | 0.21 |
| Mg62 | 2.94 | 2.93 −0.14 −0.09 | 0.15 | 0.01 |
| H2 | 3.13 | 0.23 −3.05 −0.63 | 0.48 | 0.01 |
| H5 | 3.38 | 2.68 −2.04 0.26 | 0.16 | 0.00 |
| H23 | 3.41 | 2.88 1.82 −0.16 | 0.19 | 0.00 |
| H20 | 3.47 | −2.87 −1.90 −0.38 | 0.58 | 0.00 |
| H26 | 3.50 | −2.89 1.98 −0.07 | 0.18 | 0.00 |
| H28 | 3.53 | 0.02 −1.58 3.16 | 0.16 | 0.00 |
| H8 | 4.56 | −1.86 −3.99 −1.19 | 0.65 | 0.10 |
| H41 | 6.34 | 2.32 5.38 −2.43 | 0.36 | 0.00 |
| Rb81 | 6.68 | 0.17 −5.66 3.55 | 0.46 | 0.00 |

VASP's levels round the last filled one were these, in eV.

```
 spin component 1
 k-point     1 :       0.2300   -0.2300   -0.2920
  band No.  band energies     occupation
    124      -1.5002      1.00000
    125      -1.4367      1.00000
    126      -1.3937      1.00000
    127      -0.4578      1.00000
    128      -0.2532      1.00000
    129       0.1856      1.00000
    130       2.1431      0.00000
    131       2.2989      0.00000
    132       2.3542      0.00000
    133       2.4872      0.00000
    134       2.7339      0.00000
    135       2.9018      0.00000
 spin component 2
 k-point     1 :       0.2300   -0.2300   -0.2920
  band No.  band energies     occupation
    122      -1.7842      1.00000
    123      -1.7080      1.00000
    124      -1.4757      1.00000
    125      -1.4210      1.00000
    126      -1.3685      1.00000
    127      -0.4529      1.00000
    128       0.6286      0.00000
    129       0.9822      0.00000
    130       2.1895      0.00000
    131       2.3553      0.00000
    132       2.3935      0.00000
    133       2.5471      0.00000
```

The mean potential at the atoms differs from the perfect cell's so that +0.016 eV is added to each, and the perfect cell's highest filled level, −0.614 eV, is taken away. The shares are from VASP's projections on the atoms.

| Spin | Band | Level (eV) | Filling | Atoms spanned | Largest shares |
|---|---|---|---|---|---|
| up | 127 | 0.17 | 1.00 | 3.7 | Au88 47%, H35 20%, K72 4% |
| up | 128 | 0.38 | 1.00 | 4.7 | Au84 40%, Au82 18%, H8 12% |
| up | 129 | 0.82 | 1.00 | 3.5 | Au82 52%, H19 7%, H24 7% |
| up | 130 | 2.77 | 0.00 | 18 | Rb78 10%, Au86 9%, Rb74 9% |
| down | 127 | 0.18 | 1.00 | 3.6 | Au88 48%, H35 20%, K72 4% |
| down | 128 | 1.26 | 0.00 | 4.4 | Au84 42%, Au82 18%, H8 13% |
| down | 129 | 1.61 | 0.00 | 3.5 | Au82 52%, H19 7%, H24 6% |

VASP's potentials at the atoms were these, in eV.

```
       1 -36.5869       2 -38.3142       3 -36.5660       4 -36.8442       5 -38.1361
       6 -36.4422       7 -36.8943       8 -38.5134       9 -36.4785      10 -36.2945
      11 -37.9139      12 -36.6876      13 -36.5761      14 -37.8733      15 -36.7653
      16 -36.3226      17 -37.7700      18 -36.8061      19 -38.6886      20 -38.2553
      21 -38.7711      22 -38.6539      23 -38.1996      24 -38.5719      25 -37.3132
      26 -38.3658      27 -37.0334      28 -36.6437      29 -38.0331      30 -36.4493
      31 -36.7145      32 -38.1753      33 -36.5713      34 -36.8286      35 -36.6155
      36 -36.3503      37 -36.4664      38 -37.7626      39 -36.8432      40 -36.4543
      41 -37.9188      42 -36.7699      43 -36.3411      44 -37.8402      45 -36.8613
      46 -36.9918      47 -37.9072      48 -36.8962      49 -37.2013      50 -38.3502
      51 -37.1874      52 -37.1666      53 -38.0812      54 -37.2698      55 -43.7702
      56 -43.7861      57 -43.8202      58 -43.6892      59 -43.9290      60 -43.9032
      61 -44.7564      62 -44.6842      63 -43.9261      64 -43.9594      65 -43.7788
      66 -43.7953      67 -43.6767      68 -43.8148      69 -44.2463      70 -44.4340
      71 -44.4730      72 -16.8208      73 -16.9553      74 -17.7326      75 -17.2786
      76 -17.2064      77 -17.2761      78 -17.5941      79 -17.0891      80 -17.1556
      81 -17.4419      82 -79.7437      83 -78.2161      84 -79.2114      85 -78.1889
      86 -78.3343      87 -78.1788      88 -78.5197      89 -78.2832      90 -78.2126
```

The point-charge model gives +0.227 eV for the images. Beyond 4.80 Å the 52 far atoms' potentials differ from the model's by −0.034 V, with a scatter of 0.055 V. So E_corr = 0.227 − (+1)(−0.034) = +0.261 eV.

E_defect − E_perfect = −845.5884 − (−801.5057) = −44.083 eV.

With the second sampling of k the same atoms gave this.

```
   1 F= -.84544871E+03 E0= -.84544871E+03  d E =-.634031E-13  mag=     2.0001
```

There the difference is −845.4487 − (−801.3666) = −44.082 eV. The error bar is √(0.001² + 0.055² + 0.003²), which is rounded to 0.06 eV.

Against the pure elements, with E_F = 0, E_f = −44.083 + (0.261) + (−4.028) − (−50.386) + (+1)(−0.929) = 1.61 ± 0.06 eV. It becomes 1.61 + (−0.84) − (−0.26) = 1.03 eV when K-rich and 1.61 + (−0.78) − (−0.33) = 1.16 eV when K-poor.

##### Charge 0

VASP printed this energy after each step of the relaxation, in eV, and then these last iterations.

```
   1 F= -.84436699E+03 E0= -.84436678E+03  d E =-.436879E-03  mag=     1.0000
   1 F= -.84445740E+03 E0= -.84445732E+03  d E =-.844457E+03  mag=     1.0000
   2 F= -.84468944E+03 E0= -.84468938E+03  d E =-.844689E+03  mag=     1.0000
   3 F= -.84459229E+03 E0= -.84459222E+03  d E =-.844592E+03  mag=     1.0000
   4 F= -.84486582E+03 E0= -.84486577E+03  d E =-.844866E+03  mag=     1.0000
   5 F= -.84500076E+03 E0= -.84500076E+03  d E =-.845001E+03  mag=     1.0000
   6 F= -.84506787E+03 E0= -.84506787E+03  d E =-.845068E+03  mag=     1.0000
   7 F= -.84511842E+03 E0= -.84511842E+03  d E =-.845118E+03  mag=     0.9688
   8 F= -.84517137E+03 E0= -.84517137E+03  d E =-.845171E+03  mag=     0.9859
   9 F= -.84519518E+03 E0= -.84519518E+03  d E =-.845195E+03  mag=     1.0001
  10 F= -.84521075E+03 E0= -.84521075E+03  d E =-.845211E+03  mag=     1.0020
  11 F= -.84523936E+03 E0= -.84523936E+03  d E =-.845239E+03  mag=     1.0004
  12 F= -.84525885E+03 E0= -.84525885E+03  d E =-.845259E+03  mag=     1.0001
  13 F= -.84527368E+03 E0= -.84527368E+03  d E =-.845274E+03  mag=     1.0000
  14 F= -.84528291E+03 E0= -.84528291E+03  d E =-.845283E+03  mag=     0.9997
  15 F= -.84529465E+03 E0= -.84529465E+03  d E =-.845295E+03  mag=     1.0011
  16 F= -.84529860E+03 E0= -.84529860E+03  d E =-.845299E+03  mag=     0.9989
  17 F= -.84530978E+03 E0= -.84530978E+03  d E =-.845310E+03  mag=     1.0003
  18 F= -.84531323E+03 E0= -.84531323E+03  d E =-.845313E+03  mag=     1.0003
  19 F= -.84532291E+03 E0= -.84532291E+03  d E =-.845323E+03  mag=     0.9999
  20 F= -.84532591E+03 E0= -.84532591E+03  d E =-.845326E+03  mag=     0.9994
  21 F= -.84533160E+03 E0= -.84533160E+03  d E =-.845332E+03  mag=     1.0008
  22 F= -.84533084E+03 E0= -.84533084E+03  d E =-.845331E+03  mag=     1.0002
  23 F= -.84533704E+03 E0= -.84533704E+03  d E =-.845337E+03  mag=     0.9991
  24 F= -.84533772E+03 E0= -.84533772E+03  d E =-.845338E+03  mag=     0.9998
  25 F= -.84534084E+03 E0= -.84534084E+03  d E =-.845341E+03  mag=     1.0001
  26 F= -.84534267E+03 E0= -.84534267E+03  d E =-.845343E+03  mag=     1.0000
  27 F= -.84534541E+03 E0= -.84534541E+03  d E =-.845345E+03  mag=     0.9999
  28 F= -.84534691E+03 E0= -.84534691E+03  d E =-.845347E+03  mag=     0.9999
  29 F= -.84534907E+03 E0= -.84534907E+03  d E =-.845349E+03  mag=     1.0002
  30 F= -.84534803E+03 E0= -.84534803E+03  d E =-.845348E+03  mag=     1.0002
  31 F= -.84535186E+03 E0= -.84535186E+03  d E =-.845352E+03  mag=     0.9999
  32 F= -.84535195E+03 E0= -.84535195E+03  d E =-.845352E+03  mag=     0.9998
   1 F= -.84535352E+03 E0= -.84535352E+03  d E =-.843459E-24  mag=     1.0000

       N       E                     dE             d eps       ncg     rms          rms(c)
DAV:   1    -0.845415092349E+03   -0.84542E+03   -0.40530E+00   616   0.467E+00    0.120E+00
DAV:   2    -0.845357831891E+03    0.57260E-01   -0.23615E-01   592   0.110E+00    0.638E-01
DAV:   3    -0.845354202528E+03    0.36294E-02   -0.43582E-02   624   0.654E-01    0.347E-01
DAV:   4    -0.845353981897E+03    0.22063E-03   -0.70446E-03   624   0.295E-01    0.151E-01
DAV:   5    -0.845353626778E+03    0.35512E-03   -0.12344E-03   584   0.122E-01    0.563E-02
DAV:   6    -0.845353520027E+03    0.10675E-03   -0.26566E-04   392   0.801E-02
   1 F= -.84535352E+03 E0= -.84535352E+03  d E =-.843459E-24  mag=     1.0000

  free  energy   TOTEN  =      -845.35352003 eV
  energy  without entropy=     -845.35352003  energy(sigma->0) =     -845.35352003
```

It has 1 hole more than the nominal charges would give. It started from PET-MAD's structure, with the bonds round one or two ions bent to hold the extra charge, slightly shaken. In 34 steps F fell by 0.99 eV, E0 ended at −845.3535 eV, and the largest force ended at 0.053 eV/Å. The cell's moment is 1.00 μB. The relaxation and the second sampling of k took 34 min of wall time on 16 CPU cores.

Its atoms are H 1 to 54, Mg 55 to 71, K 72 to 73, Rb 74 to 81 and Au 82 to 90. These are the relaxed atoms nearest to the defect, and any others that moved far or hold much spin, with the moments that VASP found in their spheres.

| Atom | From the defect (Å) | Offset x, y, z (Å) | Moved (Å) | Moment (μB) |
|---|---|---|---|---|
| Au82 (the defect's) | 0.00 | 0.00 0.00 0.00 | 1.01 | 0.24 |
| H2 | 1.62 | 0.83 −1.20 −0.71 | 0.70 | 0.02 |
| H19 | 1.73 | −0.98 1.24 0.72 | 0.22 | 0.01 |
| H22 | 1.75 | 1.45 0.83 0.52 | 0.52 | 0.07 |
| H28 | 2.66 | 0.28 −0.30 2.63 | 0.22 | 0.00 |
| H21 | 2.87 | −1.15 1.90 −1.82 | 0.26 | 0.00 |
| Au84 | 2.90 | −2.12 −1.47 −1.32 | 0.79 | 0.11 |
| H20 | 2.94 | −2.88 −0.39 −0.38 | 0.90 | 0.02 |
| Mg61 | 2.96 | −2.48 1.50 −0.60 | 0.11 | 0.00 |
| H24 | 3.14 | 1.83 1.71 −1.89 | 0.28 | 0.00 |
| Mg63 | 3.15 | −1.12 1.08 2.74 | 0.19 | 0.00 |
| Mg64 | 3.30 | 1.76 1.03 2.60 | 0.19 | 0.01 |
| Mg62 | 3.49 | 3.17 1.26 −0.73 | 0.28 | 0.01 |
| H5 | 3.55 | 3.44 −0.66 −0.56 | 0.48 | 0.00 |
| Rb78 | 4.43 | 0.26 4.31 −1.01 | 0.64 | 0.00 |
| H23 | 4.52 | 3.16 3.21 −0.38 | 0.30 | 0.00 |
| H14 | 4.80 | 2.61 −3.19 −2.47 | 0.49 | 0.00 |
| H17 | 4.93 | −2.16 −3.94 2.01 | 0.40 | 0.00 |
| Rb76 | 5.00 | −4.31 −2.17 1.30 | 0.65 | 0.00 |
| Au90 | 5.02 | 2.93 3.93 1.08 | 0.49 | 0.01 |
| Rb81 | 5.08 | 0.54 −4.15 2.89 | 0.66 | 0.00 |
| Au87 | 5.81 | −5.35 −1.35 −1.83 | 0.60 | 0.04 |
| H38 | 6.07 | 2.61 4.98 2.30 | 0.53 | 0.00 |
| H44 | 6.18 | −2.28 5.25 2.33 | 0.34 | 0.00 |

VASP's levels round the last filled one were these, in eV.

```
 spin component 1
 k-point     1 :       0.2300   -0.2300   -0.2920
  band No.  band energies     occupation
    124      -1.6166      1.00000
    125      -1.4668      1.00000
    126      -1.3381      1.00000
    127      -1.0350      1.00000
    128      -0.5535      1.00000
    129      -0.2445      1.00000
    130       2.0489      0.00000
    131       2.2127      0.00000
    132       2.3422      0.00000
    133       2.4241      0.00000
    134       2.7612      0.00000
    135       2.8709      0.00000
 spin component 2
 k-point     1 :       0.2300   -0.2300   -0.2920
  band No.  band energies     occupation
    123      -1.6270      1.00000
    124      -1.5955      1.00000
    125      -1.4125      1.00000
    126      -1.3253      1.00000
    127      -1.0207      1.00000
    128      -0.5472      1.00000
    129       0.3889      0.00000
    130       2.0679      0.00000
    131       2.2360      0.00000
    132       2.3549      0.00000
    133       2.4524      0.00000
    134       2.8075      0.00000
```

The mean potential at the atoms differs from the perfect cell's so that −0.027 eV is added to each, and the perfect cell's highest filled level, −0.614 eV, is taken away. The shares are from VASP's projections on the atoms.

| Spin | Band | Level (eV) | Filling | Atoms spanned | Largest shares |
|---|---|---|---|---|---|
| up | 129 | 0.34 | 1.00 | 5.1 | Au82 36%, Au84 22%, Au87 9% |
| up | 130 | 2.64 | 0.00 | 14.9 | Au86 13%, Rb74 13%, Au89 12% |
| down | 128 | 0.04 | 1.00 | 3.7 | Au88 47%, H35 20%, K72 4% |
| down | 129 | 0.98 | 0.00 | 4.6 | Au82 40%, Au84 20%, H22 8% |

E_defect − E_perfect = −845.3535 − (−801.5057) = −43.848 eV.

With the second sampling of k the same atoms gave this.

```
   1 F= -.84525176E+03 E0= -.84525176E+03  d E =-.733013E-16  mag=     1.0000
```

There the difference is −845.2518 − (−801.3666) = −43.885 eV. The error bar is √(0.037² + 0.002²), which is rounded to 0.04 eV.

Against the pure elements, with E_F = 0, E_f = −43.848 + (−4.028) − (−50.386) = 2.51 ± 0.04 eV. It becomes 2.51 + (−0.84) − (−0.26) = 1.93 eV when K-rich and 2.51 + (−0.78) − (−0.33) = 2.06 eV when K-poor.

##### Charge 0, another start, from the atoms of charge −1

VASP printed this energy after each step of the relaxation, in eV, and then these last iterations.

```
   1 F= -.84473723E+03 E0= -.84473200E+03  d E =-.104654E-01  mag=     1.0004
   1 F= -.84487605E+03 E0= -.84487352E+03  d E =-.844876E+03  mag=     1.0000
   2 F= -.84497407E+03 E0= -.84497407E+03  d E =-.844974E+03  mag=     0.9996
   3 F= -.84506628E+03 E0= -.84506628E+03  d E =-.845066E+03  mag=     0.9999
   4 F= -.84509280E+03 E0= -.84509280E+03  d E =-.845093E+03  mag=     1.0000
   5 F= -.84512916E+03 E0= -.84512916E+03  d E =-.845129E+03  mag=     1.0001
   6 F= -.84515967E+03 E0= -.84515967E+03  d E =-.845160E+03  mag=     1.0001
   7 F= -.84518209E+03 E0= -.84518209E+03  d E =-.845182E+03  mag=     1.0000
   8 F= -.84518826E+03 E0= -.84518826E+03  d E =-.845188E+03  mag=     0.9999
   9 F= -.84521543E+03 E0= -.84521543E+03  d E =-.845215E+03  mag=     1.0000
  10 F= -.84522206E+03 E0= -.84522206E+03  d E =-.845222E+03  mag=     1.0000
  11 F= -.84523932E+03 E0= -.84523932E+03  d E =-.845239E+03  mag=     1.0000
  12 F= -.84524642E+03 E0= -.84524642E+03  d E =-.845246E+03  mag=     1.0001
  13 F= -.84525655E+03 E0= -.84525655E+03  d E =-.845257E+03  mag=     1.0000
  14 F= -.84526224E+03 E0= -.84526224E+03  d E =-.845262E+03  mag=     1.0000
  15 F= -.84526749E+03 E0= -.84526749E+03  d E =-.845267E+03  mag=     1.0000
  16 F= -.84527157E+03 E0= -.84527157E+03  d E =-.845272E+03  mag=     1.0000
  17 F= -.84527328E+03 E0= -.84527328E+03  d E =-.845273E+03  mag=     1.0000
  18 F= -.84527521E+03 E0= -.84527521E+03  d E =-.845275E+03  mag=     1.0000
  19 F= -.84527648E+03 E0= -.84527648E+03  d E =-.845276E+03  mag=     1.0000
  20 F= -.84527792E+03 E0= -.84527792E+03  d E =-.845278E+03  mag=     1.0000
  21 F= -.84527926E+03 E0= -.84527926E+03  d E =-.845279E+03  mag=     1.0000
  22 F= -.84528070E+03 E0= -.84528070E+03  d E =-.845281E+03  mag=     1.0000
   1 F= -.84528127E+03 E0= -.84528127E+03  d E =-.365942E-15  mag=     1.0000

       N       E                     dE             d eps       ncg     rms          rms(c)
DAV:   1    -0.845305181275E+03   -0.84531E+03   -0.15159E+00   608   0.297E+00    0.724E-01
DAV:   2    -0.845284737920E+03    0.20443E-01   -0.88949E-02   600   0.693E-01    0.403E-01
DAV:   3    -0.845281637791E+03    0.31001E-02   -0.21241E-02   632   0.420E-01    0.210E-01
DAV:   4    -0.845281505853E+03    0.13194E-03   -0.39701E-03   624   0.205E-01    0.101E-01
DAV:   5    -0.845281311573E+03    0.19428E-03   -0.44490E-04   440   0.794E-02    0.322E-02
DAV:   6    -0.845281268295E+03    0.43278E-04   -0.15558E-04   352   0.540E-02
   1 F= -.84528127E+03 E0= -.84528127E+03  d E =-.365942E-15  mag=     1.0000

  free  energy   TOTEN  =      -845.28126829 eV
  energy  without entropy=     -845.28126829  energy(sigma->0) =     -845.28126829
```

It has 1 hole more than the nominal charges would give. It started from an earlier relaxed structure of charge −1, whose atoms had ended in other places. In 24 steps F fell by 0.54 eV, E0 ended at −845.2813 eV, and the largest force ended at 0.050 eV/Å. The cell's moment is 1.00 μB. The relaxation and the second sampling of k took 20 min of wall time on 16 CPU cores.

Its atoms are H 1 to 54, Mg 55 to 71, K 72 to 73, Rb 74 to 81 and Au 82 to 90. These are the relaxed atoms nearest to the defect, and any others that moved far or hold much spin, with the moments that VASP found in their spheres.

| Atom | From the defect (Å) | Offset x, y, z (Å) | Moved (Å) | Moment (μB) |
|---|---|---|---|---|
| Au82 (the defect's) | 0.00 | 0.00 0.00 0.00 | 1.74 | 0.00 |
| H2 | 1.62 | 0.52 −1.50 −0.33 | 1.48 | 0.00 |
| H19 | 1.70 | −0.59 1.58 0.23 | 0.21 | 0.00 |
| H28 | 2.23 | 0.79 0.26 2.07 | 0.10 | 0.00 |
| Mg61 | 2.82 | −1.98 1.57 −1.25 | 0.21 | 0.00 |
| Mg63 | 2.87 | −0.64 1.60 2.29 | 0.17 | 0.00 |
| H22 | 2.95 | 2.29 1.85 0.27 | 0.30 | 0.00 |
| H34 | 3.05 | −2.10 0.28 2.19 | 0.14 | 0.00 |
| Au84 | 3.10 | −1.68 −1.27 −2.28 | 0.97 | 0.00 |
| H21 | 3.28 | −0.69 2.12 −2.40 | 0.35 | 0.00 |
| H20 | 3.34 | −2.78 −0.13 −1.84 | 0.38 | 0.00 |
| Mg64 | 3.50 | 2.31 1.59 2.10 | 0.07 | 0.00 |
| H5 | 3.65 | 3.51 −0.24 −0.97 | 0.12 | 0.00 |
| Rb76 | 3.71 | −3.26 −1.63 0.66 | 0.10 | 0.00 |
| H24 | 3.94 | 2.37 2.09 −2.35 | 0.32 | 0.00 |
| H17 | 4.37 | −1.61 −3.76 1.55 | 0.32 | 0.00 |
| Rb78 | 4.42 | 0.84 4.13 −1.31 | 1.19 | 0.00 |
| Rb81 | 4.85 | 0.97 −3.93 2.67 | 0.38 | 0.00 |
| H23 | 5.53 | 3.99 3.71 −0.95 | 0.44 | 0.00 |
| H14 | 5.54 | 3.63 −2.38 −3.44 | 0.39 | 0.00 |
| H53 | 5.81 | −1.43 −5.50 −1.21 | 0.52 | 0.00 |
| Rb77 | 6.15 | 0.65 5.53 2.61 | 0.45 | 0.00 |
| H44 | 6.29 | −1.94 5.79 1.51 | 0.31 | 0.00 |
| H41 | 6.53 | −5.15 −2.29 −3.29 | 0.31 | 0.00 |
| H35 | 7.32 | −1.14 6.90 −2.19 | 0.69 | 0.13 |
| Au88 | 7.96 | 7.69 −0.92 −1.81 | 0.18 | 0.23 |

VASP's levels round the last filled one were these, in eV.

```
 spin component 1
 k-point     1 :       0.2300   -0.2300   -0.2920
  band No.  band energies     occupation
    124      -1.5887      1.00000
    125      -1.4312      1.00000
    126      -1.4098      1.00000
    127      -1.3434      1.00000
    128      -0.9723      1.00000
    129      -0.5519      1.00000
    130       2.0299      0.00000
    131       2.1512      0.00000
    132       2.2792      0.00000
    133       2.3883      0.00000
    134       2.6900      0.00000
    135       2.8693      0.00000
 spin component 2
 k-point     1 :       0.2300   -0.2300   -0.2920
  band No.  band energies     occupation
    123      -1.7078      1.00000
    124      -1.5827      1.00000
    125      -1.4196      1.00000
    126      -1.3962      1.00000
    127      -1.3392      1.00000
    128      -0.5526      1.00000
    129       0.3039      0.00000
    130       2.0608      0.00000
    131       2.2042      0.00000
    132       2.3133      0.00000
    133       2.4028      0.00000
    134       2.7291      0.00000
```

The mean potential at the atoms differs from the perfect cell's so that −0.023 eV is added to each, and the perfect cell's highest filled level, −0.614 eV, is taken away. The shares are from VASP's projections on the atoms.

| Spin | Band | Level (eV) | Filling | Atoms spanned | Largest shares |
|---|---|---|---|---|---|
| up | 129 | 0.04 | 1.00 | 4 | Au82 44%, Au84 21%, H28 9% |
| up | 130 | 2.62 | 0.00 | 16.5 | Rb74 12%, Au86 10%, Au89 10% |
| down | 128 | 0.04 | 1.00 | 4 | Au82 44%, Au84 22%, H28 9% |
| down | 129 | 0.90 | 0.00 | 3.1 | Au88 53%, H35 18%, H48 3% |

The extra carrier sits on Au88, 8.0 Å away, so this state is a polaron at a distance from the defect, and a nearer ion might bind it more strongly.

E_defect − E_perfect = −845.2813 − (−801.5057) = −43.776 eV.

With the second sampling of k the same atoms gave this.

```
   1 F= -.84515627E+03 E0= -.84515627E+03  d E =-.593549E-12  mag=     1.0000
```

There the difference is −845.1563 − (−801.3666) = −43.790 eV. The error bar is √(0.014² + 0.001²), which is rounded to 0.02 eV.

Against the pure elements, with E_F = 0, E_f = −43.776 + (−4.028) − (−50.386) = 2.58 ± 0.02 eV. It becomes 2.58 + (−0.84) − (−0.26) = 2.01 eV when K-rich and 2.58 + (−0.78) − (−0.33) = 2.13 eV when K-poor. The first start shown for this charge has a formation energy lower by 0.072 eV, and that one counts.

##### Charge −1, from the atoms of charge 0

VASP printed this energy after each step of the relaxation, in eV, and then these last iterations.

```
   1 F= -.84478583E+03 E0= -.84478583E+03  d E =-.765618E-25
   1 F= -.84513211E+03 E0= -.84513211E+03  d E =-.845132E+03
   2 F= -.84518828E+03 E0= -.84518828E+03  d E =-.845188E+03
   3 F= -.84524593E+03 E0= -.84524593E+03  d E =-.845246E+03
   4 F= -.84528040E+03 E0= -.84528040E+03  d E =-.845280E+03
   5 F= -.84531965E+03 E0= -.84531965E+03  d E =-.845320E+03
   6 F= -.84533772E+03 E0= -.84533772E+03  d E =-.845338E+03
   7 F= -.84536225E+03 E0= -.84536225E+03  d E =-.845362E+03
   8 F= -.84537801E+03 E0= -.84537801E+03  d E =-.845378E+03
   9 F= -.84539576E+03 E0= -.84539576E+03  d E =-.845396E+03
  10 F= -.84540704E+03 E0= -.84540704E+03  d E =-.845407E+03
  11 F= -.84541664E+03 E0= -.84541664E+03  d E =-.845417E+03
  12 F= -.84542753E+03 E0= -.84542753E+03  d E =-.845428E+03
  13 F= -.84543706E+03 E0= -.84543706E+03  d E =-.845437E+03
  14 F= -.84544608E+03 E0= -.84544608E+03  d E =-.845446E+03
  15 F= -.84545117E+03 E0= -.84545117E+03  d E =-.845451E+03
  16 F= -.84545474E+03 E0= -.84545474E+03  d E =-.845455E+03
  17 F= -.84545705E+03 E0= -.84545705E+03  d E =-.845457E+03
  18 F= -.84546027E+03 E0= -.84546027E+03  d E =-.845460E+03
  19 F= -.84546344E+03 E0= -.84546344E+03  d E =-.845463E+03
  20 F= -.84546512E+03 E0= -.84546512E+03  d E =-.845465E+03
  21 F= -.84546846E+03 E0= -.84546846E+03  d E =-.845468E+03
  22 F= -.84546985E+03 E0= -.84546985E+03  d E =-.845470E+03
  23 F= -.84547216E+03 E0= -.84547216E+03  d E =-.845472E+03
  24 F= -.84547345E+03 E0= -.84547345E+03  d E =-.845473E+03
   1 F= -.84547433E+03 E0= -.84547433E+03  d E =-.147451E-14

       N       E                     dE             d eps       ncg     rms          rms(c)
DAV:   1    -0.845625389755E+03   -0.84563E+03   -0.89713E+00   312   0.673E+00    0.175E+00
DAV:   2    -0.845478103452E+03    0.14729E+00   -0.58762E-01   296   0.164E+00    0.903E-01
DAV:   3    -0.845474409861E+03    0.36936E-02   -0.97018E-02   312   0.873E-01    0.499E-01
DAV:   4    -0.845474732443E+03   -0.32258E-03   -0.13210E-02   320   0.381E-01    0.202E-01
DAV:   5    -0.845474409789E+03    0.32265E-03   -0.15227E-03   320   0.131E-01    0.682E-02
DAV:   6    -0.845474326909E+03    0.82880E-04   -0.27509E-04   192   0.751E-02
   1 F= -.84547433E+03 E0= -.84547433E+03  d E =-.147451E-14

  free  energy   TOTEN  =      -845.47432691 eV
  energy  without entropy=     -845.47432691  energy(sigma->0) =     -845.47432691
```

At this charge every ion could keep its nominal one. It started from an earlier relaxed structure of charge 0, whose atoms had ended in other places. In 26 steps F fell by 0.69 eV, E0 ended at −845.4743 eV, and the largest force ended at 0.038 eV/Å. Its electrons are even in number, and this run had no unpaired spins. The relaxation and the second sampling of k took 11 min of wall time on 16 CPU cores.

Its atoms are H 1 to 54, Mg 55 to 71, K 72 to 73, Rb 74 to 81 and Au 82 to 90. These are the relaxed atoms nearest to the defect, and any others that moved far.

| Atom | From the defect (Å) | Offset x, y, z (Å) | Moved (Å) |
|---|---|---|---|
| Au82 (the defect's) | 0.00 | 0.00 0.00 0.00 | 1.62 |
| H2 | 1.62 | 0.62 −1.44 −0.42 | 1.25 |
| H19 | 1.70 | −0.70 1.52 0.32 | 0.28 |
| H28 | 2.28 | 0.68 0.23 2.17 | 0.06 |
| H22 | 2.79 | 2.13 1.76 0.35 | 0.19 |
| Mg61 | 2.85 | −2.05 1.63 −1.15 | 0.21 |
| Mg63 | 2.93 | −0.73 1.58 2.36 | 0.11 |
| Au84 | 3.08 | −1.77 −1.27 −2.19 | 0.97 |
| H34 | 3.17 | −2.19 0.27 2.27 | 0.09 |
| H21 | 3.32 | −0.78 2.27 −2.29 | 0.31 |
| H20 | 3.33 | −2.82 −0.07 −1.77 | 0.34 |
| Mg64 | 3.47 | 2.19 1.58 2.18 | 0.08 |
| H5 | 3.64 | 3.53 −0.18 −0.91 | 0.21 |
| Rb76 | 3.80 | −3.36 −1.62 0.75 | 0.08 |
| H24 | 3.85 | 2.21 2.20 −2.25 | 0.40 |
| H8 | 3.93 | −1.01 −2.61 −2.76 | 0.32 |
| H17 | 4.41 | −1.70 −3.70 1.68 | 0.30 |
| Rb81 | 4.89 | 0.85 −3.91 2.81 | 0.37 |
| Rb78 | 4.95 | 0.63 4.69 −1.46 | 0.58 |

VASP's levels round the last filled one were these, in eV.

```
 k-point     1 :       0.2300   -0.2300   -0.2920
  band No.  band energies     occupation
    124      -1.6316      2.00000
    125      -1.4078      2.00000
    126      -1.3962      2.00000
    127      -1.3231      2.00000
    128      -0.6717      2.00000
    129      -0.5883      2.00000
    130       2.0178      0.00000
    131       2.2166      0.00000
    132       2.3069      0.00000
    133       2.4203      0.00000
    134       2.7283      0.00000
    135       2.8884      0.00000
```

The mean potential at the atoms differs from the perfect cell's so that −0.041 eV is added to each, and the perfect cell's highest filled level, −0.614 eV, is taken away. The shares are from VASP's projections on the atoms.

| Band | Level (eV) | Filling | Atoms spanned | Largest shares |
|---|---|---|---|---|
| 129 | −0.01 | 1.00 | 3.7 | Au88 47%, H35 20%, K72 4% |
| 130 | 2.59 | 0.00 | 12.9 | Au86 15%, Au89 15%, Rb74 12% |

VASP's potentials at the atoms were these, in eV.

```
       1 -36.6895       2 -37.6587       3 -36.5741       4 -36.6747       5 -38.0712
       6 -36.7205       7 -36.8391       8 -37.9374       9 -36.7711      10 -36.4951
      11 -38.0400      12 -36.9056      13 -36.4531      14 -38.0679      15 -36.6548
      16 -36.3000      17 -37.9273      18 -36.8633      19 -38.4962      20 -38.3175
      21 -36.3803      22 -36.2642      23 -38.1648      24 -36.2439      25 -37.1438
      26 -38.2089      27 -36.9267      28 -37.0206      29 -38.1484      30 -36.5696
      31 -36.9320      32 -38.2266      33 -36.3589      34 -37.0382      35 -36.7525
      36 -36.4346      37 -36.3491      38 -37.8478      39 -36.7127      40 -36.6308
      41 -37.9883      42 -36.8690      43 -36.4439      44 -37.9352      45 -37.0342
      46 -37.1373      47 -38.0877      48 -37.0670      49 -37.3381      50 -38.4648
      51 -37.3940      52 -37.0146      53 -38.1843      54 -37.2333      55 -43.8108
      56 -43.9529      57 -43.7269      58 -43.7793      59 -43.5451      60 -43.5742
      61 -44.3675      62 -44.0604      63 -44.0096      64 -43.6172      65 -43.9891
      66 -43.7853      67 -43.8731      68 -43.9769      69 -44.4219      70 -44.6166
      71 -44.6615      72 -17.0315      73 -16.8086      74 -17.9319      75 -17.4586
      76 -17.2377      77 -17.5628      78 -17.6545      79 -17.2363      80 -17.3405
      81 -17.4404      82 -78.0995      83 -78.3305      84 -78.2973      85 -78.2927
      86 -78.4709      87 -78.2218      88 -78.6744      89 -78.3346      90 -78.2597
```

The point-charge model gives +0.227 eV for the images. Beyond 4.80 Å the 54 far atoms' potentials differ from the model's by −0.125 V, with a scatter of 0.103 V. So E_corr = 0.227 − (−1)(−0.125) = +0.101 eV.

E_defect − E_perfect = −845.4743 − (−801.5057) = −43.969 eV.

With the second sampling of k the same atoms gave this.

```
   1 F= -.84533605E+03 E0= -.84533605E+03  d E =-.599531E-15
```

There the difference is −845.3361 − (−801.3666) = −43.969 eV. The error bar is √(0.001² + 0.103² + 0.001²), which is rounded to 0.10 eV.

Against the pure elements, with E_F = 0, E_f = −43.969 + (0.101) + (−4.028) − (−50.386) + (−1)(−0.929) = 3.42 ± 0.10 eV. It becomes 3.42 + (−0.84) − (−0.26) = 2.84 eV when K-rich and 3.42 + (−0.78) − (−0.33) = 2.97 eV when K-poor.

Another start ended at nearly the same energy, in 25 min of wall time on 16 CPU cores.

```
1 F= -.84546882E+03 E0= -.84546882E+03  d E =-.483490E-15
```

##### Its transition levels

Its lowest states cross where E_F = (2.51 − (1.61))/1 = 0.90 eV, from +1 to 0 and E_F = (3.42 − (2.51))/1 = 0.91 eV, from 0 to −1.

#### The Au-on-H antisite, on site H2

##### Charge +1

VASP printed this energy after each step of the relaxation, in eV, and then these last iterations.

```
   1 F= -.82842309E+03 E0= -.82842211E+03  d E =-.194857E-02  mag=     0.9986
   1 F= -.84038683E+03 E0= -.84038560E+03  d E =-.840387E+03  mag=     0.9910
   2 F= -.84430361E+03 E0= -.84430361E+03  d E =-.844304E+03  mag=     0.9875
   3 F= -.84607562E+03 E0= -.84607562E+03  d E =-.846076E+03  mag=     1.0036
   4 F= -.84646883E+03 E0= -.84646883E+03  d E =-.846469E+03  mag=     1.1706
   5 F= -.84687508E+03 E0= -.84687508E+03  d E =-.846875E+03  mag=     1.0042
   6 F= -.84720185E+03 E0= -.84720185E+03  d E =-.847202E+03  mag=     0.9977
   7 F= -.84724333E+03 E0= -.84724333E+03  d E =-.847243E+03  mag=     1.0006
   8 F= -.84732110E+03 E0= -.84732110E+03  d E =-.847321E+03  mag=     1.0000
   9 F= -.84733240E+03 E0= -.84733240E+03  d E =-.847332E+03  mag=     0.9987
  10 F= -.84736435E+03 E0= -.84736435E+03  d E =-.847364E+03  mag=     0.9986
  11 F= -.84736494E+03 E0= -.84736494E+03  d E =-.847365E+03  mag=     0.9988
  12 F= -.84738789E+03 E0= -.84738789E+03  d E =-.847388E+03  mag=     0.9992
  13 F= -.84738988E+03 E0= -.84738988E+03  d E =-.847390E+03  mag=     1.0006
  14 F= -.84740601E+03 E0= -.84740601E+03  d E =-.847406E+03  mag=     0.9999
  15 F= -.84740462E+03 E0= -.84740462E+03  d E =-.847405E+03  mag=     1.0001
  16 F= -.84741677E+03 E0= -.84741677E+03  d E =-.847417E+03  mag=     1.0001
  17 F= -.84742316E+03 E0= -.84742316E+03  d E =-.847423E+03  mag=     0.9997
  18 F= -.84743604E+03 E0= -.84743604E+03  d E =-.847436E+03  mag=     0.9998
  19 F= -.84744724E+03 E0= -.84744724E+03  d E =-.847447E+03  mag=     0.9994
  20 F= -.84746680E+03 E0= -.84746680E+03  d E =-.847467E+03  mag=     1.0002
  21 F= -.84750231E+03 E0= -.84750231E+03  d E =-.847502E+03  mag=     1.0005
  22 F= -.84752984E+03 E0= -.84752984E+03  d E =-.847530E+03  mag=     1.0000
  23 F= -.84749468E+03 E0= -.84749468E+03  d E =-.847495E+03  mag=     1.0001
  24 F= -.84761771E+03 E0= -.84761771E+03  d E =-.847618E+03  mag=     0.9992
  25 F= -.84767416E+03 E0= -.84767416E+03  d E =-.847674E+03  mag=     1.0002
  26 F= -.84770025E+03 E0= -.84770025E+03  d E =-.847700E+03  mag=     1.0000
  27 F= -.84772483E+03 E0= -.84772483E+03  d E =-.847725E+03  mag=     1.0000
  28 F= -.84772570E+03 E0= -.84772570E+03  d E =-.847726E+03  mag=     0.9990
  29 F= -.84774554E+03 E0= -.84774554E+03  d E =-.847746E+03  mag=     1.0003
  30 F= -.84774398E+03 E0= -.84774398E+03  d E =-.847744E+03  mag=     0.9994
  31 F= -.84775557E+03 E0= -.84775557E+03  d E =-.847756E+03  mag=     1.0000
  32 F= -.84775555E+03 E0= -.84775555E+03  d E =-.847756E+03  mag=     1.0002
  33 F= -.84776496E+03 E0= -.84776496E+03  d E =-.847765E+03  mag=     0.9997
  34 F= -.84777200E+03 E0= -.84777200E+03  d E =-.847772E+03  mag=     0.9998
  35 F= -.84778718E+03 E0= -.84778718E+03  d E =-.847787E+03  mag=     1.0000
  36 F= -.84781516E+03 E0= -.84781516E+03  d E =-.847815E+03  mag=     1.0000
  37 F= -.84783586E+03 E0= -.84783586E+03  d E =-.847836E+03  mag=     1.0003
  38 F= -.84787263E+03 E0= -.84787263E+03  d E =-.847873E+03  mag=     0.9999
  39 F= -.84788592E+03 E0= -.84788592E+03  d E =-.847886E+03  mag=     1.0002
  40 F= -.84791175E+03 E0= -.84791175E+03  d E =-.847912E+03  mag=     0.9999
  41 F= -.84792773E+03 E0= -.84792773E+03  d E =-.847928E+03  mag=     1.0002
  42 F= -.84793565E+03 E0= -.84793565E+03  d E =-.847936E+03  mag=     1.0001
  43 F= -.84794462E+03 E0= -.84794462E+03  d E =-.847945E+03  mag=     0.9999
  44 F= -.84795248E+03 E0= -.84795248E+03  d E =-.847952E+03  mag=     1.0000
  45 F= -.84795885E+03 E0= -.84795885E+03  d E =-.847959E+03  mag=     1.0001
  46 F= -.84796217E+03 E0= -.84796217E+03  d E =-.847962E+03  mag=     1.0000
  47 F= -.84796813E+03 E0= -.84796813E+03  d E =-.847968E+03  mag=     1.0001
  48 F= -.84797107E+03 E0= -.84797107E+03  d E =-.847971E+03  mag=     1.0000
  49 F= -.84797894E+03 E0= -.84797894E+03  d E =-.847979E+03  mag=     0.9999
  50 F= -.84798154E+03 E0= -.84798154E+03  d E =-.847982E+03  mag=     1.0000
  51 F= -.84798588E+03 E0= -.84798588E+03  d E =-.847986E+03  mag=     1.0001
  52 F= -.84798875E+03 E0= -.84798875E+03  d E =-.847989E+03  mag=     1.0001
  53 F= -.84799138E+03 E0= -.84799138E+03  d E =-.847991E+03  mag=     1.0000
  54 F= -.84799336E+03 E0= -.84799336E+03  d E =-.847993E+03  mag=     1.0000
  55 F= -.84799495E+03 E0= -.84799495E+03  d E =-.847995E+03  mag=     0.9999
   1 F= -.84799693E+03 E0= -.84799693E+03  d E =-.874353E-16  mag=     1.0000

       N       E                     dE             d eps       ncg     rms          rms(c)
DAV:   1    -0.848033088032E+03   -0.84803E+03   -0.34817E+00   608   0.441E+00    0.102E+00
DAV:   2    -0.847998363638E+03    0.34724E-01   -0.15160E-01   592   0.914E-01    0.569E-01
DAV:   3    -0.847996616042E+03    0.17476E-02   -0.30576E-02   608   0.507E-01    0.282E-01
DAV:   4    -0.847996968384E+03   -0.35234E-03   -0.42513E-03   624   0.213E-01    0.118E-01
DAV:   5    -0.847996932358E+03    0.36027E-04   -0.33156E-04   368   0.705E-02
   1 F= -.84799693E+03 E0= -.84799693E+03  d E =-.874353E-16  mag=     1.0000

  free  energy   TOTEN  =      -847.99693236 eV
  energy  without entropy=     -847.99693236  energy(sigma->0) =     -847.99693236
```

It started from the perfect crystal's positions, slightly shaken. In 57 steps F fell by 19.57 eV, E0 ended at −847.9969 eV, and the largest force ended at 0.051 eV/Å. The cell's moment is 1.00 μB. The relaxation and the second sampling of k took 40 min of wall time on 16 CPU cores.

Its atoms are H 1 to 53, Mg 54 to 71, K 72 to 73, Rb 74 to 81 and Au 82 to 90. These are the relaxed atoms nearest to the defect, and any others that moved far or hold much spin, with the moments that VASP found in their spheres.

| Atom | From the defect (Å) | Offset x, y, z (Å) | Moved (Å) | Moment (μB) |
|---|---|---|---|---|
| Au82 (the defect's) | 0.00 | 0.00 0.00 0.00 | 0.72 | 0.12 |
| Mg61 | 2.60 | −0.36 2.56 0.23 | 0.23 | 0.01 |
| Au83 | 2.71 | 2.59 0.21 −0.77 | 0.47 | 0.12 |
| Au84 | 2.80 | −2.63 0.12 −0.93 | 0.66 | 0.07 |
| H4 | 2.96 | 2.64 1.22 0.52 | 0.41 | 0.01 |
| H19 | 3.24 | −3.00 1.20 0.27 | 1.07 | 0.00 |
| H13 | 3.27 | 2.45 −0.92 −1.95 | 0.45 | 0.00 |
| H7 | 3.32 | −2.38 −1.03 −2.07 | 0.49 | 0.00 |
| Rb74 | 3.32 | −0.06 −3.27 −0.57 | 0.38 | 0.00 |
| Rb75 | 3.42 | 0.02 −0.38 −3.40 | 0.17 | 0.00 |
| H23 | 3.49 | 1.04 3.19 −0.95 | 0.14 | 0.00 |
| H21 | 3.51 | 1.04 3.00 1.48 | 0.20 | 0.00 |
| H27 | 3.58 | −0.34 1.42 3.27 | 0.06 | 0.00 |
| H18 | 3.78 | −1.74 3.02 1.46 | 0.05 | 0.00 |
| Rb81 | 4.63 | −0.08 −2.69 3.77 | 0.45 | 0.00 |
| H46 | 4.64 | 4.52 0.38 −0.96 | 0.92 | 0.01 |
| H25 | 6.00 | −3.20 5.08 0.02 | 0.32 | 0.00 |
| Au88 | 6.32 | 6.25 0.33 −0.84 | 0.42 | 0.07 |
| Au87 | 6.39 | −6.30 0.11 −1.04 | 0.32 | 0.01 |
| H40 | 6.75 | −6.29 −0.99 −2.25 | 0.47 | 0.00 |
| H28 | 7.91 | 7.88 0.52 −0.35 | 0.48 | 0.01 |

These pairs are much closer than any of their kind in the perfect crystal: Au–Au at 2.71 Å and Au–Au at 2.80 Å.

VASP's levels round the last filled one were these, in eV.

```
 spin component 1
 k-point     1 :       0.2300   -0.2300   -0.2920
  band No.  band energies     occupation
    124      -1.6102      1.00000
    125      -1.5125      1.00000
    126      -1.3777      1.00000
    127      -1.3273      1.00000
    128      -0.6274      1.00000
    129       0.1185      1.00000
    130       1.8579      0.00000
    131       2.1757      0.00000
    132       2.3240      0.00000
    133       2.3678      0.00000
    134       2.6105      0.00000
    135       2.8303      0.00000
 spin component 2
 k-point     1 :       0.2300   -0.2300   -0.2920
  band No.  band energies     occupation
    123      -1.6991      1.00000
    124      -1.5727      1.00000
    125      -1.4828      1.00000
    126      -1.3658      1.00000
    127      -1.2939      1.00000
    128      -0.2978      1.00000
    129       0.5691      0.00000
    130       1.8965      0.00000
    131       2.2134      0.00000
    132       2.3473      0.00000
    133       2.4149      0.00000
    134       2.6504      0.00000
```

The mean potential at the atoms differs from the perfect cell's so that −0.117 eV is added to each, and the perfect cell's highest filled level, −0.614 eV, is taken away. The shares are from VASP's projections on the atoms.

| Spin | Band | Level (eV) | Filling | Atoms spanned | Largest shares |
|---|---|---|---|---|---|
| up | 129 | 0.62 | 1.00 | 6.5 | Au82 25%, Au83 22%, Au84 16% |
| up | 130 | 2.36 | 0.00 | 13.9 | Au82 15%, Rb74 15%, Au86 7% |
| down | 128 | 0.20 | 1.00 | 5.7 | Au88 36%, Au82 13%, H34 12% |
| down | 129 | 1.07 | 0.00 | 7.2 | Au82 22%, Au83 21%, Au88 16% |
| down | 130 | 2.39 | 0.00 | 14.4 | Rb74 15%, Au82 14%, Au86 8% |

VASP's potentials at the atoms were these, in eV.

```
       1 -36.4912       2 -36.3331       3 -36.5993       4 -38.4130       5 -36.2877
       6 -36.7633       7 -37.8164       8 -36.2740       9 -36.3357      10 -37.8278
      11 -36.6579      12 -36.3719      13 -37.9593      14 -36.6188      15 -36.2046
      16 -37.7626      17 -36.7096      18 -37.1451      19 -38.1685      20 -37.1556
      21 -37.1446      22 -38.3641      23 -37.1821      24 -37.1216      25 -38.3647
      26 -37.0433      27 -36.4703      28 -38.2879      29 -36.3482      30 -36.6513
      31 -38.1495      32 -36.2591      33 -36.7007      34 -37.2223      35 -36.1864
      36 -36.2112      37 -37.8521      38 -36.6273      39 -36.4442      40 -37.8108
      41 -36.7542      42 -36.2067      43 -37.8936      44 -36.7023      45 -37.1527
      46 -38.4467      47 -37.1317      48 -37.1633      49 -38.3152      50 -37.1549
      51 -37.0994      52 -38.2378      53 -37.0640      54 -43.6824      55 -43.7028
      56 -43.6108      57 -43.6451      58 -43.6494      59 -43.6962      60 -44.3534
      61 -44.5442      62 -44.3548      63 -43.6741      64 -43.6610      65 -43.6531
      66 -43.6131      67 -43.6713      68 -43.7146      69 -44.3876      70 -44.6828
      71 -44.4065      72 -16.7113      73 -16.6475      74 -17.7664      75 -17.0848
      76 -16.9581      77 -17.1674      78 -17.8601      79 -17.0869      80 -17.1170
      81 -17.1194      82 -77.7474      83 -78.8461      84 -78.3051      85 -78.2266
      86 -78.2780      87 -78.1503      88 -78.6293      89 -78.3378      90 -78.3411
```

The point-charge model gives +0.227 eV for the images. Beyond 4.80 Å the 61 far atoms' potentials differ from the model's by −0.068 V, with a scatter of 0.150 V. So E_corr = 0.227 − (+1)(−0.068) = +0.295 eV.

E_defect − E_perfect = −847.9969 − (−801.5057) = −46.491 eV.

With the second sampling of k the same atoms gave this.

```
   1 F= -.84787221E+03 E0= -.84787221E+03  d E =-.466675E-14  mag=     1.0001
```

There the difference is −847.8722 − (−801.3666) = −46.506 eV. The error bar is √(0.014² + 0.150² + 0.002²), which is rounded to 0.15 eV.

Against the pure elements, with E_F = 0, E_f = −46.491 + (0.295) − (−50.386) + (−3.399) + (+1)(−0.929) = −0.14 ± 0.15 eV. It becomes −0.14 − (−0.26) + (0.07) = 0.19 eV when K-rich and −0.14 − (−0.33) + (0.07) = 0.25 eV when K-poor.

##### Charge 0

VASP printed this energy after each step of the relaxation, in eV, and then these last iterations.

```
   1 F= -.84734309E+03 E0= -.84734309E+03  d E =-.152751E-16
   1 F= -.84786268E+03 E0= -.84786268E+03  d E =-.847863E+03
   2 F= -.84786753E+03 E0= -.84786753E+03  d E =-.847868E+03
   3 F= -.84799101E+03 E0= -.84799101E+03  d E =-.847991E+03
   4 F= -.84798480E+03 E0= -.84798480E+03  d E =-.847985E+03
   5 F= -.84802736E+03 E0= -.84802736E+03  d E =-.848027E+03
   6 F= -.84802445E+03 E0= -.84802445E+03  d E =-.848024E+03
   7 F= -.84804717E+03 E0= -.84804717E+03  d E =-.848047E+03
   8 F= -.84804946E+03 E0= -.84804946E+03  d E =-.848049E+03
   9 F= -.84806334E+03 E0= -.84806334E+03  d E =-.848063E+03
  10 F= -.84806631E+03 E0= -.84806631E+03  d E =-.848066E+03
  11 F= -.84807463E+03 E0= -.84807463E+03  d E =-.848075E+03
  12 F= -.84807488E+03 E0= -.84807488E+03  d E =-.848075E+03
  13 F= -.84807944E+03 E0= -.84807944E+03  d E =-.848079E+03
  14 F= -.84807920E+03 E0= -.84807920E+03  d E =-.848079E+03
  15 F= -.84808128E+03 E0= -.84808128E+03  d E =-.848081E+03
   1 F= -.84808115E+03 E0= -.84808115E+03  d E =-.902430E-16

       N       E                     dE             d eps       ncg     rms          rms(c)
DAV:   1    -0.848128954288E+03   -0.84813E+03   -0.30009E+00   304   0.414E+00    0.103E+00
DAV:   2    -0.848085578062E+03    0.43376E-01   -0.19130E-01   296   0.106E+00    0.552E-01
DAV:   3    -0.848081432251E+03    0.41458E-02   -0.38805E-02   312   0.677E-01    0.309E-01
DAV:   4    -0.848081386845E+03    0.45406E-04   -0.74560E-03   312   0.279E-01    0.142E-01
DAV:   5    -0.848081200658E+03    0.18619E-03   -0.10136E-03   264   0.113E-01    0.561E-02
DAV:   6    -0.848081148443E+03    0.52215E-04   -0.26652E-04   200   0.726E-02
   1 F= -.84808115E+03 E0= -.84808115E+03  d E =-.902430E-16

  free  energy   TOTEN  =      -848.08114844 eV
  energy  without entropy=     -848.08114844  energy(sigma->0) =     -848.08114844
```

It started from PET-MAD's structure, slightly shaken. In 17 steps F fell by 0.74 eV, E0 ended at −848.0811 eV, and the largest force ended at 0.058 eV/Å. Its electrons are even in number, and this run had no unpaired spins. The relaxation and the second sampling of k took 16 min of wall time on 16 CPU cores.

Its atoms are H 1 to 53, Mg 54 to 71, K 72 to 73, Rb 74 to 81 and Au 82 to 90. These are the relaxed atoms nearest to the defect, and any others that moved far.

| Atom | From the defect (Å) | Offset x, y, z (Å) | Moved (Å) |
|---|---|---|---|
| Au82 (the defect's) | 0.00 | 0.00 0.00 0.00 | 1.02 |
| Mg61 | 2.59 | 0.39 2.56 −0.11 | 0.12 |
| Au84 | 2.86 | −2.39 0.55 −1.48 | 1.14 |
| Au83 | 2.93 | 2.77 0.04 −0.95 | 0.33 |
| H19 | 3.11 | −2.72 1.50 −0.17 | 0.77 |
| Rb74 | 3.35 | 0.70 −3.17 −0.80 | 0.52 |
| H4 | 3.35 | 3.09 1.30 0.07 | 0.06 |
| H27 | 3.44 | 0.38 1.68 2.98 | 0.07 |
| H18 | 3.48 | −1.01 3.14 1.11 | 0.15 |
| H7 | 3.50 | −2.15 −0.49 −2.72 | 1.07 |
| H13 | 3.54 | 2.67 −1.24 −1.97 | 0.46 |
| Rb75 | 3.59 | 0.53 −0.17 −3.55 | 0.22 |
| H21 | 3.77 | 1.75 3.15 1.12 | 0.09 |
| H20 | 3.79 | −0.94 3.43 −1.31 | 0.33 |
| H16 | 3.84 | −2.14 −2.20 2.31 | 0.39 |
| Rb81 | 4.01 | 0.51 −2.31 3.25 | 0.69 |
| Au87 | 5.76 | −5.56 0.39 −1.46 | 0.40 |
| H25 | 5.84 | −2.36 5.34 −0.17 | 0.37 |
| H40 | 6.25 | −5.61 −0.73 −2.64 | 0.49 |

VASP's levels round the last filled one were these, in eV.

```
 k-point     1 :       0.2300   -0.2300   -0.2920
  band No.  band energies     occupation
    124      -1.6080      2.00000
    125      -1.4137      2.00000
    126      -1.3859      2.00000
    127      -1.2423      2.00000
    128      -0.5273      2.00000
    129      -0.1329      2.00000
    130       1.8989      0.00000
    131       2.1882      0.00000
    132       2.3774      0.00000
    133       2.4706      0.00000
    134       2.6891      0.00000
    135       2.8686      0.00000
```

The mean potential at the atoms differs from the perfect cell's so that −0.116 eV is added to each, and the perfect cell's highest filled level, −0.614 eV, is taken away. The shares are from VASP's projections on the atoms.

| Band | Level (eV) | Filling | Atoms spanned | Largest shares |
|---|---|---|---|---|
| 129 | 0.36 | 1.00 | 4.7 | Au82 33%, Au84 26%, Au83 16% |
| 130 | 2.40 | 0.00 | 14.4 | Au82 15%, Rb74 13%, Au85 7% |

E_defect − E_perfect = −848.0811 − (−801.5057) = −46.575 eV.

With the second sampling of k the same atoms gave this.

```
   1 F= -.84796833E+03 E0= -.84796833E+03  d E =-.333943E-15
```

There the difference is −847.9683 − (−801.3666) = −46.602 eV. The error bar is √(0.026² + 0.001²), which is rounded to 0.03 eV.

Against the pure elements, with E_F = 0, E_f = −46.575 − (−50.386) + (−3.399) = 0.41 ± 0.03 eV. It becomes 0.41 − (−0.26) + (0.07) = 0.74 eV when K-rich and 0.41 − (−0.33) + (0.07) = 0.80 eV when K-poor.

##### Its transition levels

Its lowest states cross where E_F = (0.41 − (−0.14))/1 = 0.55 eV, from +1 to 0. This leaves out charge +2, for which no run reached a usable energy, and which could add a level or replace one.

#### The H vacancy, on site H8

##### Charge +1

VASP printed this energy after each step of the relaxation, in eV, and then these last iterations.

```
   1 F= -.79812717E+03 E0= -.79812717E+03  d E =-.265597E-23
   1 F= -.79846651E+03 E0= -.79846651E+03  d E =-.798467E+03
   2 F= -.79851082E+03 E0= -.79851082E+03  d E =-.798511E+03
   3 F= -.79864198E+03 E0= -.79864198E+03  d E =-.798642E+03
   4 F= -.79866233E+03 E0= -.79866233E+03  d E =-.798662E+03
   5 F= -.79872085E+03 E0= -.79872085E+03  d E =-.798721E+03
   6 F= -.79872602E+03 E0= -.79872602E+03  d E =-.798726E+03
   7 F= -.79875914E+03 E0= -.79875914E+03  d E =-.798759E+03
   8 F= -.79877319E+03 E0= -.79877319E+03  d E =-.798773E+03
   9 F= -.79879540E+03 E0= -.79879540E+03  d E =-.798795E+03
  10 F= -.79880803E+03 E0= -.79880803E+03  d E =-.798808E+03
  11 F= -.79881781E+03 E0= -.79881781E+03  d E =-.798818E+03
  12 F= -.79881611E+03 E0= -.79881611E+03  d E =-.798816E+03
  13 F= -.79882493E+03 E0= -.79882493E+03  d E =-.798825E+03
  14 F= -.79882384E+03 E0= -.79882384E+03  d E =-.798824E+03
  15 F= -.79882943E+03 E0= -.79882943E+03  d E =-.798829E+03
  16 F= -.79882835E+03 E0= -.79882835E+03  d E =-.798828E+03
  17 F= -.79883220E+03 E0= -.79883220E+03  d E =-.798832E+03
  18 F= -.79883212E+03 E0= -.79883212E+03  d E =-.798832E+03
  19 F= -.79883428E+03 E0= -.79883428E+03  d E =-.798834E+03
   1 F= -.79883456E+03 E0= -.79883456E+03  d E =-.136930E-17

       N       E                     dE             d eps       ncg     rms          rms(c)
DAV:   1    -0.798933663394E+03   -0.79893E+03   -0.57254E+00   280   0.554E+00    0.142E+00
DAV:   2    -0.798840421991E+03    0.93241E-01   -0.33357E-01   280   0.129E+00    0.730E-01
DAV:   3    -0.798834582471E+03    0.58395E-02   -0.66933E-02   288   0.721E-01    0.371E-01
DAV:   4    -0.798834715100E+03   -0.13263E-03   -0.10871E-02   304   0.352E-01    0.160E-01
DAV:   5    -0.798834559433E+03    0.15567E-03   -0.10302E-03   280   0.112E-01
   1 F= -.79883456E+03 E0= -.79883456E+03  d E =-.136930E-17

  free  energy   TOTEN  =      -798.83455943 eV
  energy  without entropy=     -798.83455943  energy(sigma->0) =     -798.83455943
```

At this charge every ion could keep its nominal one. It started from the perfect crystal's positions, slightly shaken. In 21 steps F fell by 0.71 eV, E0 ended at −798.8346 eV, and the largest force ended at 0.084 eV/Å. Its electrons are even in number, and this run had no unpaired spins. The relaxation and the second sampling of k took 14 min of wall time on 16 CPU cores.

Its atoms are H 1 to 53, Mg 54 to 71, K 72 to 73, Rb 74 to 81 and Au 82 to 89. These are the relaxed atoms nearest to the defect, and any others that moved far.

| Atom | From the defect (Å) | Offset x, y, z (Å) | Moved (Å) |
|---|---|---|---|
| Au83 | 1.76 | 0.14 1.42 1.04 | 0.18 |
| H19 | 2.05 | −1.45 1.27 0.70 | 0.93 |
| K73 | 2.62 | −2.11 −1.55 0.12 | 0.15 |
| H2 | 2.69 | 1.79 1.49 1.35 | 0.24 |
| Rb75 | 2.88 | 2.15 0.76 −1.75 | 0.09 |
| Rb74 | 3.27 | 2.30 −2.02 1.16 | 0.28 |
| H6 | 3.42 | 0.90 −1.47 −2.96 | 0.06 |
| H11 | 3.61 | −0.59 −3.33 −1.26 | 0.06 |
| H29 | 3.71 | −2.02 −1.47 −2.74 | 0.07 |
| H52 | 3.72 | −0.68 −3.25 1.66 | 0.17 |
| Rb81 | 3.76 | −2.31 1.28 −2.68 | 0.46 |
| Au84 | 3.82 | −0.60 −2.29 3.00 | 0.22 |
| H36 | 3.90 | −0.92 3.42 −1.63 | 0.10 |
| H10 | 4.09 | 0.35 1.43 −3.81 | 0.08 |
| H40 | 4.21 | −4.16 0.10 −0.63 | 0.34 |
| Rb76 | 4.26 | −2.40 0.72 3.44 | 0.30 |
| H20 | 4.38 | 0.60 4.30 0.57 | 0.35 |
| H16 | 4.39 | −0.44 −1.20 4.20 | 0.32 |
| H18 | 4.86 | 0.53 3.81 2.97 | 0.36 |
| H25 | 6.48 | −0.77 6.20 1.72 | 0.37 |

VASP's levels round the last filled one were these, in eV.

```
 k-point     1 :       0.2300   -0.2300   -0.2920
  band No.  band energies     occupation
    118      -1.8383      2.00000
    119      -1.7556      2.00000
    120      -1.5325      2.00000
    121      -1.4558      2.00000
    122      -1.4252      2.00000
    123      -0.5288      2.00000
    124       1.7771      0.00000
    125       2.1379      0.00000
    126       2.2065      0.00000
    127       2.3189      0.00000
    128       2.3911      0.00000
    129       2.6863      0.00000
```

The mean potential at the atoms differs from the perfect cell's so that −0.014 eV is added to each, and the perfect cell's highest filled level, −0.614 eV, is taken away. The shares are from VASP's projections on the atoms.

| Band | Level (eV) | Filling | Atoms spanned | Largest shares |
|---|---|---|---|---|
| 123 | 0.07 | 1.00 | 3.6 | Au87 48%, H34 20%, K72 4% |
| 124 | 2.38 | 0.00 | 12 | Au83 20%, Rb74 13%, K73 7% |

VASP's potentials at the atoms were these, in eV.

```
       1 -36.6500       2 -38.5710       3 -36.4923       4 -36.7524       5 -38.2440
       6 -36.5732       7 -36.8626       8 -36.5414       9 -36.3342      10 -37.9819
      11 -36.7425      12 -36.5380      13 -38.0532      14 -36.7366      15 -36.2652
      16 -37.8608      17 -36.7736      18 -37.4821      19 -38.3015      20 -37.3869
      21 -37.3039      22 -38.3451      23 -37.3120      24 -37.3824      25 -38.5903
      26 -37.0405      27 -36.6626      28 -38.1218      29 -36.4900      30 -36.8345
      31 -38.3267      32 -36.4526      33 -36.8651      34 -36.6678      35 -36.3268
      36 -36.3390      37 -37.8887      38 -36.7998      39 -36.5056      40 -37.9807
      41 -36.8144      42 -36.3703      43 -37.9638      44 -36.8511      45 -37.0186
      46 -37.9437      47 -36.9760      48 -37.2555      49 -38.4744      50 -37.2524
      51 -37.1619      52 -38.1614      53 -37.3254      54 -43.8042      55 -43.8570
      56 -43.7784      57 -43.6987      58 -43.8142      59 -43.8432      60 -44.7592
      61 -44.9471      62 -44.5326      63 -43.8830      64 -43.8345      65 -43.8516
      66 -43.7634      67 -43.7416      68 -43.8397      69 -44.3228      70 -44.5504
      71 -44.5914      72 -16.9428      73 -17.0592      74 -18.0277      75 -17.5284
      76 -17.2350      77 -17.3781      78 -17.7288      79 -17.1512      80 -17.2161
      81 -17.4734      82 -78.3388      83 -78.8147      84 -78.3181      85 -78.4353
      86 -78.2724      87 -78.5703      88 -78.4204      89 -78.3502
```

The point-charge model gives +0.227 eV for the images. Beyond 4.80 Å the 62 far atoms' potentials differ from the model's by +0.035 V, with a scatter of 0.094 V. So E_corr = 0.227 − (+1)(0.035) = +0.192 eV.

E_defect − E_perfect = −798.8346 − (−801.5057) = 2.671 eV.

With the second sampling of k the same atoms gave this.

```
   1 F= -.79870551E+03 E0= -.79870551E+03  d E =-.133503E-17
```

There the difference is −798.7055 − (−801.3666) = 2.661 eV. The error bar is √(0.010² + 0.094² + 0.002²), which is rounded to 0.10 eV.

Against the pure elements, with E_F = 0, E_f = 2.671 + (0.192) + (−3.399) + (+1)(−0.929) = −1.46 ± 0.10 eV. It becomes −1.46 + (0.07) = −1.40 eV when K-rich and −1.46 + (0.07) = −1.40 eV when K-poor.

##### Charge 0

VASP printed this energy after each step of the relaxation, in eV, and then these last iterations.

```
   1 F= -.79701185E+03 E0= -.79701185E+03  d E =-.128016E-12  mag=     1.0000
   1 F= -.79671907E+03 E0= -.79671907E+03  d E =-.796719E+03  mag=     1.0000
   2 F= -.79716098E+03 E0= -.79716098E+03  d E =-.797161E+03  mag=     1.0000
   3 F= -.79725557E+03 E0= -.79725557E+03  d E =-.797256E+03  mag=     1.0000
   4 F= -.79726307E+03 E0= -.79726307E+03  d E =-.797263E+03  mag=     1.0000
   5 F= -.79727961E+03 E0= -.79727961E+03  d E =-.797280E+03  mag=     1.0000
   6 F= -.79728709E+03 E0= -.79728709E+03  d E =-.797287E+03  mag=     1.0000
   7 F= -.79729581E+03 E0= -.79729581E+03  d E =-.797296E+03  mag=     1.0000
   8 F= -.79729510E+03 E0= -.79729510E+03  d E =-.797295E+03  mag=     1.0000
   9 F= -.79729837E+03 E0= -.79729837E+03  d E =-.797298E+03  mag=     1.0000
   1 F= -.79729827E+03 E0= -.79729827E+03  d E =-.515277E-21  mag=     1.0000
   1 F= -.79729935E+03 E0= -.79729935E+03  d E =-.782691E-22  mag=     1.0000

       N       E                     dE             d eps       ncg     rms          rms(c)
DAV:   1    -0.797312198237E+03   -0.79731E+03   -0.76712E-01   592   0.215E+00    0.523E-01
DAV:   2    -0.797300968846E+03    0.11229E-01   -0.47095E-02   560   0.539E-01    0.278E-01
DAV:   3    -0.797299469420E+03    0.14994E-02   -0.12159E-02   608   0.381E-01    0.146E-01
DAV:   4    -0.797299433589E+03    0.35831E-04   -0.23495E-03   592   0.156E-01    0.694E-02
DAV:   5    -0.797299349409E+03    0.84180E-04   -0.28112E-04   368   0.636E-02
   1 F= -.79729935E+03 E0= -.79729935E+03  d E =-.782691E-22  mag=     1.0000

  free  energy   TOTEN  =      -797.29934941 eV
  energy  without entropy=     -797.29934941  energy(sigma->0) =     -797.29934941
```

It has 1 electron more than the nominal charges would give. It started from PET-MAD's structure, slightly shaken. In 12 steps F fell by 0.29 eV, E0 ended at −797.2994 eV, and the largest force ended at 0.021 eV/Å. The cell's moment is 1.00 μB. The relaxation and the second sampling of k took 6 min of wall time on 16 CPU cores.

Its atoms are H 1 to 53, Mg 54 to 71, K 72 to 73, Rb 74 to 81 and Au 82 to 89. These are the relaxed atoms nearest to the defect, and any others that moved far or hold much spin, with the moments that VASP found in their spheres.

| Atom | From the defect (Å) | Offset x, y, z (Å) | Moved (Å) | Moment (μB) |
|---|---|---|---|---|
| Au83 | 1.78 | 0.14 1.49 0.97 | 0.09 | 0.06 |
| H19 | 2.07 | −1.45 1.33 0.63 | 0.89 | −0.01 |
| K73 | 2.58 | −2.04 −1.58 0.14 | 0.10 | 0.03 |
| H2 | 2.64 | 1.79 1.49 1.25 | 0.15 | 0.00 |
| Rb75 | 2.90 | 2.15 0.77 −1.79 | 0.06 | 0.03 |
| Rb74 | 3.12 | 2.19 −1.91 1.12 | 0.14 | 0.04 |
| H6 | 3.46 | 0.87 −1.50 −3.00 | 0.03 | 0.00 |
| Rb81 | 3.56 | −2.25 1.22 −2.48 | 0.24 | 0.01 |
| H11 | 3.66 | −0.60 −3.38 −1.28 | 0.02 | 0.00 |
| H29 | 3.75 | −2.03 −1.52 −2.76 | 0.03 | 0.00 |
| H52 | 3.83 | −0.74 −3.33 1.73 | 0.06 | 0.00 |
| Au84 | 3.93 | −0.58 −2.39 3.07 | 0.10 | 0.01 |
| H36 | 3.95 | −0.93 3.48 −1.62 | 0.03 | 0.00 |
| Rb76 | 4.10 | −2.20 0.71 3.39 | 0.09 | 0.01 |

VASP's levels round the last filled one were these, in eV.

```
 spin component 1
 k-point     1 :       0.2300   -0.2300   -0.2920
  band No.  band energies     occupation
    119      -1.8219      1.00000
    120      -1.5940      1.00000
    121      -1.4923      1.00000
    122      -1.4657      1.00000
    123      -0.6372      1.00000
    124       1.2839      1.00000
    125       2.0749      0.00000
    126       2.1987      0.00000
    127       2.2373      0.00000
    128       2.3572      0.00000
    129       2.6598      0.00000
    130       2.8443      0.00000
 spin component 2
 k-point     1 :       0.2300   -0.2300   -0.2920
  band No.  band energies     occupation
    118      -1.9040      1.00000
    119      -1.8109      1.00000
    120      -1.5807      1.00000
    121      -1.4870      1.00000
    122      -1.4581      1.00000
    123      -0.6356      1.00000
    124       1.9160      0.00000
    125       2.1622      0.00000
    126       2.2433      0.00000
    127       2.2924      0.00000
    128       2.4937      0.00000
    129       2.7204      0.00000
```

The mean potential at the atoms differs from the perfect cell's so that +0.009 eV is added to each, and the perfect cell's highest filled level, −0.614 eV, is taken away. The shares are from VASP's projections on the atoms.

| Spin | Band | Level (eV) | Filling | Atoms spanned | Largest shares |
|---|---|---|---|---|---|
| up | 124 | 1.91 | 1.00 | 7.2 | Au83 32%, Rb74 11%, K73 9% |
| up | 125 | 2.70 | 0.00 | 19.7 | Rb78 10%, Au89 8%, Rb74 8% |
| down | 123 | −0.01 | 1.00 | 3.7 | Au87 48%, H34 20%, K72 4% |
| down | 124 | 2.54 | 0.00 | 15.9 | Au83 12%, Rb74 12%, Rb78 8% |

E_defect − E_perfect = −797.2994 − (−801.5057) = 4.206 eV.

With the second sampling of k the same atoms gave this.

```
   1 F= -.79717008E+03 E0= -.79717008E+03  d E =-.344960E-22  mag=     1.0000
```

There the difference is −797.1701 − (−801.3666) = 4.197 eV. The error bar is √(0.010² + 0.001²), which is rounded to 0.01 eV.

Against the pure elements, with E_F = 0, E_f = 4.206 + (−3.399) = 0.81 ± 0.01 eV. It becomes 0.81 + (0.07) = 0.87 eV when K-rich and 0.81 + (0.07) = 0.87 eV when K-poor.

##### Charge −1

VASP printed this energy after each step of the relaxation, in eV, and then these last iterations.

```
   1 F= -.79524823E+03 E0= -.79524823E+03  d E =-.521176E-11
   1 F= -.79518272E+03 E0= -.79518272E+03  d E =-.795183E+03
   2 F= -.79535044E+03 E0= -.79535044E+03  d E =-.795350E+03
   3 F= -.79541578E+03 E0= -.79541578E+03  d E =-.795416E+03
   4 F= -.79544437E+03 E0= -.79544437E+03  d E =-.795444E+03
   5 F= -.79547112E+03 E0= -.79547112E+03  d E =-.795471E+03
   6 F= -.79549147E+03 E0= -.79549147E+03  d E =-.795491E+03
   7 F= -.79551728E+03 E0= -.79551728E+03  d E =-.795517E+03
   8 F= -.79553123E+03 E0= -.79553123E+03  d E =-.795531E+03
   9 F= -.79556492E+03 E0= -.79556492E+03  d E =-.795565E+03
  10 F= -.79561075E+03 E0= -.79561075E+03  d E =-.795611E+03
  11 F= -.79564433E+03 E0= -.79564433E+03  d E =-.795644E+03
  12 F= -.79567969E+03 E0= -.79567969E+03  d E =-.795680E+03
  13 F= -.79574673E+03 E0= -.79574673E+03  d E =-.795747E+03
  14 F= -.79582040E+03 E0= -.79582040E+03  d E =-.795820E+03
  15 F= -.79590641E+03 E0= -.79590641E+03  d E =-.795906E+03
  16 F= -.79596032E+03 E0= -.79596032E+03  d E =-.795960E+03
  17 F= -.79596765E+03 E0= -.79596765E+03  d E =-.795968E+03
  18 F= -.79599698E+03 E0= -.79599698E+03  d E =-.795997E+03
  19 F= -.79602220E+03 E0= -.79602220E+03  d E =-.796022E+03
  20 F= -.79606252E+03 E0= -.79606252E+03  d E =-.796063E+03
  21 F= -.79607562E+03 E0= -.79607562E+03  d E =-.796076E+03
  22 F= -.79608994E+03 E0= -.79608994E+03  d E =-.796090E+03
  23 F= -.79609602E+03 E0= -.79609602E+03  d E =-.796096E+03
  24 F= -.79610525E+03 E0= -.79610525E+03  d E =-.796105E+03
  25 F= -.79611006E+03 E0= -.79611006E+03  d E =-.796110E+03
  26 F= -.79611372E+03 E0= -.79611372E+03  d E =-.796114E+03
  27 F= -.79611499E+03 E0= -.79611499E+03  d E =-.796115E+03
  28 F= -.79611702E+03 E0= -.79611702E+03  d E =-.796117E+03
   1 F= -.79611749E+03 E0= -.79611749E+03  d E =-.274330E-23

       N       E                     dE             d eps       ncg     rms          rms(c)
DAV:   1    -0.796143030607E+03   -0.79614E+03   -0.19935E+00   288   0.348E+00    0.826E-01
DAV:   2    -0.796119332625E+03    0.23698E-01   -0.95549E-02   280   0.720E-01    0.457E-01
DAV:   3    -0.796117277859E+03    0.20548E-02   -0.21221E-02   288   0.453E-01    0.231E-01
DAV:   4    -0.796117478573E+03   -0.20071E-03   -0.29907E-03   288   0.174E-01    0.987E-02
DAV:   5    -0.796117491606E+03   -0.13033E-04   -0.31540E-04   192   0.616E-02
   1 F= -.79611749E+03 E0= -.79611749E+03  d E =-.274330E-23

  free  energy   TOTEN  =      -796.11749161 eV
  energy  without entropy=     -796.11749161  energy(sigma->0) =     -796.11749161
```

It has 2 electrons more than the nominal charges would give. It started from the perfect crystal's positions, slightly shaken. In 30 steps F fell by 0.87 eV, E0 ended at −796.1175 eV, and the largest force ended at 0.045 eV/Å. Its electrons are even in number, and this run had no unpaired spins. The relaxation and the second sampling of k took 13 min of wall time on 16 CPU cores.

Its atoms are H 1 to 53, Mg 54 to 71, K 72 to 73, Rb 74 to 81 and Au 82 to 89. These are the relaxed atoms nearest to the defect, and any others that moved far.

| Atom | From the defect (Å) | Offset x, y, z (Å) | Moved (Å) |
|---|---|---|---|
| Au83 | 1.85 | −1.82 0.03 −0.30 | 0.22 |
| Mg61 | 1.85 | 0.02 1.77 0.55 | 0.28 |
| H2 | 2.55 | −1.67 −1.51 −1.20 | 2.60 |
| Au82 | 2.61 | 2.57 −0.35 −0.32 | 0.14 |
| H5 | 2.89 | 2.65 0.74 0.90 | 0.14 |
| Rb75 | 3.05 | 0.32 −0.62 −2.96 | 0.06 |
| Rb74 | 3.17 | 0.27 −3.16 0.02 | 0.10 |
| H23 | 3.18 | 1.44 2.78 −0.57 | 0.02 |
| H13 | 3.32 | 2.56 −1.54 −1.45 | 0.09 |
| H21 | 3.42 | 1.40 2.52 1.85 | 0.05 |
| H20 | 3.52 | −1.20 3.27 −0.52 | 0.08 |
| H18 | 3.53 | −1.25 2.72 1.87 | 0.04 |
| H12 | 3.60 | 0.13 2.13 −2.90 | 0.08 |
| H19 | 3.61 | −3.58 0.17 −0.38 | 0.71 |

A neighbouring H has moved into the emptied site, so the vacancy is now at that atom's old place, which needn't be an equivalent site. The distances here are measured from there.

VASP's levels round the last filled one were these, in eV.

```
 k-point     1 :       0.2300   -0.2300   -0.2920
  band No.  band energies     occupation
    119      -1.7269      2.00000
    120      -1.4986      2.00000
    121      -1.4791      2.00000
    122      -0.7266      2.00000
    123      -0.2026      2.00000
    124       0.4134      2.00000
    125       2.0750      0.00000
    126       2.1672      0.00000
    127       2.2359      0.00000
    128       2.3068      0.00000
    129       2.6259      0.00000
    130       2.8524      0.00000
```

The mean potential at the atoms differs from the perfect cell's so that −0.008 eV is added to each, and the perfect cell's highest filled level, −0.614 eV, is taken away. The shares are from VASP's projections on the atoms.

| Band | Level (eV) | Filling | Atoms spanned | Largest shares |
|---|---|---|---|---|
| 123 | 0.40 | 1.00 | 3.8 | Au83 48%, H2 16%, Au86 5% |
| 124 | 1.02 | 1.00 | 5.9 | Au83 35%, Au86 12%, H19 11% |
| 125 | 2.68 | 0.00 | 18 | Rb74 10%, Rb78 9%, Au89 8% |

VASP's potentials at the atoms were these, in eV.

```
       1 -36.8420       2 -36.4377       3 -36.5856       4 -36.8799       5 -38.3853
       6 -36.6946       7 -37.0356       8 -36.5695       9 -36.5975      10 -38.0966
      11 -36.9880      12 -36.6265      13 -38.0967      14 -36.8872      15 -36.4953
      16 -37.9842      17 -37.0191      18 -36.7602      19 -37.0571      20 -36.6732
      21 -37.1094      22 -38.4749      23 -37.1810      24 -37.1907      25 -38.0655
      26 -37.2615      27 -36.7673      28 -38.3098      29 -36.6762      30 -36.9348
      31 -38.1947      32 -36.6271      33 -37.0255      34 -36.8707      35 -36.6477
      36 -36.4971      37 -38.0377      38 -36.8458      39 -36.6757      40 -37.9444
      41 -36.9203      42 -36.4400      43 -37.8962      44 -36.9425      45 -37.2194
      46 -38.1847      47 -37.1701      48 -37.3345      49 -38.3892      50 -37.3547
      51 -37.3372      52 -38.3501      53 -37.1312      54 -44.0058      55 -44.0413
      56 -43.9557      57 -43.9420      58 -43.8410      59 -43.9993      60 -44.1551
      61 -44.2042      62 -44.6401      63 -43.9032      64 -43.9558      65 -43.9811
      66 -43.8613      67 -43.9688      68 -44.0206      69 -44.5606      70 -44.7070
      71 -44.6367      72 -17.0761      73 -16.9459      74 -17.7485      75 -17.2442
      76 -17.2889      77 -17.6656      78 -17.8847      79 -17.4391      80 -17.5065
      81 -17.4550      82 -78.4029      83 -77.7052      84 -78.4057      85 -78.4522
      86 -78.2267      87 -78.8127      88 -78.3078      89 -78.4674
```

The point-charge model gives +0.227 eV for the images. Beyond 4.80 Å the 64 far atoms' potentials differ from the model's by −0.008 V, with a scatter of 0.070 V. So E_corr = 0.227 − (−1)(−0.008) = +0.219 eV.

E_defect − E_perfect = −796.1175 − (−801.5057) = 5.388 eV.

With the second sampling of k the same atoms gave this.

```
   1 F= -.79593544E+03 E0= -.79593544E+03  d E =-.181485E-12
```

There the difference is −795.9354 − (−801.3666) = 5.431 eV. The error bar is √(0.043² + 0.070² + 0.001²), which is rounded to 0.08 eV.

Against the pure elements, with E_F = 0, E_f = 5.388 + (0.219) + (−3.399) + (−1)(−0.929) = 3.14 ± 0.08 eV. It becomes 3.14 + (0.07) = 3.20 eV when K-rich and 3.14 + (0.07) = 3.20 eV when K-poor.

##### Its transition levels

Its lowest states cross where E_F = (0.81 − (−1.46))/1 = 2.27 eV, from +1 to 0 and E_F = (3.14 − (0.81))/1 = 2.33 eV, from 0 to −1.

#### The H interstitial, from void 3

##### Charge +1

VASP printed this energy after each step of the relaxation, in eV, and then these last iterations.

```
   1 F= -.80447417E+03 E0= -.80447417E+03  d E =-.589170E-17  mag=     0.0001
   1 F= -.80501557E+03 E0= -.80501557E+03  d E =-.805016E+03  mag=     0.0000
   2 F= -.80494480E+03 E0= -.80494480E+03  d E =-.804945E+03  mag=    -0.0000
   3 F= -.80527589E+03 E0= -.80527589E+03  d E =-.805276E+03  mag=     0.0000
   4 F= -.80516963E+03 E0= -.80516963E+03  d E =-.805170E+03  mag=     0.0000
   5 F= -.80533896E+03 E0= -.80533896E+03  d E =-.805339E+03  mag=    -0.0000
   6 F= -.80530130E+03 E0= -.80530130E+03  d E =-.805301E+03  mag=    -0.0000
   7 F= -.80535988E+03 E0= -.80535988E+03  d E =-.805360E+03  mag=     0.0000
   8 F= -.80536525E+03 E0= -.80536525E+03  d E =-.805365E+03  mag=    -0.0000
   9 F= -.80537332E+03 E0= -.80537332E+03  d E =-.805373E+03  mag=     0.0000
  10 F= -.80537694E+03 E0= -.80537694E+03  d E =-.805377E+03  mag=    -0.0000
  11 F= -.80538239E+03 E0= -.80538239E+03  d E =-.805382E+03  mag=    -0.0000
  12 F= -.80538512E+03 E0= -.80538512E+03  d E =-.805385E+03  mag=     0.0000
  13 F= -.80538965E+03 E0= -.80538965E+03  d E =-.805390E+03  mag=    -0.0000
  14 F= -.80539124E+03 E0= -.80539124E+03  d E =-.805391E+03  mag=     0.0000
  15 F= -.80539560E+03 E0= -.80539560E+03  d E =-.805396E+03  mag=    -0.0000
  16 F= -.80539617E+03 E0= -.80539617E+03  d E =-.805396E+03  mag=     0.0000
  17 F= -.80540291E+03 E0= -.80540291E+03  d E =-.805403E+03  mag=     0.0000
  18 F= -.80541034E+03 E0= -.80541034E+03  d E =-.805410E+03  mag=     0.0000
  19 F= -.80541973E+03 E0= -.80541973E+03  d E =-.805420E+03  mag=    -0.0000
  20 F= -.80544312E+03 E0= -.80544312E+03  d E =-.805443E+03  mag=     0.0000
  21 F= -.80547437E+03 E0= -.80547437E+03  d E =-.805474E+03  mag=     0.0000
  22 F= -.80542996E+03 E0= -.80542996E+03  d E =-.805430E+03  mag=     0.0000
  23 F= -.80548878E+03 E0= -.80548878E+03  d E =-.805489E+03  mag=    -0.0000
  24 F= -.80551352E+03 E0= -.80551352E+03  d E =-.805514E+03  mag=     0.0000
  25 F= -.80552604E+03 E0= -.80552604E+03  d E =-.805526E+03  mag=    -0.0000
  26 F= -.80553843E+03 E0= -.80553843E+03  d E =-.805538E+03  mag=     0.0000
  27 F= -.80554333E+03 E0= -.80554333E+03  d E =-.805543E+03  mag=    -0.0000
  28 F= -.80554893E+03 E0= -.80554893E+03  d E =-.805549E+03  mag=    -0.0000
  29 F= -.80555241E+03 E0= -.80555241E+03  d E =-.805552E+03  mag=    -0.0000
  30 F= -.80555461E+03 E0= -.80555461E+03  d E =-.805555E+03  mag=    -0.0000
  31 F= -.80555520E+03 E0= -.80555520E+03  d E =-.805555E+03  mag=    -0.0000
  32 F= -.80555738E+03 E0= -.80555738E+03  d E =-.805557E+03  mag=     0.0000
   1 F= -.80555798E+03 E0= -.80555798E+03  d E =-.870814E-23  mag=     0.0000

       N       E                     dE             d eps       ncg     rms          rms(c)
DAV:   1    -0.805646890524E+03   -0.80565E+03   -0.74246E+00   584   0.630E+00    0.153E+00
DAV:   2    -0.805562228037E+03    0.84662E-01   -0.34422E-01   568   0.132E+00    0.833E-01
DAV:   3    -0.805557071163E+03    0.51569E-02   -0.76071E-02   592   0.671E-01    0.401E-01
DAV:   4    -0.805558052496E+03   -0.98133E-03   -0.94375E-03   624   0.266E-01    0.164E-01
DAV:   5    -0.805557983119E+03    0.69376E-04   -0.71603E-04   528   0.909E-02
   1 F= -.80555798E+03 E0= -.80555798E+03  d E =-.870814E-23  mag=     0.0000

  free  energy   TOTEN  =      -805.55798312 eV
  energy  without entropy=     -805.55798312  energy(sigma->0) =     -805.55798312
```

It has 2 holes more than the nominal charges would give. It started from PET-MAD's structure, with the bonds round one or two ions bent to hold the extra charge, slightly shaken. In 34 steps F fell by 1.08 eV, E0 ended at −805.5580 eV, and the largest force ended at 0.050 eV/Å. The cell's moment is 0.00 μB. The relaxation and the second sampling of k took 26 min of wall time on 16 CPU cores.

Its atoms are H 1 to 55, Mg 56 to 73, K 74 to 75, Rb 76 to 83 and Au 84 to 91. These are the relaxed atoms nearest to the defect, and any others that moved far or hold much spin, with the moments that VASP found in their spheres.

| Atom | From the defect (Å) | Offset x, y, z (Å) | Moved (Å) | Moment (μB) |
|---|---|---|---|---|
| H55 (the defect's) | 0.00 | 0.00 0.00 0.00 |  | 0.00 |
| Au85 | 1.63 | 0.34 −1.01 −1.24 | 0.33 | 0.00 |
| Mg62 | 2.14 | −0.54 2.06 −0.29 | 0.31 | 0.00 |
| H19 | 2.27 | 0.98 1.85 0.90 | 0.03 | 0.00 |
| H20 | 2.28 | −1.25 −1.21 −1.47 | 1.12 | 0.00 |
| H2 | 2.39 | 2.01 −0.81 −1.01 | 0.25 | 0.00 |
| Mg63 | 2.58 | 2.27 1.16 −0.37 | 0.04 | 0.00 |
| H21 | 2.69 | 0.95 2.00 −1.54 | 0.34 | 0.00 |
| H25 | 2.73 | −2.01 1.63 0.88 | 0.11 | 0.00 |
| H34 | 2.83 | −0.58 0.27 2.75 | 0.04 | 0.00 |
| Rb78 | 2.96 | −2.04 −1.65 1.38 | 0.33 | 0.00 |
| H8 | 3.26 | 0.56 −2.13 −2.40 | 0.37 | 0.00 |
| H54 | 3.27 | −2.01 2.06 −1.55 | 0.09 | 0.00 |
| Mg65 | 3.37 | 0.88 1.58 2.85 | 0.07 | 0.00 |
| H26 | 4.02 | −0.48 3.96 −0.52 | 0.38 | 0.00 |
| H41 | 5.14 | −3.72 −2.26 −2.73 | 0.31 | 0.00 |
| Rb83 | 5.24 | −1.84 −1.11 −4.77 | 0.37 | 0.00 |

VASP's levels round the last filled one were these, in eV. The second spin's were the same.

```
 spin component 1
 k-point     1 :       0.2300   -0.2300   -0.2920
  band No.  band energies     occupation
    119      -1.8260      1.00000
    120      -1.7571      1.00000
    121      -1.5487      1.00000
    122      -1.4924      1.00000
    123      -1.4160      1.00000
    124      -0.5004      1.00000
    125       1.7693      0.00000
    126       1.9779      0.00000
    127       2.1752      0.00000
    128       2.2883      0.00000
    129       2.4486      0.00000
    130       2.7785      0.00000
```

The mean potential at the atoms differs from the perfect cell's so that +0.012 eV is added to each, and the perfect cell's highest filled level, −0.614 eV, is taken away. The shares are from VASP's projections on the atoms.

| Band | Level (eV) | Filling | Atoms spanned | Largest shares |
|---|---|---|---|---|
| 124 | 0.13 | 1.00 | 3.6 | Au89 48%, H35 20%, K74 4% |
| 125 | 2.39 | 0.00 | 7.5 | Au85 33%, Au88 9%, H20 7% |

VASP's potentials at the atoms were these, in eV.

```
       1 -36.5944       2 -38.8511       3 -36.4713       4 -36.7225       5 -38.2835
       6 -36.4387       7 -36.8304       8 -38.8425       9 -36.4183      10 -36.3372
      11 -37.9355      12 -36.7273      13 -36.5109      14 -38.0145      15 -36.7274
      16 -36.2611      17 -37.8641      18 -36.7930      19 -37.2967      20 -39.1359
      21 -37.3160      22 -37.2470      23 -38.3280      24 -37.2594      25 -37.3268
      26 -38.5931      27 -37.0228      28 -36.6283      29 -38.0842      30 -36.4685
      31 -36.7928      32 -38.3205      33 -36.4274      34 -36.8114      35 -36.6464
      36 -36.3335      37 -36.3564      38 -37.9014      39 -36.7935      40 -36.4978
      41 -38.0436      42 -36.7991      43 -36.3386      44 -38.0104      45 -36.8329
      46 -36.9925      47 -37.9617      48 -36.9627      49 -37.2186      50 -38.4345
      51 -37.1997      52 -37.1247      53 -38.1340      54 -37.2113      55 -39.1720
      56 -43.7698      57 -43.8234      58 -43.7617      59 -43.7049      60 -43.7972
      61 -43.8160      62 -44.6601      63 -45.0990      64 -44.5147      65 -43.8173
      66 -43.8101      67 -43.7857      68 -43.7721      69 -43.7217      70 -43.8198
      71 -44.3200      72 -44.5013      73 -44.5465      74 -16.8626      75 -16.9400
      76 -17.9212      77 -17.3043      78 -17.2329      79 -17.3677      80 -17.7125
      81 -17.1810      82 -17.2015      83 -17.4098      84 -78.3472      85 -80.2518
      86 -78.2946      87 -78.4101      88 -78.3794      89 -78.5359      90 -78.4569
      91 -78.3217
```

The point-charge model gives +0.227 eV for the images. Beyond 4.80 Å the 58 far atoms' potentials differ from the model's by −0.003 V, with a scatter of 0.057 V. So E_corr = 0.227 − (+1)(−0.003) = +0.230 eV.

E_defect − E_perfect = −805.5580 − (−801.5057) = −4.052 eV.

With the second sampling of k the same atoms gave this.

```
   1 F= -.80541298E+03 E0= -.80541298E+03  d E =-.694499E-14  mag=    -0.0000
```

There the difference is −805.4130 − (−801.3666) = −4.046 eV. The error bar is √(0.006² + 0.057² + 0.001²), which is rounded to 0.06 eV.

Against the pure elements, with E_F = 0, E_f = −4.052 + (0.230) − (−3.399) + (+1)(−0.929) = −1.35 ± 0.06 eV. It becomes −1.35 − (0.07) = −1.42 eV when K-rich and −1.35 − (0.07) = −1.42 eV when K-poor.

Another start, from the atoms of charge 0, ended at nearly the same energy, in 15 min of wall time on 16 CPU cores.

```
1 F= -.80555788E+03 E0= -.80555788E+03  d E =-.593497E-20
```

##### Charge 0, from the atoms of charge +1

VASP printed this energy after each step of the relaxation, in eV, and then these last iterations.

```
   1 F= -.80373408E+03 E0= -.80373408E+03  d E =-.413897E-07  mag=     1.0001
   1 F= -.80391659E+03 E0= -.80391659E+03  d E =-.803917E+03  mag=     1.0000
   2 F= -.80396472E+03 E0= -.80396472E+03  d E =-.803965E+03  mag=     1.0000
   3 F= -.80398386E+03 E0= -.80398386E+03  d E =-.803984E+03  mag=     1.0000
   4 F= -.80401024E+03 E0= -.80401024E+03  d E =-.804010E+03  mag=     1.0000
   5 F= -.80401500E+03 E0= -.80401500E+03  d E =-.804015E+03  mag=     1.0000
   6 F= -.80402189E+03 E0= -.80402189E+03  d E =-.804022E+03  mag=     1.0000
   7 F= -.80402676E+03 E0= -.80402676E+03  d E =-.804027E+03  mag=     1.0000
   8 F= -.80402815E+03 E0= -.80402815E+03  d E =-.804028E+03  mag=     1.0000
   9 F= -.80403077E+03 E0= -.80403077E+03  d E =-.804031E+03  mag=     1.0000
  10 F= -.80403189E+03 E0= -.80403189E+03  d E =-.804032E+03  mag=     1.0000
  11 F= -.80403318E+03 E0= -.80403318E+03  d E =-.804033E+03  mag=     1.0000
  12 F= -.80403378E+03 E0= -.80403378E+03  d E =-.804034E+03  mag=     1.0000
  13 F= -.80403430E+03 E0= -.80403430E+03  d E =-.804034E+03  mag=     1.0000
   1 F= -.80403459E+03 E0= -.80403459E+03  d E =-.104555E-16  mag=     1.0000

       N       E                     dE             d eps       ncg     rms          rms(c)
DAV:   1    -0.804040228051E+03   -0.80404E+03   -0.48177E-01   576   0.174E+00    0.406E-01
DAV:   2    -0.804035053615E+03    0.51744E-02   -0.22284E-02   560   0.378E-01    0.228E-01
DAV:   3    -0.804034521702E+03    0.53191E-03   -0.60585E-03   576   0.229E-01    0.118E-01
DAV:   4    -0.804034586570E+03   -0.64868E-04   -0.82986E-04   528   0.961E-02
   1 F= -.80403459E+03 E0= -.80403459E+03  d E =-.104555E-16  mag=     1.0000

  free  energy   TOTEN  =      -804.03458657 eV
  energy  without entropy=     -804.03458657  energy(sigma->0) =     -804.03458657
```

It has 1 hole more than the nominal charges would give. It started from an earlier relaxed structure of charge +1, whose atoms had ended in other places. In 15 steps F fell by 0.30 eV, E0 ended at −804.0346 eV, and the largest force ended at 0.030 eV/Å. The cell's moment is 1.00 μB. The relaxation and the second sampling of k took 10 min of wall time on 16 CPU cores.

Its atoms are H 1 to 55, Mg 56 to 73, K 74 to 75, Rb 76 to 83 and Au 84 to 91. These are the relaxed atoms nearest to the defect, and any others that moved far or hold much spin, with the moments that VASP found in their spheres.

| Atom | From the defect (Å) | Offset x, y, z (Å) | Moved (Å) | Moment (μB) |
|---|---|---|---|---|
| H55 (the defect's) | 0.00 | 0.00 0.00 0.00 |  | 0.02 |
| Au85 | 1.68 | 0.36 −1.05 −1.26 | 0.46 | 0.17 |
| Mg62 | 2.00 | −0.39 1.93 −0.31 | 0.16 | 0.01 |
| H19 | 2.34 | 1.17 1.83 0.88 | 0.10 | 0.00 |
| H20 | 2.41 | −1.35 −1.09 −1.67 | 1.21 | 0.05 |
| H2 | 2.49 | 2.13 −0.70 −1.09 | 0.31 | 0.01 |
| H25 | 2.65 | −1.90 1.63 0.88 | 0.08 | 0.00 |
| Mg63 | 2.72 | 2.45 1.10 −0.43 | 0.11 | 0.02 |
| H21 | 2.79 | 1.10 2.05 −1.55 | 0.30 | 0.00 |
| Rb78 | 2.82 | −1.88 −1.62 1.34 | 0.28 | 0.01 |
| H34 | 2.82 | −0.45 0.30 2.77 | 0.03 | 0.00 |
| H54 | 3.21 | −1.88 2.09 −1.56 | 0.09 | 0.00 |
| H8 | 3.33 | 0.65 −2.36 −2.25 | 0.21 | 0.02 |
| Mg65 | 3.39 | 1.03 1.60 2.81 | 0.06 | 0.00 |
| Au88 | 3.98 | −3.48 −1.14 −1.58 | 0.30 | 0.04 |
| Rb83 | 5.14 | −1.70 −1.10 −4.72 | 0.33 | 0.01 |

VASP's levels round the last filled one were these, in eV.

```
 spin component 1
 k-point     1 :       0.2300   -0.2300   -0.2920
  band No.  band energies     occupation
    120      -1.7835      1.00000
    121      -1.5465      1.00000
    122      -1.4905      1.00000
    123      -1.3828      1.00000
    124      -0.5907      1.00000
    125       1.2603      1.00000
    126       2.0244      0.00000
    127       2.2033      0.00000
    128       2.2633      0.00000
    129       2.4072      0.00000
    130       2.7720      0.00000
    131       2.9339      0.00000
 spin component 2
 k-point     1 :       0.2300   -0.2300   -0.2920
  band No.  band energies     occupation
    119      -1.8207      1.00000
    120      -1.7542      1.00000
    121      -1.5352      1.00000
    122      -1.4774      1.00000
    123      -1.2955      1.00000
    124      -0.5809      1.00000
    125       1.6803      0.00000
    126       2.0569      0.00000
    127       2.2236      0.00000
    128       2.2987      0.00000
    129       2.4501      0.00000
    130       2.8009      0.00000
```

The mean potential at the atoms differs from the perfect cell's so that 0.000 eV is added to each, and the perfect cell's highest filled level, −0.614 eV, is taken away. The shares are from VASP's projections on the atoms.

| Spin | Band | Level (eV) | Filling | Atoms spanned | Largest shares |
|---|---|---|---|---|---|
| up | 125 | 1.87 | 1.00 | 5.9 | Au85 37%, Au88 12%, H20 8% |
| up | 126 | 2.64 | 0.00 | 15.6 | Rb76 12%, Au87 11%, Au90 11% |
| down | 124 | 0.03 | 1.00 | 3.6 | Au89 48%, H35 20%, K74 4% |
| down | 125 | 2.29 | 0.00 | 7 | Au85 34%, Au88 10%, H20 7% |

E_defect − E_perfect = −804.0346 − (−801.5057) = −2.529 eV.

With the second sampling of k the same atoms gave this.

```
   1 F= -.80388281E+03 E0= -.80388281E+03  d E =-.139782E-23  mag=     1.0001
```

There the difference is −803.8828 − (−801.3666) = −2.516 eV. The error bar is √(0.013² + 0.001²), which is rounded to 0.01 eV.

Against the pure elements, with E_F = 0, E_f = −2.529 − (−3.399) = 0.87 ± 0.01 eV. It becomes 0.87 − (0.07) = 0.80 eV when K-rich and 0.87 − (0.07) = 0.80 eV when K-poor.

##### Charge 0, another start

VASP printed this energy after each step of the relaxation, in eV, and then these last iterations.

```
   1 F= -.80322321E+03 E0= -.80322321E+03  d E =-.168769E-18  mag=     1.0000
   1 F= -.80334193E+03 E0= -.80334193E+03  d E =-.803342E+03  mag=     1.0000
   2 F= -.80367470E+03 E0= -.80367470E+03  d E =-.803675E+03  mag=     1.0000
   3 F= -.80381809E+03 E0= -.80381809E+03  d E =-.803818E+03  mag=     1.0000
   4 F= -.80380154E+03 E0= -.80380154E+03  d E =-.803802E+03  mag=     1.0000
   5 F= -.80389453E+03 E0= -.80389453E+03  d E =-.803895E+03  mag=     1.0000
   6 F= -.80390162E+03 E0= -.80390162E+03  d E =-.803902E+03  mag=     1.0000
   7 F= -.80392099E+03 E0= -.80392099E+03  d E =-.803921E+03  mag=     1.0000
   8 F= -.80391683E+03 E0= -.80391683E+03  d E =-.803917E+03  mag=     1.0000
   9 F= -.80392810E+03 E0= -.80392810E+03  d E =-.803928E+03  mag=     1.0000
  10 F= -.80392633E+03 E0= -.80392633E+03  d E =-.803926E+03  mag=     1.0000
  11 F= -.80393216E+03 E0= -.80393216E+03  d E =-.803932E+03  mag=     1.0000
  12 F= -.80393045E+03 E0= -.80393045E+03  d E =-.803930E+03  mag=     1.0000
  13 F= -.80393479E+03 E0= -.80393479E+03  d E =-.803935E+03  mag=     1.0000
   1 F= -.80393437E+03 E0= -.80393437E+03  d E =-.982074E-21  mag=     1.0000

       N       E                     dE             d eps       ncg     rms          rms(c)
DAV:   1    -0.803961148883E+03   -0.80396E+03   -0.24882E+00   564   0.370E+00    0.889E-01
DAV:   2    -0.803936072411E+03    0.25076E-01   -0.10730E-01   564   0.756E-01    0.502E-01
DAV:   3    -0.803933993724E+03    0.20787E-02   -0.25174E-02   592   0.380E-01    0.264E-01
DAV:   4    -0.803934365978E+03   -0.37225E-03   -0.29458E-03   608   0.156E-01    0.108E-01
DAV:   5    -0.803934371588E+03   -0.56099E-05   -0.21561E-04   376   0.501E-02
   1 F= -.80393437E+03 E0= -.80393437E+03  d E =-.982074E-21  mag=     1.0000

  free  energy   TOTEN  =      -803.93437159 eV
  energy  without entropy=     -803.93437159  energy(sigma->0) =     -803.93437159
```

It has 1 hole more than the nominal charges would give. It started from PET-MAD's structure, with the bonds round one or two ions bent to hold the extra charge, slightly shaken. In 15 steps F fell by 0.71 eV, E0 ended at −803.9344 eV, and the largest force ended at 0.108 eV/Å. The cell's moment is 1.00 μB. The relaxation and the second sampling of k took 13 min of wall time on 16 CPU cores.

Its atoms are H 1 to 55, Mg 56 to 73, K 74 to 75, Rb 76 to 83 and Au 84 to 91. These are the relaxed atoms nearest to the defect, and any others that moved far or hold much spin, with the moments that VASP found in their spheres.

| Atom | From the defect (Å) | Offset x, y, z (Å) | Moved (Å) | Moment (μB) |
|---|---|---|---|---|
| H55 (the defect's) | 0.00 | 0.00 0.00 0.00 |  | 0.04 |
| Au85 | 1.67 | −0.37 −0.37 −1.59 | 0.39 | 0.18 |
| Mg63 | 2.31 | 1.21 1.73 −0.94 | 0.17 | 0.01 |
| H2 | 2.33 | 1.33 −0.33 −1.88 | 0.42 | 0.03 |
| H20 | 2.46 | −1.91 0.43 −1.50 | 0.27 | 0.03 |
| H19 | 2.51 | −0.18 2.49 0.28 | 0.06 | 0.00 |
| H28 | 2.64 | 1.20 0.99 2.14 | 0.04 | 0.00 |
| H34 | 2.94 | −1.71 0.99 2.18 | 0.01 | 0.00 |
| Mg62 | 3.13 | −1.66 2.46 −0.99 | 0.03 | 0.01 |
| Rb78 | 3.21 | −2.98 −0.95 0.74 | 0.12 | 0.01 |
| Mg65 | 3.22 | −0.26 2.32 2.22 | 0.02 | 0.00 |
| H8 | 3.29 | −0.79 −1.30 −2.92 | 0.38 | 0.00 |
| H21 | 3.47 | −0.11 2.74 −2.13 | 0.28 | 0.01 |
| H22 | 3.49 | 2.53 2.40 0.30 | 0.07 | 0.00 |

VASP's levels round the last filled one were these, in eV.

```
 spin component 1
 k-point     1 :       0.2300   -0.2300   -0.2920
  band No.  band energies     occupation
    120      -1.7626      1.00000
    121      -1.5263      1.00000
    122      -1.5002      1.00000
    123      -1.4528      1.00000
    124      -0.6159      1.00000
    125       0.8268      1.00000
    126       2.0705      0.00000
    127       2.1996      0.00000
    128       2.3056      0.00000
    129       2.4898      0.00000
    130       2.7980      0.00000
    131       2.9087      0.00000
 spin component 2
 k-point     1 :       0.2300   -0.2300   -0.2920
  band No.  band energies     occupation
    119      -1.8130      1.00000
    120      -1.7205      1.00000
    121      -1.5188      1.00000
    122      -1.4810      1.00000
    123      -1.3396      1.00000
    124      -0.6142      1.00000
    125       1.3613      0.00000
    126       2.0952      0.00000
    127       2.2172      0.00000
    128       2.3311      0.00000
    129       2.5252      0.00000
    130       2.8307      0.00000
```

The mean potential at the atoms differs from the perfect cell's so that +0.009 eV is added to each, and the perfect cell's highest filled level, −0.614 eV, is taken away. The shares are from VASP's projections on the atoms.

| Spin | Band | Level (eV) | Filling | Atoms spanned | Largest shares |
|---|---|---|---|---|---|
| up | 125 | 1.45 | 1.00 | 4.5 | Au85 45%, Au84 7%, H55 7% |
| up | 126 | 2.69 | 0.00 | 15.2 | Au87 12%, Au90 11%, Rb76 11% |
| down | 124 | 0.01 | 1.00 | 3.6 | Au89 48%, H35 20%, K74 4% |
| down | 125 | 1.98 | 0.00 | 5 | Au85 42%, H55 7%, Au84 7% |

E_defect − E_perfect = −803.9344 − (−801.5057) = −2.429 eV.

With the second sampling of k the same atoms gave this.

```
   1 F= -.80380773E+03 E0= -.80380773E+03  d E =-.558490E-16  mag=     1.0000
```

There the difference is −803.8077 − (−801.3666) = −2.441 eV. The error bar is √(0.012² + 0.002²), which is rounded to 0.01 eV.

Against the pure elements, with E_F = 0, E_f = −2.429 − (−3.399) = 0.97 ± 0.01 eV. It becomes 0.97 − (0.07) = 0.90 eV when K-rich and 0.97 − (0.07) = 0.90 eV when K-poor. The first start shown for this charge has a formation energy lower by 0.100 eV, and that one counts.

##### Charge −1

VASP printed this energy after each step of the relaxation, in eV, and then these last iterations.

```
   1 F= -.80140211E+03 E0= -.80140211E+03  d E =-.841001E-08
   1 F= -.80188166E+03 E0= -.80188166E+03  d E =-.801882E+03
   2 F= -.80236012E+03 E0= -.80236012E+03  d E =-.802360E+03
   3 F= -.80263275E+03 E0= -.80263275E+03  d E =-.802633E+03
   4 F= -.80284989E+03 E0= -.80284989E+03  d E =-.802850E+03
   5 F= -.80300181E+03 E0= -.80300181E+03  d E =-.803002E+03
   6 F= -.80297995E+03 E0= -.80297995E+03  d E =-.802980E+03
   7 F= -.80307507E+03 E0= -.80307507E+03  d E =-.803075E+03
   8 F= -.80309214E+03 E0= -.80309214E+03  d E =-.803092E+03
   9 F= -.80310573E+03 E0= -.80310573E+03  d E =-.803106E+03
  10 F= -.80310983E+03 E0= -.80310983E+03  d E =-.803110E+03
  11 F= -.80311863E+03 E0= -.80311863E+03  d E =-.803119E+03
  12 F= -.80312238E+03 E0= -.80312238E+03  d E =-.803122E+03
  13 F= -.80312805E+03 E0= -.80312805E+03  d E =-.803128E+03
  14 F= -.80312965E+03 E0= -.80312965E+03  d E =-.803130E+03
  15 F= -.80313358E+03 E0= -.80313358E+03  d E =-.803134E+03
  16 F= -.80313380E+03 E0= -.80313380E+03  d E =-.803134E+03
  17 F= -.80313578E+03 E0= -.80313578E+03  d E =-.803136E+03
  18 F= -.80313614E+03 E0= -.80313614E+03  d E =-.803136E+03
   1 F= -.80313719E+03 E0= -.80313719E+03  d E =-.452706E-16

       N       E                     dE             d eps       ncg     rms          rms(c)
DAV:   1    -0.803147688144E+03   -0.80315E+03   -0.97850E-01   292   0.243E+00    0.557E-01
DAV:   2    -0.803138686898E+03    0.90012E-02   -0.47554E-02   292   0.544E-01    0.323E-01
DAV:   3    -0.803137109984E+03    0.15769E-02   -0.13642E-02   292   0.336E-01    0.168E-01
DAV:   4    -0.803137236578E+03   -0.12659E-03   -0.24896E-03   304   0.134E-01    0.787E-02
DAV:   5    -0.803137193800E+03    0.42778E-04   -0.19048E-04   184   0.475E-02
   1 F= -.80313719E+03 E0= -.80313719E+03  d E =-.452706E-16

  free  energy   TOTEN  =      -803.13719380 eV
  energy  without entropy=     -803.13719380  energy(sigma->0) =     -803.13719380
```

At this charge every ion could keep its nominal one. It started from PET-MAD's structure, slightly shaken. In 20 steps F fell by 1.74 eV, E0 ended at −803.1372 eV, and the largest force ended at 0.037 eV/Å. Its electrons are even in number, and this run had no unpaired spins. The relaxation and the second sampling of k took 34 min of wall time on 16 CPU cores.

Its atoms are H 1 to 55, Mg 56 to 73, K 74 to 75, Rb 76 to 83 and Au 84 to 91. These are the relaxed atoms nearest to the defect, and any others that moved far.

| Atom | From the defect (Å) | Offset x, y, z (Å) | Moved (Å) |
|---|---|---|---|
| H55 (the defect's) | 0.00 | 0.00 0.00 0.00 |  |
| Au85 | 1.68 | −0.65 −0.22 −1.53 | 0.73 |
| Mg63 | 2.47 | 0.84 2.10 −0.99 | 0.31 |
| H2 | 2.69 | 1.35 0.76 −2.20 | 0.93 |
| H20 | 2.74 | −1.96 1.17 −1.51 | 0.48 |
| H28 | 2.80 | 0.88 1.52 2.17 | 0.04 |
| H19 | 2.93 | −0.49 2.88 0.26 | 0.21 |
| Rb78 | 3.24 | −3.15 −0.38 0.66 | 0.06 |
| H8 | 3.30 | −1.12 −0.99 −2.94 | 0.28 |
| H34 | 3.35 | −2.02 1.52 2.20 | 0.02 |
| H17 | 3.39 | −1.49 −2.51 1.72 | 0.26 |
| H22 | 3.60 | 2.18 2.86 0.27 | 0.05 |
| Mg65 | 3.63 | −0.57 2.83 2.19 | 0.07 |
| Rb76 | 3.65 | 1.14 −3.08 −1.59 | 0.21 |

VASP's levels round the last filled one were these, in eV.

```
 k-point     1 :       0.2300   -0.2300   -0.2920
  band No.  band energies     occupation
    120      -1.6644      2.00000
    121      -1.5490      2.00000
    122      -1.4992      2.00000
    123      -0.7518      2.00000
    124      -0.4034      2.00000
    125       0.2486      2.00000
    126       2.0535      0.00000
    127       2.1187      0.00000
    128       2.3234      0.00000
    129       2.5562      0.00000
    130       2.8082      0.00000
    131       2.8880      0.00000
```

The mean potential at the atoms differs from the perfect cell's so that 0.000 eV is added to each, and the perfect cell's highest filled level, −0.614 eV, is taken away. The shares are from VASP's projections on the atoms.

| Band | Level (eV) | Filling | Atoms spanned | Largest shares |
|---|---|---|---|---|
| 124 | 0.21 | 1.00 | 4.9 | Au85 33%, Au84 29%, H2 8% |
| 125 | 0.86 | 1.00 | 4.4 | Au85 44%, Au84 12%, H2 8% |
| 126 | 2.67 | 0.00 | 13.8 | Au90 13%, Au87 13%, Rb80 13% |

VASP's potentials at the atoms were these, in eV.

```
       1 -36.8583       2 -36.8160       3 -36.6057       4 -36.8582       5 -38.0376
       6 -36.6853       7 -36.9393       8 -37.2043       9 -36.5872      10 -36.5985
      11 -38.1365      12 -36.9865      13 -36.5198      14 -37.7521      15 -36.8832
      16 -36.4813      17 -37.8941      18 -36.9579      19 -37.0602      20 -36.4921
      21 -36.9112      22 -37.1334      23 -38.4274      24 -36.9235      25 -37.2949
      26 -38.3693      27 -37.2300      28 -36.7989      29 -38.3139      30 -36.6700
      31 -36.9279      32 -38.4021      33 -36.6578      34 -37.0427      35 -36.8935
      36 -36.5190      37 -36.4667      38 -37.9807      39 -36.8383      40 -36.7105
      41 -38.1860      42 -37.0097      43 -36.5085      44 -38.0394      45 -36.9531
      46 -37.2358      47 -38.1831      48 -37.1886      49 -37.4591      50 -38.5741
      51 -37.4397      52 -37.2741      53 -38.2729      54 -37.2486      55 -37.0226
      56 -43.9807      57 -44.0467      58 -43.9161      59 -43.9213      60 -43.8476
      61 -43.9085      62 -44.1600      63 -44.5196      64 -44.5142      65 -43.9685
      66 -43.9520      67 -43.9672      68 -43.8533      69 -43.9924      70 -44.0448
      71 -44.5543      72 -44.7344      73 -44.6783      74 -17.1071      75 -17.0301
      76 -17.5292      77 -17.0609      78 -17.1644      79 -17.6719      80 -17.9361
      81 -17.3932      82 -17.3449      83 -17.5716      84 -78.0639      85 -77.8346
      86 -78.2574      87 -78.5455      88 -78.4390      89 -78.7963      90 -78.4488
      91 -78.4456
```

The point-charge model gives +0.227 eV for the images. Beyond 4.80 Å the 58 far atoms' potentials differ from the model's by +0.008 V, with a scatter of 0.060 V. So E_corr = 0.227 − (−1)(0.008) = +0.235 eV.

E_defect − E_perfect = −803.1372 − (−801.5057) = −1.631 eV.

With the second sampling of k the same atoms gave this.

```
   1 F= -.80303118E+03 E0= -.80303118E+03  d E =-.623116E-14
```

There the difference is −803.0312 − (−801.3666) = −1.665 eV. The error bar is √(0.033² + 0.060² + 0.001²), which is rounded to 0.07 eV.

Against the pure elements, with E_F = 0, E_f = −1.631 + (0.235) − (−3.399) + (−1)(−0.929) = 2.93 ± 0.07 eV. It becomes 2.93 − (0.07) = 2.87 eV when K-rich and 2.93 − (0.07) = 2.87 eV when K-poor.

##### Its transition levels

Its lowest states cross where E_F = (2.93 − (−1.35))/2 = 2.14 eV, from +1 to −1.

#### The H-on-Au antisite, on site Au3

##### Charge 0

VASP printed this energy after each step of the relaxation, in eV, and then these last iterations.

```
   1 F= -.75384860E+03 E0= -.75384860E+03  d E =-.617938E-12
   1 F= -.75369807E+03 E0= -.75369807E+03  d E =-.753698E+03
   2 F= -.75395942E+03 E0= -.75395942E+03  d E =-.753959E+03
   3 F= -.75393802E+03 E0= -.75393802E+03  d E =-.753938E+03
   4 F= -.75401384E+03 E0= -.75401384E+03  d E =-.754014E+03
   5 F= -.75399120E+03 E0= -.75399120E+03  d E =-.753991E+03
   6 F= -.75403300E+03 E0= -.75403300E+03  d E =-.754033E+03
   7 F= -.75402865E+03 E0= -.75402865E+03  d E =-.754029E+03
   8 F= -.75404231E+03 E0= -.75404231E+03  d E =-.754042E+03
   9 F= -.75404281E+03 E0= -.75404281E+03  d E =-.754043E+03
  10 F= -.75404547E+03 E0= -.75404547E+03  d E =-.754045E+03
  11 F= -.75404592E+03 E0= -.75404592E+03  d E =-.754046E+03
  12 F= -.75404737E+03 E0= -.75404737E+03  d E =-.754047E+03
  13 F= -.75404710E+03 E0= -.75404710E+03  d E =-.754047E+03
  14 F= -.75404803E+03 E0= -.75404803E+03  d E =-.754048E+03
   1 F= -.75404772E+03 E0= -.75404772E+03  d E =-.138509E-17

       N       E                     dE             d eps       ncg     rms          rms(c)
DAV:   1    -0.754064713555E+03   -0.75406E+03   -0.12879E+00   280   0.265E+00    0.660E-01
DAV:   2    -0.754048385057E+03    0.16328E-01   -0.76719E-02   280   0.635E-01    0.352E-01
DAV:   3    -0.754047773441E+03    0.61162E-03   -0.12505E-02   288   0.365E-01    0.198E-01
DAV:   4    -0.754047767507E+03    0.59347E-05   -0.25357E-03   296   0.179E-01    0.800E-02
DAV:   5    -0.754047717574E+03    0.49933E-04   -0.36108E-04   208   0.727E-02
   1 F= -.75404772E+03 E0= -.75404772E+03  d E =-.138509E-17

  free  energy   TOTEN  =      -754.04771757 eV
  energy  without entropy=     -754.04771757  energy(sigma->0) =     -754.04771757
```

It started from PET-MAD's structure, slightly shaken. In 16 steps F fell by 0.20 eV, E0 ended at −754.0477 eV, and the largest force ended at 0.061 eV/Å. Its electrons are even in number, and this run had no unpaired spins. The relaxation and the second sampling of k took 19 min of wall time on 16 CPU cores.

Its atoms are H 1 to 55, Mg 56 to 73, K 74 to 75, Rb 76 to 83 and Au 84 to 90. These are the relaxed atoms nearest to the defect, and any others that moved far.

| Atom | From the defect (Å) | Offset x, y, z (Å) | Moved (Å) |
|---|---|---|---|
| H28 (the defect's) | 0.00 | 0.00 0.00 0.00 | 1.14 |
| H17 | 0.76 | 0.21 0.59 0.42 | 0.57 |
| H54 | 2.25 | −0.58 −1.42 −1.65 | 0.47 |
| H37 | 3.09 | −0.61 −2.65 1.47 | 0.03 |
| Rb78 | 3.17 | −2.20 2.26 −0.35 | 0.06 |
| Rb76 | 3.23 | 1.99 −0.35 −2.52 | 0.24 |
| Rb81 | 3.26 | −2.15 −0.41 2.42 | 0.12 |
| Rb83 | 3.37 | 2.38 −0.12 2.38 | 0.36 |
| H44 | 3.44 | 0.48 2.20 2.60 | 0.10 |
| H47 | 3.82 | 0.95 −3.63 −0.72 | 0.05 |
| Mg71 | 3.83 | −0.55 −3.27 −1.92 | 0.46 |
| H8 | 3.87 | −0.03 1.53 −3.56 | 0.18 |
| H31 | 3.92 | 2.33 −2.73 1.59 | 0.02 |
| K75 | 4.00 | −2.09 −0.21 −3.41 | 0.20 |
| H48 | 5.93 | −0.75 −5.35 −2.44 | 0.50 |

These pairs are much closer than any of their kind in the perfect crystal: H–H at 0.76 Å.

VASP's levels round the last filled one were these, in eV.

```
 k-point     1 :       0.2300   -0.2300   -0.2920
  band No.  band energies     occupation
    114      -1.8486      2.00000
    115      -1.7004      2.00000
    116      -1.5996      2.00000
    117      -1.3111      2.00000
    118      -0.8415      2.00000
    119      -0.7813      2.00000
    120       1.9793      0.00000
    121       2.0864      0.00000
    122       2.1731      0.00000
    123       2.3505      0.00000
    124       2.6526      0.00000
    125       2.8189      0.00000
```

The mean potential at the atoms differs from the perfect cell's so that +0.118 eV is added to each, and the perfect cell's highest filled level, −0.614 eV, is taken away. The shares are from VASP's projections on the atoms.

| Band | Level (eV) | Filling | Atoms spanned | Largest shares |
|---|---|---|---|---|
| 119 | −0.05 | 1.00 | 3.9 | Au88 48%, H36 13%, Au87 5% |
| 120 | 2.71 | 0.00 | 14.7 | Rb80 14%, Au89 12%, Au86 11% |

E_defect − E_perfect = −754.0477 − (−801.5057) = 47.458 eV.

With the second sampling of k the same atoms gave this.

```
   1 F= -.75392218E+03 E0= -.75392218E+03  d E =-.924276E-14
```

There the difference is −753.9222 − (−801.3666) = 47.444 eV. The error bar is √(0.014² + 0.001²), which is rounded to 0.02 eV.

Against the pure elements, with E_F = 0, E_f = 47.458 + (−50.386) − (−3.399) = 0.47 ± 0.02 eV. It becomes 0.47 + (−0.26) − (0.07) = 0.14 eV when K-rich and 0.47 + (−0.33) − (0.07) = 0.08 eV when K-poor.

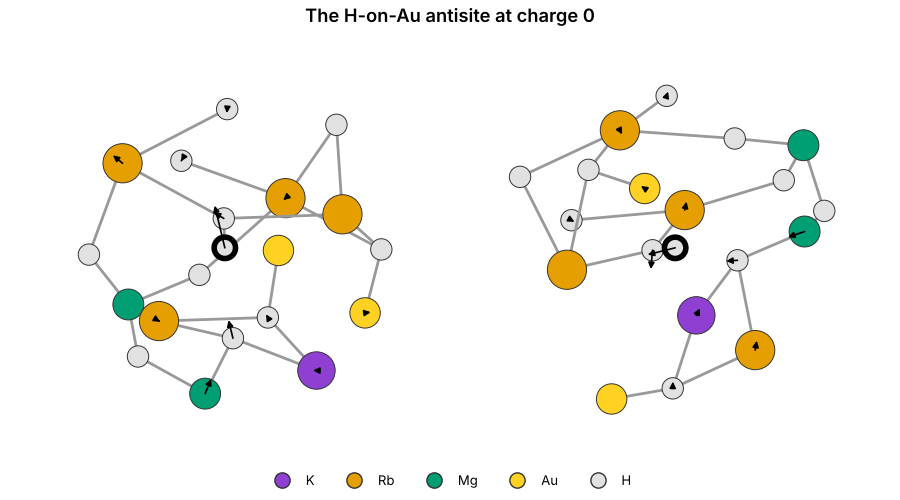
The relaxed atoms within 4.3 Å of the H-on-Au antisite at charge 0, in two views. The defect's own atom has a thick black ring. An arrow starts at an atom's new place and shows the move that brought it there, at true scale, where that is over 0.1 Å.

##### Its transition levels

Only charge 0 counts as a state of its own, so no level is found.

### Self-trapping

A carrier can trap itself in the perfect crystal, if the ions' relaxation pays for its confinement. To test that, it's added to the perfect supercell and started on one ion of the kind that makes up its band's edge, which needn't be the best site.

#### An added hole

VASP printed this energy after each step of the relaxation, in eV, and then these last iterations.

```
   1 F= -.80054411E+03 E0= -.80054291E+03  d E =-.239297E-02  mag=     1.0002
   1 F= -.80069042E+03 E0= -.80068986E+03  d E =-.800690E+03  mag=     1.0000
   2 F= -.80088847E+03 E0= -.80088789E+03  d E =-.800888E+03  mag=     1.0000
   3 F= -.80087053E+03 E0= -.80087028E+03  d E =-.800871E+03  mag=     1.0000
   4 F= -.80100398E+03 E0= -.80100378E+03  d E =-.801004E+03  mag=     1.0000
   5 F= -.80099470E+03 E0= -.80099470E+03  d E =-.800995E+03  mag=     1.0000
   6 F= -.80108868E+03 E0= -.80108868E+03  d E =-.801089E+03  mag=     1.0000
   7 F= -.80106814E+03 E0= -.80106814E+03  d E =-.801068E+03  mag=     1.0000
   8 F= -.80110860E+03 E0= -.80110860E+03  d E =-.801109E+03  mag=     1.0000
   9 F= -.80113354E+03 E0= -.80113354E+03  d E =-.801134E+03  mag=     1.0000
  10 F= -.80114438E+03 E0= -.80114438E+03  d E =-.801144E+03  mag=     1.0000
  11 F= -.80115765E+03 E0= -.80115765E+03  d E =-.801158E+03  mag=     1.0000
  12 F= -.80116289E+03 E0= -.80116289E+03  d E =-.801163E+03  mag=     1.0000
  13 F= -.80116982E+03 E0= -.80116982E+03  d E =-.801170E+03  mag=     1.0000
  14 F= -.80117432E+03 E0= -.80117432E+03  d E =-.801174E+03  mag=     1.0000
  15 F= -.80118160E+03 E0= -.80118160E+03  d E =-.801182E+03  mag=     1.0000
  16 F= -.80118573E+03 E0= -.80118573E+03  d E =-.801186E+03  mag=     1.0000
  17 F= -.80119096E+03 E0= -.80119096E+03  d E =-.801191E+03  mag=     1.0000
  18 F= -.80119291E+03 E0= -.80119291E+03  d E =-.801193E+03  mag=     1.0000
  19 F= -.80119498E+03 E0= -.80119498E+03  d E =-.801195E+03  mag=     1.0000
  20 F= -.80119731E+03 E0= -.80119731E+03  d E =-.801197E+03  mag=     1.0000
  21 F= -.80119836E+03 E0= -.80119836E+03  d E =-.801198E+03  mag=     1.0000
  22 F= -.80119966E+03 E0= -.80119966E+03  d E =-.801200E+03  mag=     1.0000
   1 F= -.80120034E+03 E0= -.80120034E+03  d E =-.172065E-23  mag=     1.0000

       N       E                     dE             d eps       ncg     rms          rms(c)
DAV:   1    -0.801273491903E+03   -0.80127E+03   -0.56335E+00   560   0.545E+00    0.135E+00
DAV:   2    -0.801201260781E+03    0.72231E-01   -0.29956E-01   560   0.119E+00    0.730E-01
DAV:   3    -0.801199924272E+03    0.13365E-02   -0.50851E-02   568   0.548E-01    0.394E-01
DAV:   4    -0.801200379758E+03   -0.45549E-03   -0.63823E-03   592   0.241E-01    0.146E-01
DAV:   5    -0.801200339531E+03    0.40227E-04   -0.65151E-04   488   0.849E-02
   1 F= -.80120034E+03 E0= -.80120034E+03  d E =-.172065E-23  mag=     1.0000

  free  energy   TOTEN  =      -801.20033953 eV
  energy  without entropy=     -801.20033953  energy(sigma->0) =     -801.20033953
```

It started from the perfect crystal's positions, with the bonds round one or two ions bent to hold the extra charge, slightly shaken. In 24 steps F fell by 0.66 eV, E0 ended at −801.2003 eV, and the largest force ended at 0.047 eV/Å. The cell's moment is 1.00 μB. The relaxation and the second sampling of k took 30 min of wall time on 16 CPU cores.

Its atoms are H 1 to 54, Mg 55 to 72, K 73 to 74, Rb 75 to 82 and Au 83 to 90. These are the relaxed atoms nearest to the carrier, which is placed at the centre of the change in the moments, and any others that moved far or hold much spin, with the moments that VASP found in their spheres.

| Atom | From the carrier (Å) | Offset x, y, z (Å) | Moved (Å) | Moment (μB) |
|---|---|---|---|---|
| Au84 | 0.36 | −0.02 0.32 0.18 | 0.19 | 0.23 |
| H8 | 1.31 | 0.09 −1.15 −0.62 | 0.16 | 0.12 |
| H20 | 1.66 | −1.64 0.29 −0.05 | 0.80 | 0.01 |
| H2 | 1.76 | 1.64 0.39 0.48 | 0.22 | 0.00 |
| Mg62 | 3.17 | 1.91 2.32 1.02 | 0.06 | 0.01 |
| H21 | 3.18 | 0.53 3.13 −0.15 | 0.35 | 0.02 |
| H37 | 3.39 | −0.99 2.24 −2.34 | 0.10 | 0.00 |
| Rb76 | 3.40 | 2.20 −0.43 −2.55 | 0.09 | 0.01 |
| Mg61 | 3.45 | −0.97 3.13 1.08 | 0.22 | 0.01 |
| K74 | 3.58 | −2.17 −2.78 −0.59 | 0.10 | 0.01 |
| H19 | 3.59 | 0.48 2.73 2.28 | 0.27 | 0.01 |
| Rb77 | 3.65 | −2.38 −0.48 2.73 | 0.23 | 0.01 |
| Rb75 | 3.87 | 2.20 −3.16 0.41 | 0.23 | 0.01 |
| H13 | 3.88 | 1.93 2.30 −2.45 | 0.05 | 0.00 |
| Rb82 | 4.07 | −2.30 0.05 −3.35 | 0.39 | 0.00 |
| H41 | 4.49 | −4.16 −1.07 −1.32 | 0.34 | 0.00 |
| H26 | 5.20 | −0.84 5.04 0.95 | 0.38 | 0.00 |

VASP's levels round the last filled one were these, in eV.

```
 spin component 1
 k-point     1 :       0.2300   -0.2300   -0.2920
  band No.  band energies     occupation
    119      -1.7704      1.00000
    120      -1.5520      1.00000
    121      -1.4742      1.00000
    122      -1.4339      1.00000
    123      -1.0804      1.00000
    124      -0.5172      1.00000
    125       2.0093      0.00000
    126       2.1166      0.00000
    127       2.2517      0.00000
    128       2.3020      0.00000
    129       2.5808      0.00000
    130       2.8291      0.00000
 spin component 2
 k-point     1 :       0.2300   -0.2300   -0.2920
  band No.  band energies     occupation
    118      -1.8285      1.00000
    119      -1.7598      1.00000
    120      -1.5366      1.00000
    121      -1.4675      1.00000
    122      -1.4254      1.00000
    123      -0.5181      1.00000
    124       0.1915      0.00000
    125       2.0325      0.00000
    126       2.1650      0.00000
    127       2.2703      0.00000
    128       2.3274      0.00000
    129       2.6387      0.00000
```

The mean potential at the atoms differs from the perfect cell's so that +0.017 eV is added to each, and the perfect cell's highest filled level, −0.614 eV, is taken away. The shares are from VASP's projections on the atoms.

| Spin | Band | Level (eV) | Filling | Atoms spanned | Largest shares |
|---|---|---|---|---|---|
| up | 124 | 0.11 | 1.00 | 3.6 | Au88 48%, H35 20%, K73 4% |
| up | 125 | 2.64 | 0.00 | 16.4 | Rb75 11%, Rb79 9%, Au86 9% |
| down | 123 | 0.11 | 1.00 | 3.6 | Au88 48%, H35 20%, K73 4% |
| down | 124 | 0.82 | 0.00 | 3.2 | Au84 52%, H8 17%, H20 3% |

VASP's potentials at the atoms were these, in eV.

```
       1 -36.5946       2 -38.7050       3 -36.5003       4 -36.7556       5 -38.2664
       6 -36.5026       7 -36.8297       8 -39.0606       9 -36.4890      10 -36.3319
      11 -37.9598      12 -36.7175      13 -36.5277      14 -38.0332      15 -36.7448
      16 -36.2489      17 -37.8720      18 -36.7793      19 -37.4660      20 -38.7106
      21 -37.4634      22 -37.2999      23 -38.3578      24 -37.3113      25 -37.3680
      26 -38.6197      27 -37.0448      28 -36.6580      29 -38.1180      30 -36.4617
      31 -36.7798      32 -38.3200      33 -36.4502      34 -36.8574      35 -36.6741
      36 -36.3352      37 -36.3754      38 -37.9030      39 -36.8253      40 -36.5062
      41 -38.0110      42 -36.7968      43 -36.3617      44 -37.9898      45 -36.8501
      46 -36.9993      47 -37.9732      48 -36.9602      49 -37.2224      50 -38.4587
      51 -37.2314      52 -37.1501      53 -38.1280      54 -37.2716      55 -43.7629
      56 -43.8205      57 -43.7711      58 -43.6772      59 -43.8117      60 -43.8112
      61 -44.6961      62 -44.9668      63 -44.5331      64 -43.8593      65 -43.8346
      66 -43.8152      67 -43.7780      68 -43.7207      69 -43.8304      70 -44.3111
      71 -44.5194      72 -44.5682      73 -16.9128      74 -16.9823      75 -17.9318
      76 -17.3851      77 -17.2771      78 -17.3559      79 -17.7339      80 -17.1697
      81 -17.2094      82 -17.4415      83 -78.3285      84 -79.7118      85 -78.2852
      86 -78.4156      87 -78.3393      88 -78.5620      89 -78.4421      90 -78.3445
```

The point-charge model gives +0.227 eV for the images. Beyond 4.80 Å the 57 far atoms' potentials differ from the model's by +0.012 V, with a scatter of 0.076 V. So E_corr = 0.227 − (+1)(0.012) = +0.215 eV.

E_defect − E_perfect = −801.2003 − (−801.5057) = 0.305 eV.

With the second sampling of k the same atoms gave this.

```
   1 F= -.80106147E+03 E0= -.80106147E+03  d E =-.112630E-15  mag=     1.0000
```

There the difference is −801.0615 − (−801.3666) = 0.305 eV. The error bar is √(0.000² + 0.076² + 0.001²), which is rounded to 0.08 eV.

Against a free hole at the band's edge its energy is 0.305 + 0.215 + (+1)(−0.929) = −0.41 ± 0.08 eV, or −0.06 eV with the edge of r²SCAN+rVV10. A negative value means that it traps itself.

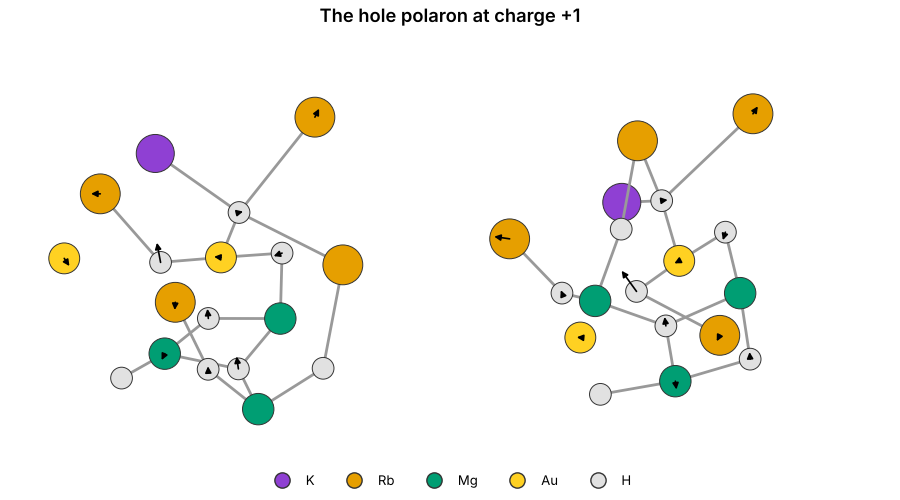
The relaxed atoms within 4.2 Å of the hole polaron at charge +1, in two views. An arrow starts at an atom's new place and shows the move that brought it there, at true scale, where that is over 0.1 Å.

#### An added electron

VASP printed this energy after each step of the relaxation, in eV, and then these last iterations.

```
   1 F= -.79921757E+03 E0= -.79921757E+03  d E =-.577793E-07  mag=     1.0002
   1 F= -.79939158E+03 E0= -.79939158E+03  d E =-.799392E+03  mag=     1.0000
   2 F= -.79946170E+03 E0= -.79946170E+03  d E =-.799462E+03  mag=     1.0000
   3 F= -.79939902E+03 E0= -.79939902E+03  d E =-.799399E+03  mag=     1.0000
   4 F= -.79951075E+03 E0= -.79951075E+03  d E =-.799511E+03  mag=     1.0000
   5 F= -.79950964E+03 E0= -.79950964E+03  d E =-.799510E+03  mag=     1.0000
   6 F= -.79952580E+03 E0= -.79952580E+03  d E =-.799526E+03  mag=     1.0000
   7 F= -.79952595E+03 E0= -.79952595E+03  d E =-.799526E+03  mag=     1.0000
   8 F= -.79953194E+03 E0= -.79953194E+03  d E =-.799532E+03  mag=     1.0000
   9 F= -.79953209E+03 E0= -.79953209E+03  d E =-.799532E+03  mag=     1.0000
  10 F= -.79953520E+03 E0= -.79953520E+03  d E =-.799535E+03  mag=     1.0000
  11 F= -.79953539E+03 E0= -.79953539E+03  d E =-.799535E+03  mag=     1.0000
  12 F= -.79953710E+03 E0= -.79953710E+03  d E =-.799537E+03  mag=     1.0000
   1 F= -.79953722E+03 E0= -.79953722E+03  d E =-.267510E-09  mag=     1.0000

       N       E                     dE             d eps       ncg     rms          rms(c)
DAV:   1    -0.799573078772E+03   -0.79957E+03   -0.24234E+00   584   0.352E+00    0.895E-01
DAV:   2    -0.799538709430E+03    0.34369E-01   -0.13080E-01   584   0.800E-01    0.470E-01
DAV:   3    -0.799536949639E+03    0.17598E-02   -0.25868E-02   592   0.434E-01    0.234E-01
DAV:   4    -0.799537209256E+03   -0.25962E-03   -0.40047E-03   624   0.178E-01    0.890E-02
DAV:   5    -0.799537218164E+03   -0.89081E-05   -0.28920E-04   432   0.542E-02
   1 F= -.79953722E+03 E0= -.79953722E+03  d E =-.267510E-09  mag=     1.0000

  free  energy   TOTEN  =      -799.53721816 eV
  energy  without entropy=     -799.53721816  energy(sigma->0) =     -799.53721816
```

It started from the perfect crystal's positions, with the bonds round one or two ions bent to hold the extra charge, slightly shaken. In 14 steps F fell by 0.32 eV, E0 ended at −799.5372 eV, and the largest force ended at 0.044 eV/Å. The cell's moment is 1.00 μB. The relaxation and the second sampling of k took 35 min of wall time on 16 CPU cores.

Its atoms are H 1 to 54, Mg 55 to 72, K 73 to 74, Rb 75 to 82 and Au 83 to 90. None ended more than 0.17 Å from its place in the perfect crystal.

VASP's levels round the last filled one were these, in eV.

```
 spin component 1
 k-point     1 :       0.2300   -0.2300   -0.2920
  band No.  band energies     occupation
    120      -1.5926      1.00000
    121      -1.5382      1.00000
    122      -1.5237      1.00000
    123      -0.6452      1.00000
    124      -0.6026      1.00000
    125       1.8756      1.00000
    126       2.1068      0.00000
    127       2.2007      0.00000
    128       2.2831      0.00000
    129       2.6471      0.00000
    130       2.8078      0.00000
    131       2.9112      0.00000
 spin component 2
 k-point     1 :       0.2300   -0.2300   -0.2920
  band No.  band energies     occupation
    119      -1.8259      1.00000
    120      -1.5726      1.00000
    121      -1.5072      1.00000
    122      -1.5052      1.00000
    123      -0.6352      1.00000
    124      -0.5918      1.00000
    125       2.0432      0.00000
    126       2.2095      0.00000
    127       2.2702      0.00000
    128       2.3538      0.00000
    129       2.7247      0.00000
    130       2.8411      0.00000
```

The mean potential at the atoms differs from the perfect cell's so that +0.036 eV is added to each, and the perfect cell's highest filled level, −0.614 eV, is taken away. The shares are from VASP's projections on the atoms.

| Spin | Band | Level (eV) | Filling | Atoms spanned | Largest shares |
|---|---|---|---|---|---|
| up | 125 | 2.53 | 1.00 | 15.4 | Rb75 12%, Rb79 12%, Au86 9% |
| up | 126 | 2.76 | 0.00 | 21.2 | Rb75 8%, Rb79 8%, Au86 6% |
| down | 124 | 0.06 | 1.00 | 7.1 | Au88 25%, Au84 23%, H35 10% |
| down | 125 | 2.69 | 0.00 | 18.8 | Rb75 10%, Rb79 10%, Au90 8% |

The orbital that holds the electron, or part of it, spans 15.4 atoms and lies near the conduction band's edge, so the electron has gone to the band. It didn't trap itself from this one start, though another start might find a trapped state.

### All the formation energies

| Defect | Charge | K-rich (eV) | K-poor (eV) | Error bar (eV) |
|---|---|---|---|---|
| K vacancy | +1 | 1.40 | 1.33 | 0.20 |
| K vacancy | 0 | 2.05 | 1.99 | 0.01 |
| K vacancy | −1 | 2.90 | 2.84 | 0.05 |
| K interstitial | +1 | −1.91 | −1.85 | 0.08 |
| K-on-Rb antisite | 0 | 0.08 | 0.08 | 0.01 |
| K-on-Mg antisite | +1 | 0.55 | 0.67 | 0.20 |
| K-on-Mg antisite | 0 | 0.69 | 0.82 | 0.03 |
| K-on-Mg antisite | −1 | 2.29 | 2.42 | 0.10 |
| K-on-Au antisite | 0 | 0.77 | 0.77 | 0.03 |
| Rb vacancy | +1 | 1.27 | 1.21 | 0.17 |
| Rb vacancy | 0 | 1.86 | 1.80 | 0.02 |
| Rb vacancy | −1 | 3.08 | 3.02 | 0.04 |
| Rb interstitial | +1 | −2.03 | −1.97 | 0.07 |
| Rb-on-K antisite | 0 | −0.02 | −0.02 | 0.01 |
| Rb-on-Mg antisite | +1 | 0.62 | 0.74 | 0.21 |
| Rb-on-Mg antisite | 0 | 0.74 | 0.86 | 0.03 |
| Rb-on-Mg antisite | −1 | 2.34 | 2.47 | 0.10 |
| Rb-on-Au antisite | 0 | 0.66 | 0.66 | 0.03 |
| Mg vacancy | 0 | 0.77 | 0.84 | 0.13 |
| Mg vacancy | −1 | 3.70 | 3.76 | 0.09 |
| Mg vacancy | −2 | 5.41 | 5.47 | 0.16 |
| Mg interstitial | +2 | −2.37 | −2.43 | 0.38 |
| Mg interstitial | +1 | −0.43 | −0.50 | 0.17 |
| Mg interstitial | 0 | 1.79 | 1.73 | 0.01 |
| Mg-on-K antisite | +1 | −0.59 | −0.72 | 0.08 |
| Mg-on-K antisite | 0 | 1.89 | 1.76 | 0.02 |
| Mg-on-K antisite | −1 | 4.40 | 4.27 | 0.09 |
| Mg-on-Rb antisite | +1 | −0.57 | −0.70 | 0.09 |
| Mg-on-Rb antisite | 0 | 1.64 | 1.51 | 0.04 |
| Mg-on-Rb antisite | −1 | 4.05 | 3.93 | 0.10 |
| Mg-on-Au antisite | +1 | −1.51 | −1.63 | 0.06 |
| Au vacancy | +1 | 1.37 | 1.30 | 0.18 |
| Au vacancy | 0 | 1.90 | 1.84 | 0.04 |
| Au vacancy | −1 | 2.85 | 2.79 | 0.08 |
| Au interstitial | +1 | −0.93 | −0.87 | 0.10 |
| Au interstitial | 0 | 1.10 | 1.16 | 0.04 |
| Au interstitial | −1 | 3.51 | 3.57 | 0.08 |
| Au-on-K antisite | 0 | 1.50 | 1.50 | 0.06 |
| Au-on-K antisite | −1 | 4.28 | 4.28 | 0.11 |
| Au-on-K antisite | −2 | 7.09 | 7.09 | 0.16 |
| Au-on-Rb antisite | 0 | 1.97 | 1.98 | 0.04 |
| Au-on-Rb antisite | −1 | 4.61 | 4.61 | 0.09 |
| Au-on-Rb antisite | −2 | 6.89 | 6.89 | 0.15 |
| Au-on-Mg antisite | +1 | 1.03 | 1.16 | 0.06 |
| Au-on-Mg antisite | 0 | 1.93 | 2.06 | 0.04 |
| Au-on-Mg antisite | −1 | 2.84 | 2.97 | 0.10 |
| Au-on-H antisite | +1 | 0.19 | 0.25 | 0.15 |
| Au-on-H antisite | 0 | 0.74 | 0.80 | 0.03 |
| H vacancy | +1 | −1.40 | −1.40 | 0.10 |
| H vacancy | 0 | 0.87 | 0.87 | 0.01 |
| H vacancy | −1 | 3.20 | 3.20 | 0.08 |
| H interstitial | +1 | −1.42 | −1.42 | 0.06 |
| H interstitial | 0 | 0.80 | 0.80 | 0.01 |
| H interstitial | −1 | 2.87 | 2.87 | 0.07 |
| H-on-Au antisite | 0 | 0.14 | 0.08 | 0.02 |

These are for a Fermi level at the valence band's top, and each grows by its charge times the Fermi level.

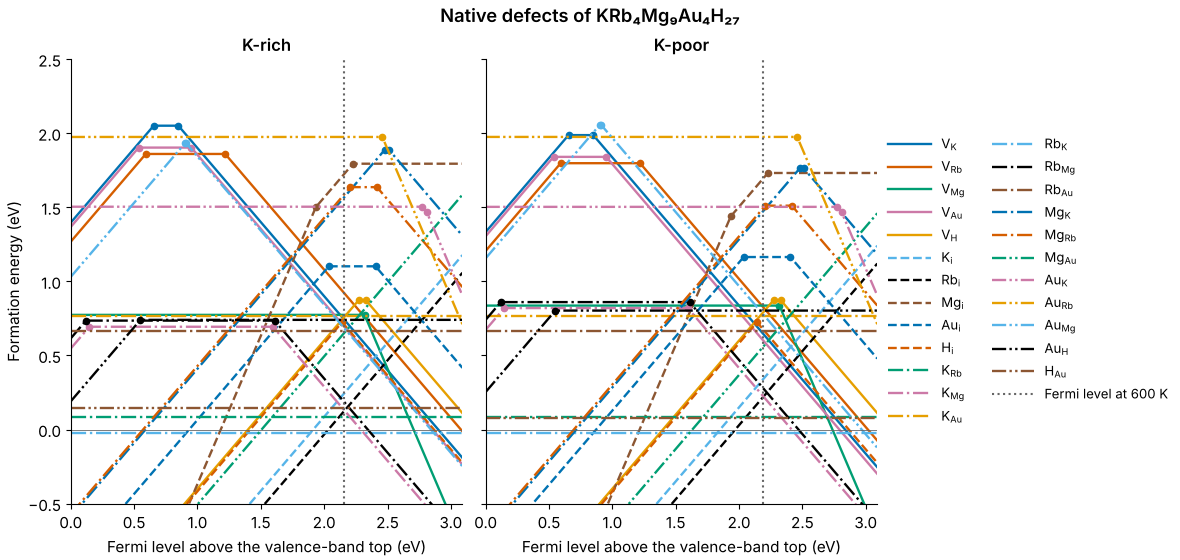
Each defect's formation energy against the Fermi level, in the lowest of the charge states that gave an energy, under K-rich and K-poor conditions. A line's slope is the charge, and a dot is a transition level. Vacancies (V) are solid, interstitials (i) dashed and antisites dash-dotted. The dotted line is the Fermi level at which the undoped crystal is neutral at 600 K. Lines above 2.5 eV or below −0.5 eV are cut off.

| Defect | Transition levels (eV above the valence band's top) |
|---|---|
| K vacancy | (+1/0) at 0.65 ± 0.20; (0/−1) at 0.85 ± 0.04 (at +1 a hole is on a host Au 6.7 Å away) (at 0 the hole is on a host Au 4.1 Å away) |
| K interstitial | +1 throughout, of the charges tried |
| K-on-Rb antisite | 0 throughout, of the charges tried |
| K-on-Mg antisite | (+1/0) at 0.15 ± 0.20; (0/−1) at 1.60 ± 0.09 (at +1 a hole is on a host Au 6.8 Å away) (at 0 the hole is on a host Au 3.4 Å away) |
| K-on-Au antisite | 0 throughout, of the charges tried |
| Rb vacancy | (+1/0) at 0.59 ± 0.16; (0/−1) at 1.22 ± 0.04 (at +1 a hole is on a host Au 6.4 Å away) |
| Rb interstitial | +1 throughout, of the charges tried |
| Rb-on-K antisite | 0 throughout, of the charges tried |
| Rb-on-Mg antisite | (+1/0) at 0.12 ± 0.20; (0/−1) at 1.61 ± 0.10 (at +1 a hole is on a host Au 6.8 Å away) (at 0 the hole is on a host Au 3.4 Å away) |
| Rb-on-Au antisite | 0 throughout, of the charges tried |
| Mg vacancy | (0/−2) at 2.32 ± 0.10 |
| Mg interstitial | (+2/+1) at 1.93 ± 0.41; (+1/0) at 2.23 ± 0.17 |
| Mg-on-K antisite | (+1/0) at 2.48 ± 0.08; (0/−1) at 2.51 ± 0.09 |
| Mg-on-Rb antisite | (+1/0) at 2.21 ± 0.10; (0/−1) at 2.42 ± 0.10 |
| Mg-on-Au antisite | +1 throughout, of the charges tried |
| Au vacancy | (+1/0) at 0.54 ± 0.17; (0/−1) at 0.95 ± 0.08 (at +1 a hole is on a host Au 4.3 Å away) (at 0 the hole is on a host Au 4.5 Å away) |
| Au interstitial | (+1/0) at 2.04 ± 0.08; (0/−1) at 2.41 ± 0.11 |
| Au-on-K antisite | (0/−1) at 2.77 ± 0.10; (−1/−2) at 2.81 ± 0.18 |
| Au-on-Rb antisite | (0/−2) at 2.46 ± 0.07 |
| Au-on-Mg antisite | (+1/0) at 0.90 ± 0.07; (0/−1) at 0.91 ± 0.11 |
| Au-on-H antisite | (+1/0) at 0.55 ± 0.15 (no energy for charge +2) |
| H vacancy | (+1/0) at 2.27 ± 0.09; (0/−1) at 2.33 ± 0.09 |
| H interstitial | (+1/−1) at 2.14 ± 0.05 |
| H-on-Au antisite | 0 throughout, of the charges tried |

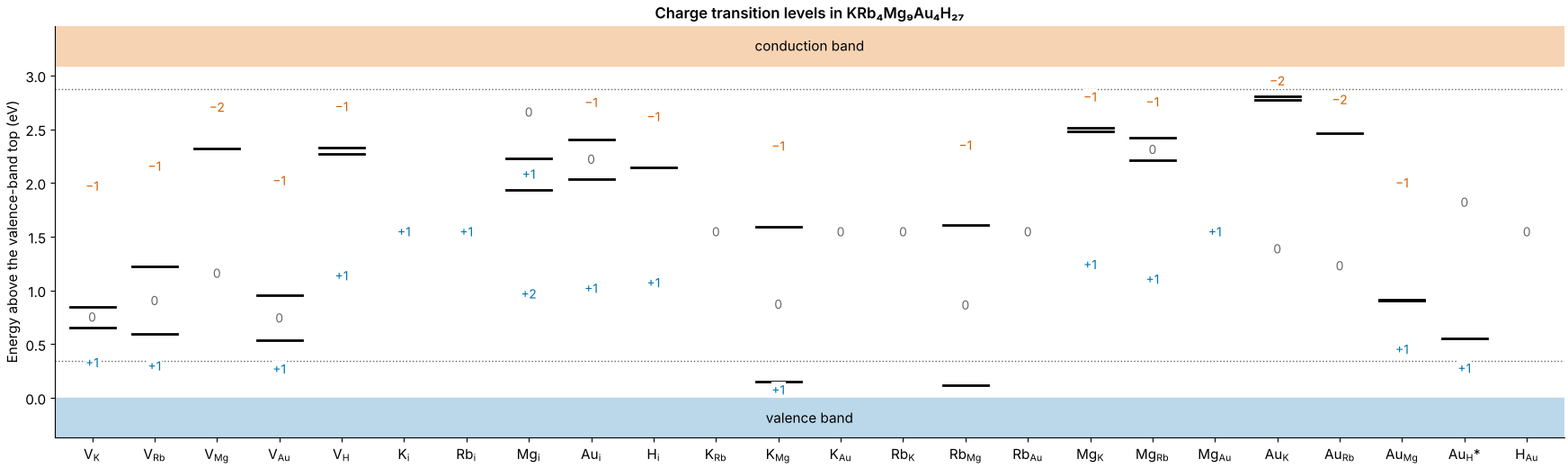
Each defect's transition levels in the gap, as black bars, with the charge that it takes for a Fermi level between them. Only some charges were tried, so a level can be missing, most of all for a dear defect. A defect without a bar keeps one of those charges across the gap, and a range too narrow for a label has none. A star marks one for which some charge gave no energy, so that its levels may be incomplete or misplaced. The band edges are HSE06's, and the dotted lines are those of r²SCAN+rVV10.

### Disorder that keeps the composition

A set of defects that changes neither the composition nor the charge has an energy that depends on no chemical potential or band edge. Its members are far apart, and take the cheapest of their calculated charges that cancel, one for each kind. Where a charge gave no energy, that can force unlikely ones, and the sum is only an upper bound. In its error bar their changes with k add with their signs.

| Set | Defects | Their E_f against the pure elements (eV) | Sum (eV) | For each defect (eV) |
|---|---|---|---|---|
| K–Rb exchange | K-on-Rb antisite at 0, Rb-on-K antisite at 0 | (−0.02) + (0.08) | 0.06 ± 0.01 | 0.03 |
| Au–H exchange | Au-on-H antisite at 0, H-on-Au antisite at 0 | (0.41) + (0.47) | 0.88 ± 0.04 | 0.44 |
| K Frenkel pair | K vacancy at −1, K interstitial at +1 | (3.80) + (−2.82) | 0.99 ± 0.09 | 0.49 |
| Rb Frenkel pair | Rb vacancy at −1, Rb interstitial at +1 | (3.88) + (−2.83) | 1.05 ± 0.09 | 0.52 |
| Mg–Au exchange | Mg-on-Au antisite at +1, Au-on-Mg antisite at −1 | (−2.08) + (3.42) | 1.34 ± 0.13 | 0.67 |
| H Frenkel pair | H vacancy at +1, H interstitial at −1 | (−1.46) + (2.93) | 1.47 ± 0.12 | 0.73 |
| Schottky set | 4 × Au vacancy at −1, 27 × H vacancy at +1, K vacancy at −1, 9 × Mg vacancy at −2, 4 × Rb vacancy at −1 | 4 × (3.12) + 27 × (−1.46) + (3.80) + 9 × (6.25) + 4 × (3.88), with 45 atoms returned to the crystal at −0.244 each | 37.55 ± 2.95 | 0.83 |
| K–Mg exchange | K-on-Mg antisite at −1, Mg-on-K antisite at +1 | (2.23) + (−0.53) | 1.70 ± 0.13 | 0.85 |
| Rb–Mg exchange | Rb-on-Mg antisite at −1, Mg-on-Rb antisite at +1 | (2.38) + (−0.61) | 1.77 ± 0.13 | 0.89 |
| Au Frenkel pair | Au vacancy at −1, Au interstitial at +1 | (3.12) + (−1.20) | 1.92 ± 0.13 | 0.96 |
| K–Au exchange | K-on-Au antisite at 0, Au-on-K antisite at 0 | (0.12) + (2.14) | 2.27 ± 0.03 | 1.13 |
| Mg Frenkel pair | Mg vacancy at 0, Mg interstitial at 0 | (1.61) + (0.95) | 2.57 ± 0.13 | 1.28 |
| Rb–Au exchange | Rb-on-Au antisite at 0, Au-on-Rb antisite at 0 | (0.12) + (2.51) | 2.64 ± 0.02 | 1.32 |

### A larger supercell

The error bars leave out the supercell's size, so the leading defects were relaxed again in 180 atoms, a cell with edges of 13.10, 15.16 and 16.48 Å. Only the directions in which it grew are tested. Each started from the smaller cell's displacements, with the k-point (0.230, −0.272, −0.333).

The perfect supercell's runs took 3 min of wall time on 16 CPU cores. VASP's last iterations for it, and its energy in eV, were these.

```
       N       E                     dE             d eps       ncg     rms          rms(c)
...
DAV:   2    -0.160316099409E+04    0.25614E+00   -0.12350E+00   544   0.324E+00    0.187E+00
DAV:   3    -0.160314554150E+04    0.15453E-01   -0.39583E-01   536   0.138E+00    0.925E-01
DAV:   4    -0.160314119458E+04    0.43469E-02   -0.96162E-02   544   0.840E-01    0.588E-01
DAV:   5    -0.160313870041E+04    0.24942E-02   -0.20436E-02   512   0.358E-01    0.156E-01
DAV:   6    -0.160313877056E+04   -0.70146E-04   -0.43108E-03   496   0.146E-01    0.874E-02
DAV:   7    -0.160313879982E+04   -0.29260E-04   -0.38841E-04   272   0.418E-02
   1 F= -.16031388E+04 E0= -.16031388E+04  d E =-.128010E-15

  free  energy   TOTEN  =     -1603.13879982 eV
  energy  without entropy=    -1603.13879982  energy(sigma->0) =    -1603.13879982
```

It printed this electrostatic potential at each atom, as an electron's energy in eV. Its atoms are H 1 to 108, Mg 109 to 144, K 145 to 148, Rb 149 to 164 and Au 165 to 180.

```
       1 -36.7209       2 -38.2189       3 -36.5559       4 -36.8247       5 -38.2576
       6 -36.5622       7 -36.9422       8 -36.7758       9 -36.4958      10 -36.4581
      11 -38.0068      12 -36.8460      13 -36.5896      14 -38.0642      15 -36.8554
      16 -36.3810      17 -37.9093      18 -36.9099      19 -37.1239      20 -38.0858
      21 -37.0669      22 -37.3056      23 -38.4072      24 -37.2896      25 -37.2606
      26 -38.2468      27 -37.1777      28 -36.7209      29 -38.2189      30 -36.5559
      31 -36.8247      32 -38.2575      33 -36.5621      34 -36.9422      35 -36.7758
      36 -36.4958      37 -36.4581      38 -38.0068      39 -36.8460      40 -36.5896
      41 -38.0644      42 -36.8554      43 -36.3811      44 -37.9093      45 -36.9099
      46 -37.1238      47 -38.0859      48 -37.0670      49 -37.3055      50 -38.4072
      51 -37.2896      52 -37.2606      53 -38.2468      54 -37.1777      55 -36.7209
      56 -38.2189      57 -36.5559      58 -36.8247      59 -38.2575      60 -36.5622
      61 -36.9422      62 -36.7757      63 -36.4958      64 -36.4582      65 -38.0067
      66 -36.8460      67 -36.5896      68 -38.0643      69 -36.8554      70 -36.3811
      71 -37.9093      72 -36.9099      73 -37.1239      74 -38.0858      75 -37.0669
      76 -37.3056      77 -38.4072      78 -37.2897      79 -37.2606      80 -38.2469
      81 -37.1776      82 -36.7209      83 -38.2189      84 -36.5559      85 -36.8247
      86 -38.2575      87 -36.5621      88 -36.9422      89 -36.7758      90 -36.4958
      91 -36.4581      92 -38.0069      93 -36.8460      94 -36.5896      95 -38.0644
      96 -36.8554      97 -36.3811      98 -37.9094      99 -36.9099     100 -37.1238
     101 -38.0858     102 -37.0669     103 -37.3055     104 -38.4072     105 -37.2896
     106 -37.2606     107 -38.2468     108 -37.1777     109 -43.8758     110 -43.9129
     111 -43.8629     112 -43.8146     113 -43.8419     114 -43.9250     115 -44.4352
     116 -44.5979     117 -44.5839     118 -43.8758     119 -43.9130     120 -43.8629
     121 -43.8146     122 -43.8419     123 -43.9249     124 -44.4352     125 -44.5979
     126 -44.5839     127 -43.8758     128 -43.9129     129 -43.8629     130 -43.8146
     131 -43.8418     132 -43.9250     133 -44.4352     134 -44.5979     135 -44.5839
     136 -43.8758     137 -43.9130     138 -43.8629     139 -43.8147     140 -43.8419
     141 -43.9250     142 -44.4352     143 -44.5980     144 -44.5839     145 -16.9556
     146 -16.9556     147 -16.9556     148 -16.9556     149 -17.8069     150 -17.3115
     151 -17.3553     152 -17.4844     153 -17.8069     154 -17.3115     155 -17.3552
     156 -17.4844     157 -17.8069     158 -17.3115     159 -17.3553     160 -17.4845
     161 -17.8069     162 -17.3116     163 -17.3552     164 -17.4845     165 -78.3357
     166 -78.6644     167 -78.3291     168 -78.4149     169 -78.3356     170 -78.6643
     171 -78.3291     172 -78.4150     173 -78.3356     174 -78.6643     175 -78.3291
     176 -78.4149     177 -78.3357     178 -78.6644     179 -78.3291     180 -78.4150
```

#### The K-on-Rb antisite at 0

VASP's energies, step by step, were these.

```
   1 F= -.15949629E+04 E0= -.15949629E+04  d E =-.101253E-19
   1 F= -.15951183E+04 E0= -.15951183E+04  d E =-.159512E+04
   2 F= -.15951672E+04 E0= -.15951672E+04  d E =-.159517E+04
   3 F= -.15951951E+04 E0= -.15951951E+04  d E =-.159520E+04
   4 F= -.15952035E+04 E0= -.15952035E+04  d E =-.159520E+04
   5 F= -.15952182E+04 E0= -.15952182E+04  d E =-.159522E+04
   6 F= -.15952210E+04 E0= -.15952210E+04  d E =-.159522E+04
   7 F= -.15952255E+04 E0= -.15952255E+04  d E =-.159523E+04
   8 F= -.15952268E+04 E0= -.15952268E+04  d E =-.159523E+04
   9 F= -.15952291E+04 E0= -.15952291E+04  d E =-.159523E+04
  10 F= -.15952302E+04 E0= -.15952302E+04  d E =-.159523E+04
  11 F= -.15952314E+04 E0= -.15952314E+04  d E =-.159523E+04
  12 F= -.15952318E+04 E0= -.15952318E+04  d E =-.159523E+04
  13 F= -.15952324E+04 E0= -.15952324E+04  d E =-.159523E+04
   1 F= -.15952327E+04 E0= -.15952327E+04  d E =-.355472E-21

  free  energy   TOTEN  =     -1595.23271351 eV
  energy  without entropy=    -1595.23271351  energy(sigma->0) =    -1595.23271351
```

The difference from the perfect cell is −1595.2327 − (−1603.1388) = 7.906 eV. So the formation energy changes by (7.906) − (7.907) = 0.00 eV. The relaxation took 25 min of wall time on 16 CPU cores.

#### The Rb interstitial at +1

VASP's energies, step by step, were these.

```
   1 F= -.16185114E+04 E0= -.16185114E+04  d E =-.152205E-23
   1 F= -.16184570E+04 E0= -.16184570E+04  d E =-.161846E+04
   2 F= -.16187474E+04 E0= -.16187474E+04  d E =-.161875E+04
   3 F= -.16188334E+04 E0= -.16188334E+04  d E =-.161883E+04
   4 F= -.16188577E+04 E0= -.16188577E+04  d E =-.161886E+04
   5 F= -.16188748E+04 E0= -.16188748E+04  d E =-.161887E+04
   6 F= -.16188883E+04 E0= -.16188883E+04  d E =-.161889E+04
   7 F= -.16188907E+04 E0= -.16188907E+04  d E =-.161889E+04
   8 F= -.16188985E+04 E0= -.16188985E+04  d E =-.161890E+04
   9 F= -.16189002E+04 E0= -.16189002E+04  d E =-.161890E+04
  10 F= -.16189034E+04 E0= -.16189034E+04  d E =-.161890E+04
  11 F= -.16189042E+04 E0= -.16189042E+04  d E =-.161890E+04
  12 F= -.16189063E+04 E0= -.16189063E+04  d E =-.161891E+04
  13 F= -.16189069E+04 E0= -.16189069E+04  d E =-.161891E+04
  14 F= -.16189085E+04 E0= -.16189085E+04  d E =-.161891E+04
  15 F= -.16189087E+04 E0= -.16189087E+04  d E =-.161891E+04
  16 F= -.16189096E+04 E0= -.16189096E+04  d E =-.161891E+04
   1 F= -.16189099E+04 E0= -.16189099E+04  d E =-.159722E-18

  free  energy   TOTEN  =     -1618.90994284 eV
  energy  without entropy=    -1618.90994284  energy(sigma->0) =    -1618.90994284
```

Its potentials at the atoms were these. Its atoms are H 1 to 108, Mg 109 to 144, K 145 to 148, Rb 149 to 165 and Au 166 to 181.

```
       1 -36.6539       2 -36.9356       3 -36.4727       4 -36.7750       5 -38.3274
       6 -36.4555       7 -36.8922       8 -37.8725       9 -36.4088      10 -36.3870
      11 -38.1967      12 -36.7874      13 -36.5598      14 -38.0967      15 -36.7671
      16 -36.3256      17 -37.9949      18 -36.8500      19 -37.2208      20 -38.1234
      21 -37.3343      22 -37.2373      23 -38.3595      24 -37.3675      25 -37.2801
      26 -38.4826      27 -37.1081      28 -37.0526      29 -38.1966      30 -36.5105
      31 -36.8149      32 -38.2435      33 -36.5007      34 -36.9120      35 -36.7199
      36 -36.4340      37 -36.6136      38 -37.8922      39 -36.8883      40 -36.5687
      41 -38.0701      42 -36.8268      43 -36.4591      44 -37.9838      45 -36.9516
      46 -37.0291      47 -38.0444      48 -37.0211      49 -37.2289      50 -38.3260
      51 -37.2295      52 -37.2353      53 -38.1674      54 -37.2681      55 -36.6174
      56 -38.1736      57 -36.6279      58 -36.8381      59 -38.1946      60 -36.5403
      61 -36.8954      62 -36.7455      63 -36.5987      64 -36.4074      65 -37.9141
      66 -36.7282      67 -36.5502      68 -37.9737      69 -36.8138      70 -36.2924
      71 -37.8195      72 -36.8131      73 -37.0736      74 -38.0895      75 -37.0094
      76 -37.2179      77 -38.3686      78 -37.2288      79 -37.2623      80 -38.1657
      81 -37.1184      82 -36.6363      83 -38.1234      84 -36.4558      85 -36.7052
      86 -38.1919      87 -36.6258      88 -36.8342      89 -36.6970      90 -36.4225
      91 -36.3944      92 -37.9333      93 -36.8062      94 -36.5249      95 -37.9365
      96 -36.9243      97 -36.3649      98 -37.8173      99 -36.8191     100 -37.0600
     101 -37.9846     102 -36.9923     103 -37.2640     104 -38.4759     105 -37.2549
     106 -37.1729     107 -38.1385     108 -37.2265     109 -43.8169     110 -43.8567
     111 -43.7953     112 -43.7638     113 -43.8041     114 -43.8364     115 -44.5024
     116 -44.3940     117 -44.5721     118 -43.9723     119 -43.9715     120 -43.8437
     121 -43.8699     122 -43.8024     123 -43.9573     124 -44.3522     125 -44.5444
     126 -44.5411     127 -43.7739     128 -43.8038     129 -43.8378     130 -43.7244
     131 -43.8877     132 -43.8650     133 -44.3857     134 -44.5239     135 -44.5050
     136 -43.7896     137 -43.8444     138 -43.7700     139 -43.7832     140 -43.7550
     141 -43.8533     142 -44.3818     143 -44.5738     144 -44.5668     145 -16.9556
     146 -16.9490     147 -16.9140     148 -16.8024     149 -17.8831     150 -17.2287
     151 -17.2934     152 -17.3792     153 -17.7315     154 -17.2926     155 -17.3785
     156 -17.6415     157 -17.6964     158 -17.2949     159 -17.2199     160 -17.3291
     161 -17.7186     162 -17.1383     163 -17.2539     164 -17.3096     165 -17.9291
     166 -78.4227     167 -78.2361     168 -78.3233     169 -78.5244     170 -78.3763
     171 -78.6191     172 -78.4169     173 -78.3264     174 -78.2501     175 -78.6588
     176 -78.2193     177 -78.3201     178 -78.1864     179 -78.5826     180 -78.2322
     181 -78.3404
```

The difference from the perfect cell is −1618.9099 − (−1603.1388) = −15.771 eV, and E_corr = 0.187 − (+1)(−0.010) = +0.197 eV. So the formation energy changes by (−15.574) − (−15.541) = −0.03 eV. The relaxation took 31 min of wall time on 16 CPU cores.

#### The Rb-on-K antisite at 0

VASP's energies, step by step, were these.

```
   1 F= -.16109683E+04 E0= -.16109683E+04  d E =-.224180E-14
   1 F= -.16109736E+04 E0= -.16109736E+04  d E =-.161097E+04
   2 F= -.16109811E+04 E0= -.16109811E+04  d E =-.161098E+04
   3 F= -.16109822E+04 E0= -.16109822E+04  d E =-.161098E+04
   4 F= -.16109849E+04 E0= -.16109849E+04  d E =-.161098E+04
   5 F= -.16109853E+04 E0= -.16109853E+04  d E =-.161099E+04
   6 F= -.16109863E+04 E0= -.16109863E+04  d E =-.161099E+04
   7 F= -.16109865E+04 E0= -.16109865E+04  d E =-.161099E+04
   1 F= -.16109872E+04 E0= -.16109872E+04  d E =-.410704E-16

  free  energy   TOTEN  =     -1610.98721068 eV
  energy  without entropy=    -1610.98721068  energy(sigma->0) =    -1610.98721068
```

The difference from the perfect cell is −1610.9872 − (−1603.1388) = −7.848 eV. So the formation energy changes by (−7.848) − (−7.846) = 0.00 eV. The relaxation took 15 min of wall time on 16 CPU cores.

#### The H-on-Au antisite at 0

VASP's energies, step by step, were these.

```
   1 F= -.15555243E+04 E0= -.15555243E+04  d E =-.465320E-14
   1 F= -.15554383E+04 E0= -.15554383E+04  d E =-.155544E+04
   2 F= -.15556036E+04 E0= -.15556036E+04  d E =-.155560E+04
   3 F= -.15556349E+04 E0= -.15556349E+04  d E =-.155563E+04
   4 F= -.15556532E+04 E0= -.15556532E+04  d E =-.155565E+04
   5 F= -.15556576E+04 E0= -.15556576E+04  d E =-.155566E+04
   6 F= -.15556661E+04 E0= -.15556661E+04  d E =-.155567E+04
   7 F= -.15556664E+04 E0= -.15556664E+04  d E =-.155567E+04
   8 F= -.15556711E+04 E0= -.15556711E+04  d E =-.155567E+04
   9 F= -.15556714E+04 E0= -.15556714E+04  d E =-.155567E+04
  10 F= -.15556739E+04 E0= -.15556739E+04  d E =-.155567E+04
  11 F= -.15556742E+04 E0= -.15556742E+04  d E =-.155567E+04
  12 F= -.15556755E+04 E0= -.15556755E+04  d E =-.155568E+04
  13 F= -.15556757E+04 E0= -.15556757E+04  d E =-.155568E+04
  14 F= -.15556766E+04 E0= -.15556766E+04  d E =-.155568E+04
   1 F= -.15556768E+04 E0= -.15556768E+04  d E =-.730931E-16

  free  energy   TOTEN  =     -1555.67677677 eV
  energy  without entropy=    -1555.67677677  energy(sigma->0) =    -1555.67677677
```

The difference from the perfect cell is −1555.6768 − (−1603.1388) = 47.462 eV. So the formation energy changes by (47.462) − (47.458) = 0.00 eV. The relaxation took 26 min of wall time on 16 CPU cores.

The tables and diagrams keep the smaller cell's energies, so that all the defects are treated alike.

### Equilibrium

A charge state's concentration is its sites per cm³ times exp(−E_f/kT), held below the number of sites, which a defect's charges share, and the Fermi level is where all charges cancel. Different defects don't compete for a site. Only the chosen site and its equivalents are counted. The entropy of vibrations and of spins is left out, as are clusters of defects. Free carriers follow Boltzmann's statistics in one parabolic valley, whose mass comes from the curvatures along x, y and z at the band's very edge. Those are taken from the calculation that relaxed the crystal. In a band this undercounts the states, and so the carriers, if there are several valleys, other bands near the edge, or a heavy direction between the axes. For holes the inverse masses along x, y and z are 0.089, 0.451 and 0.073, so the mass is (1² × 11.24 × 2.22 × 13.70)^(1/3) = 6.99, where the first factor is the edge's degeneracy. For electrons the inverse masses along x, y and z are 1.407, −0.058 and 0.357, so the mass is (1² × 0.71 × 17.24 × 2.80)^(1/3) = 3.25, where the first factor is the edge's degeneracy. A band then offers 2(2πmkT/h²)^(3/2) states, which at 600 K is 1.3×10²¹ cm⁻³ for holes and 4.2×10²⁰ cm⁻³ for electrons. Self-trapped carriers count towards the neutrality too, with one site on each ion of the kind that holds them. The temperatures are chosen to show the trend, and aren't a recipe for growth. The crystal may not survive the higher ones.

#### K-rich

|  | 450 K | 600 K | 750 K | 900 K | E_f at 600 K (eV) |
|---|---|---|---|---|---|
| Fermi level (eV) | 2.16 | 2.16 | 2.15 | 2.15 |  |
| Rb-on-K antisite at 0 (cm⁻³) | 9.7×10²⁰ | 9.1×10²⁰ | 8.8×10²⁰ | 8.6×10²⁰ | −0.02 |
| K-on-Rb antisite at 0 (cm⁻³) | 1.6×10²⁰ | 2.5×10²⁰ | 3.2×10²⁰ | 3.8×10²⁰ | 0.08 |
| Rb interstitial at +1 (cm⁻³) | 5.8×10¹⁹ | 1.3×10²⁰ | 2.0×10²⁰ | 2.7×10²⁰ | 0.12 |
| K-on-Mg antisite at −1 (cm⁻³) | 4.9×10¹⁹ | 1.1×10²⁰ | 1.6×10²⁰ | 2.2×10²⁰ | 0.13 |
| H-on-Au antisite at 0 (cm⁻³) | 3.7×10¹⁹ | 9.0×10¹⁹ | 1.5×10²⁰ | 2.1×10²⁰ | 0.14 |
| Rb-on-Mg antisite at −1 (cm⁻³) | 1.2×10¹⁹ | 3.8×10¹⁹ | 7.5×10¹⁹ | 1.2×10²⁰ | 0.19 |
| K interstitial at +1 (cm⁻³) | 2.8×10¹⁸ | 1.4×10¹⁹ | 3.6×10¹⁹ | 6.7×10¹⁹ | 0.24 |
| Mg-on-Au antisite at +1 (cm⁻³) | 7.6×10¹³ | 5.3×10¹⁵ | 6.7×10¹⁶ | 3.7×10¹⁷ | 0.65 |
| Rb-on-Au antisite at 0 (cm⁻³) | 5.8×10¹³ | 4.1×10¹⁵ | 5.4×10¹⁶ | 3.0×10¹⁷ | 0.66 |
| Au-on-Mg antisite at −1 (cm⁻³) | 3.2×10¹³ | 2.5×10¹⁵ | 3.5×10¹⁶ | 2.0×10¹⁷ | 0.69 |
| K-on-Mg antisite at 0 (cm⁻³) | 2.5×10¹³ | 2.1×10¹⁵ | 2.9×10¹⁶ | 1.7×10¹⁷ | 0.69 |
| Au vacancy at −1 (cm⁻³) | 2.4×10¹³ | 2.0×10¹⁵ | 2.9×10¹⁶ | 1.8×10¹⁷ | 0.70 |
| H interstitial at −1 (cm⁻³) | 1.8×10¹³ | 1.6×10¹⁵ | 2.5×10¹⁶ | 1.5×10¹⁷ | 0.71 |
| Rb-on-Mg antisite at 0 (cm⁻³) | 8.7×10¹² | 9.8×10¹⁴ | 1.6×10¹⁶ | 1.1×10¹⁷ | 0.74 |
| Free holes (cm⁻³) | under 1 | 1.0×10³ | 6.2×10⁶ | 2.2×10⁹ |  |
| Free electrons (cm⁻³) | 9.5×10⁹ | 5.7×10¹² | 2.9×10¹⁴ | 4.2×10¹⁵ |  |
| Fermi level after cooling to 300 K (eV) | 2.11 | 2.11 | 2.12 | 2.12 |  |
| Free holes after cooling (cm⁻³) | under 1 | under 1 | under 1 | under 1 |  |
| Free electrons after cooling (cm⁻³) | 4.2×10³ | 5.0×10³ | 6.1×10³ | 7.2×10³ |  |
| Self-trapped holes (cm⁻³) | 1.6×10² | 1.3×10⁷ | 1.1×10¹⁰ | 1.0×10¹² |  |
| Self-trapped holes after cooling (cm⁻³) | under 1 | under 1 | under 1 | under 1 |  |

The neutrality was solved again 300 times, with each formation and trapping energy drawn independently from its error bar. The middle 68% of those put the Fermi level at 600 K at 2.10 to 2.20 eV and the Rb-on-K antisite at 0 at 8.5×10²⁰ to 9.8×10²⁰ cm⁻³, and after cooling gave under 1 free holes and under 1 to 1.4×10⁴ free electrons per cm³.

When K-rich, the Rb-on-K antisite at 0 fills 61% of the sites equivalent to its own at 600 K, which is beyond the dilute limit, so the figures only show that such disorder is easy.

#### K-poor

|  | 450 K | 600 K | 750 K | 900 K | E_f at 600 K (eV) |
|---|---|---|---|---|---|
| Fermi level (eV) | 2.19 | 2.19 | 2.19 | 2.18 |  |
| Rb-on-K antisite at 0 (cm⁻³) | 9.8×10²⁰ | 9.2×10²⁰ | 8.9×10²⁰ | 8.7×10²⁰ | −0.02 |
| H-on-Au antisite at 0 (cm⁻³) | 1.7×10²⁰ | 2.7×10²⁰ | 3.4×10²⁰ | 4.0×10²⁰ | 0.08 |
| K-on-Rb antisite at 0 (cm⁻³) | 1.5×10²⁰ | 2.5×10²⁰ | 3.2×10²⁰ | 3.8×10²⁰ | 0.08 |
| Rb interstitial at +1 (cm⁻³) | 5.3×10¹⁸ | 2.2×10¹⁹ | 5.2×10¹⁹ | 9.0×10¹⁹ | 0.22 |
| K-on-Mg antisite at −1 (cm⁻³) | 4.5×10¹⁸ | 1.8×10¹⁹ | 4.2×10¹⁹ | 7.3×10¹⁹ | 0.23 |
| Rb-on-Mg antisite at −1 (cm⁻³) | 1.1×10¹⁸ | 6.5×10¹⁸ | 1.9×10¹⁹ | 3.7×10¹⁹ | 0.28 |
| K interstitial at +1 (cm⁻³) | 2.4×10¹⁷ | 2.2×10¹⁸ | 8.4×10¹⁸ | 2.0×10¹⁹ | 0.34 |
| Mg-on-Au antisite at +1 (cm⁻³) | 8.5×10¹⁴ | 3.2×10¹⁶ | 2.8×10¹⁷ | 1.2×10¹⁸ | 0.56 |
| Au vacancy at −1 (cm⁻³) | 2.7×10¹⁴ | 1.3×10¹⁶ | 1.3×10¹⁷ | 6.0×10¹⁷ | 0.60 |
| K vacancy at −1 (cm⁻³) | 8.5×10¹³ | 5.3×10¹⁵ | 6.4×10¹⁶ | 3.3×10¹⁷ | 0.65 |
| Rb-on-Au antisite at 0 (cm⁻³) | 5.8×10¹³ | 4.2×10¹⁵ | 5.4×10¹⁶ | 3.0×10¹⁷ | 0.66 |
| H interstitial at −1 (cm⁻³) | 4.0×10¹³ | 3.0×10¹⁵ | 4.0×10¹⁶ | 2.3×10¹⁷ | 0.68 |
| K-on-Au antisite at 0 (cm⁻³) | 4.0×10¹² | 5.5×10¹⁴ | 1.1×10¹⁶ | 7.7×10¹⁶ | 0.77 |
| H interstitial at +1 (cm⁻³) | 3.4×10¹² | 5.1×10¹⁴ | 1.0×10¹⁶ | 7.6×10¹⁶ | 0.77 |
| Free holes (cm⁻³) | under 1 | 5.5×10² | 3.8×10⁶ | 1.4×10⁹ |  |
| Free electrons (cm⁻³) | 2.2×10¹⁰ | 1.1×10¹³ | 4.8×10¹⁴ | 6.4×10¹⁵ |  |
| Fermi level after cooling to 300 K (eV) | 2.17 | 2.16 | 2.15 | 2.15 |  |
| Free holes after cooling (cm⁻³) | under 1 | under 1 | under 1 | under 1 |  |
| Free electrons after cooling (cm⁻³) | 5.0×10⁴ | 3.4×10⁴ | 2.7×10⁴ | 2.4×10⁴ |  |
| Self-trapped holes (cm⁻³) | 6.8×10¹ | 6.9×10⁶ | 6.9×10⁹ | 6.9×10¹¹ |  |
| Self-trapped holes after cooling (cm⁻³) | under 1 | under 1 | under 1 | under 1 |  |

The neutrality was solved again 300 times, with each formation and trapping energy drawn independently from its error bar. The middle 68% of those put the Fermi level at 600 K at 2.13 to 2.23 eV and the Rb-on-K antisite at 0 at 8.6×10²⁰ to 9.9×10²⁰ cm⁻³, and after cooling gave under 1 free holes and 7.2×10³ to 9.6×10⁴ free electrons per cm³.

When K-poor, the Rb-on-K antisite at 0 fills 61% of the sites equivalent to its own at 600 K, which is beyond the dilute limit, so the figures only show that such disorder is easy.

In cooling, each kind of defect keeps the number that it had when hot, and only its charge changes.

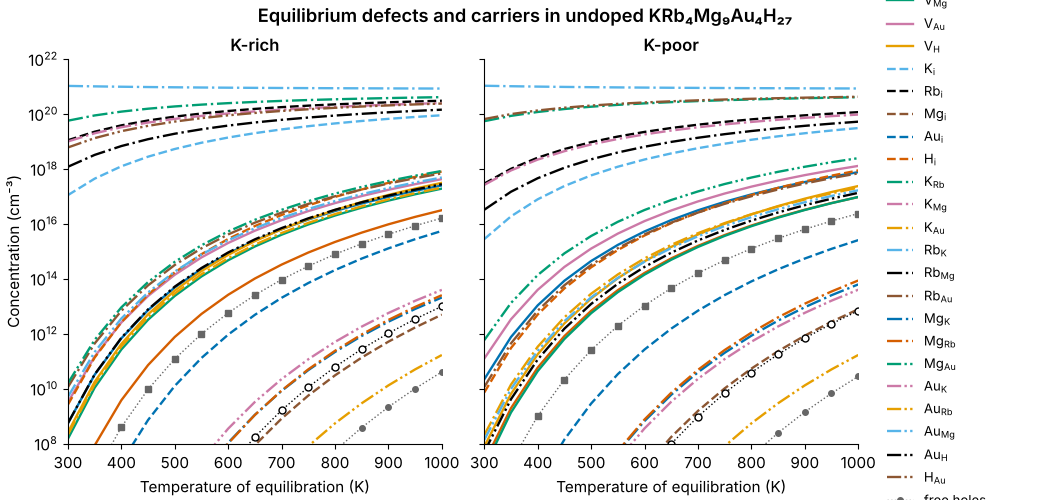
The concentrations of defects, summed over their charge states, and of carriers, if the crystal reaches equilibrium at each temperature. The formation energies and chemical potentials are those at 0 K. Two defects that compensate each other have nearly the same curve, so one can hide the other. What stays below the axis is left out.

#### With the masses of the whole bands

The calculation of the carriers' transport fitted the whole of its own r²SCAN bands, and gave density-of-states masses at 300 K of 7.70 for holes and 2.56 for electrons. Such masses change with the temperature, but held at those values they make 2(2πmkT/h²)^(3/2) at 600 K 1.5×10²¹ and 2.9×10²⁰ cm⁻³. Solving the neutrality again with them shows how much the masses matter.

| Condition | Fermi level at 600 K (eV) | Free holes (cm⁻³) | Free electrons (cm⁻³) | Holes after cooling (cm⁻³) | Electrons after cooling (cm⁻³) |
|---|---|---|---|---|---|
| K-rich | 2.16 | 1.2×10³ | 4.0×10¹² | under 1 | 3.5×10³ |
| K-poor | 2.19 | 6.4×10² | 7.5×10¹² | under 1 | 2.4×10⁴ |

Everything else here keeps the masses at the edges.

### Limits on doping

Doping moves the Fermi level towards a band, which makes the defects of opposite sign cheaper, and it stops where one of them costs nothing. Each limit is taken at the point of the chemical potentials' region that favours it most, which a linear programme finds, and which can lie between corners. For p-type doping that is Δμ = −0.97 eV for K, −0.86 eV for Rb, −0.78 eV for Mg, −0.33 eV for Au and 0.07 eV for H. For n-type doping that is Δμ = −0.97 eV for K, −0.86 eV for Rb, −0.78 eV for Mg, −0.33 eV for Au and 0.07 eV for H. Even under the best conditions for p-type doping, the Rb interstitial at +1 costs nothing once the Fermi level falls to 1.97 eV, which is 1.97 eV short of the valence band. Even under the best conditions for n-type doping, the K-on-Mg antisite at −1 costs nothing once the Fermi level rises to 2.42 eV, which is 0.68 eV short of the conduction band. This says nothing of whether a suitable dopant exists.

### Limits

The supercell has 90 atoms. In 180 atoms the energy changed by 0.00 eV for the K-on-Rb antisite at 0, −0.03 eV for the Rb interstitial at +1, 0.00 eV for the Rb-on-K antisite at 0 and 0.00 eV for the H-on-Au antisite at 0. Each kind was calculated on one site, from one start for each charge, except for the few that were started again, where the lowest corrected formation energy counts. Clusters and impurities are left out, so the commonest defect is only that among defects of single atoms. The diagrams, the sets and the equilibrium lack the Au-on-H antisite at +2, for which no run reached a usable energy. Of the 55 states that count, 1 hadn't finished relaxing. In 3 of the others the energy had nearly stopped falling, but a force of over 0.1 eV/Å was left. The error bars cover the k-points, the charge correction and the unfinished relaxation, and leave out the cell's size, the functional and any lower minimum that no start found. The two functionals put the valence and conduction edges 0.34 and 0.21 eV apart. A level's distance from an edge depends on the functional by at least that much, and by more for any that gives a wider gap than HSE06. A level outside the semilocal gap is in the gap only by that shift, and may really be shallow. Charges beyond those listed weren't tried. Semilocal DFT tends to bind holes too weakly. Only one of the polymorph's orderings was used, and it stands for orderings with 59% of the weight at 300 K.

